# Simulated properties of KTlV6Ag2Au2O18, polymorph F1 (part 5 of 6)

The nominal charges in KTlV6Ag2Au2O18 are K +1, Tl +1, V +5, Ag +1, Au +1 and O -2. A structure search gave the polymorphs and their orderings their names. “The learned potential” is the interatomic potential of that search. PET-MAD and PET-OMat are open learned potentials, and are named wherever they're used. Our DFT code, like VASP, is a plane-wave DFT code. These logs supplement a report on the compound, whose other calculations supply the inputs that aren't derived here.

## NMR shieldings of KTlV6Ag2Au2O18, polymorph F1

A magnetic field drives currents in the electrons, whose own field at a nucleus is −σB. The shielding tensor σ has principal values σ₁₁ ≤ σ₂₂ ≤ σ₃₃. Their mean is the isotropic shielding, which places a line under fast spinning. The span σ₃₃ − σ₁₁ and the skew, 3(mean − σ₂₂)/span, give the shape of a powder's line at rest. A spectrum shows shifts and not shieldings, δ = σ(reference) − σ, so each reference here is calculated too.

VASP finds the currents by linear response with gauge-including projectors (GIPAW), at a cutoff of 600 eV and with scalar relativity. It has that response neither for hybrids nor with the kinetic-energy density, so the functional is r²SCAN-L, the form of r²SCAN that takes the density's Laplacian in its place, on the structures as r²SCAN+rVV10 relaxed them. Its gaps are too narrow, which tends to stretch the differences between sites. The k-meshes are moved off Γ, which makes them converge faster, and each crystal is run on two. Their difference is the error bar, which leaves out the functional's error, vibrations and spin–orbit coupling. That last omission matters at and beside Au, Tl.

VASP lists each atom's tensor without and with the field of the sample's own magnetisation. The first is used here, and that field is added for a sphere from the valence electrons' susceptibility, since spherical cores add nothing to another nucleus's isotropic shielding. VASP has two approximations to that susceptibility, and this is the one called vGv, whereas its own second column takes pGv. The tensors are then averaged over the crystal's symmetry, of which VASP may use only a part.

Orderings of polymorph F1: F1-3, P1, 60 atoms, standing for orderings with 68% of the polymorph's weight at 300 K; F1-1, P1, 60 atoms, standing for orderings with 32% of the polymorph's weight at 300 K. Taken as metals: Tl2O3, Au.

For reference, KV3O8, VAgO3, V3AgO8, Tl2O3 and Au are relaxed in the same way and put through the same calculation. They made up the lowest mixture of competing phases at 0 K in the learned potential of the structure search. DFT may favour another mixture, so a sample that split could hold other phases, with other spectra.

### KTlV6Ag2Au2O18, polymorph F1, ordering F1-3

Within 0.02 Å its space group is P1, and its cell of 60 atoms has these vectors in Å, which fix x, y and z: a₁ = (8.6119, 0.0000, 0.0000); a₂ = (-0.3752, 9.8115, 0.0000); a₃ = (-2.6015, -3.8599, 9.5602). Each atom's number in VASP's tables for this cell (a supercell has its own), its site and its fractional coordinates are:

```
  1 O1    0.70571 0.66326 0.83696
  2 O2    0.25650 0.52391 0.70971
  3 O3    0.60397 0.18443 0.48813
  4 O4    0.94939 0.73669 0.73394
  5 O5    0.28673 0.32026 0.47587
  6 O6    0.05083 0.27781 0.59697
  7 O7    0.51705 0.38575 0.70644
  8 O8    0.75901 0.45149 0.60102
  9 O9    0.50194 0.60344 0.61081
 10 O10   0.27346 0.09667 0.56261
 11 O11   0.69647 0.88528 0.74394
 12 O12   0.40799 0.79450 0.82437
 13 O13   0.69718 0.66378 0.16884
 14 O14   0.25867 0.52864 0.03876
 15 O15   0.60144 0.17652 0.81359
 16 O16   0.95384 0.73211 0.07917
 17 O17   0.32154 0.31400 0.81148
 18 O18   0.06377 0.27733 0.90341
 19 O19   0.51157 0.37529 0.03740
 20 O20   0.76723 0.44240 0.95204
 21 O21   0.51028 0.60015 0.94436
 22 O22   0.28179 0.09266 0.89945
 23 O23   0.69892 0.88192 0.07454
 24 O24   0.40818 0.80079 0.15317
 25 O25   0.69469 0.67195 0.50318
 26 O26   0.24937 0.54012 0.37056
 27 O27   0.59871 0.17949 0.17160
 28 O28   0.94861 0.73505 0.40582
 29 O29   0.30838 0.31698 0.14385
 30 O30   0.04638 0.29249 0.23271
 31 O31   0.49171 0.38522 0.37319
 32 O32   0.74614 0.45112 0.28587
 33 O33   0.50007 0.60687 0.27764
 34 O34   0.26413 0.10290 0.23466
 35 O35   0.69832 0.88653 0.40195
 36 O36   0.41431 0.80638 0.49413
 37 K1    0.00972 0.51393 0.49718
 38 K2    0.00371 0.51656 0.83636
 39 V1    0.57668 0.35878 0.54298
 40 V2    0.24437 0.28198 0.62238
 41 V3    0.43962 0.62181 0.77205
 42 V4    0.74162 0.71989 0.69603
 43 V5    0.57277 0.34751 0.87193
 44 V6    0.25798 0.27876 0.95419
 45 V7    0.44176 0.62812 0.10555
 46 V8    0.74152 0.71584 0.02748
 47 V9    0.56555 0.35168 0.21024
 48 V10   0.24639 0.28794 0.28902
 49 V11   0.43973 0.63183 0.44115
 50 V12   0.73954 0.71831 0.35995
 51 Ag1   0.42006 0.96839 0.04932
 52 Ag2   0.41804 0.96564 0.71909
 53 Ag3   0.42020 0.97296 0.38241
 54 Ag4   0.11100 0.63734 0.22369
 55 Au1   0.90471 0.36796 0.09452
 56 Au2   0.11008 0.91677 0.81455
 57 Au3   0.10497 0.92053 0.15823
 58 Au4   0.10754 0.91769 0.48446
 59 Tl1   0.84228 0.08497 0.67911
 60 Tl2   0.83868 0.09550 0.31688
```

| Site | Atoms in the cell | Neighbours (within 1.2 times either atom's nearest, as they are or scaled by covalent radii, with no atom but hydrogen between; a cation among anions lists only those) |
| --- | --- | --- |
| O1 | 1 | 3 V at 1.85–2.20 Å; 1 K at 2.99 Å |
| O2 | 1 | 1 V at 1.67 Å; 2 K at 2.67–2.84 Å |
| O3 | 1 | 1 V at 1.65 Å; 1 Ag at 2.30 Å; 2 Tl at 2.97–3.00 Å |
| O4 | 1 | 1 V at 1.72 Å; 1 Au at 1.98 Å; 2 K at 2.75–2.87 Å |
| O5 | 1 | 2 V at 1.84 Å; 1 K at 3.11 Å |
| O6 | 1 | 1 V at 1.62 Å; 2 K at 2.87–2.92 Å; 2 Tl at 2.95–3.04 Å |
| O7 | 1 | 2 V at 1.86–1.88 Å |
| O8 | 1 | 1 V at 1.64 Å; 2 K at 2.70–2.79 Å |
| O9 | 1 | 3 V at 1.87–2.14 Å |
| O10 | 1 | 1 V at 1.75 Å; 1 Au at 2.00 Å; 2 Ag at 2.53–2.57 Å |
| O11 | 1 | 1 V at 1.62 Å; 1 Ag at 2.53 Å; 1 Tl at 2.66 Å |
| O12 | 1 | 1 V at 1.64 Å; 2 Ag at 2.33–2.37 Å |
| O13 | 1 | 3 V at 1.84–2.11 Å |
| O14 | 1 | 1 V at 1.67 Å; 1 Ag at 2.54 Å; 1 K at 2.64 Å |
| O15 | 1 | 1 V at 1.62 Å; 1 Ag at 2.30 Å; 1 Tl at 2.80 Å |
| O16 | 1 | 1 V at 1.76 Å; 1 Au at 2.00 Å; 1 Ag at 2.27 Å; 1 K at 2.84 Å |
| O17 | 1 | 3 V at 1.86–2.08 Å |
| O18 | 1 | 1 V at 1.62 Å; 1 Tl at 2.68 Å; 1 K at 2.72 Å |
| O19 | 1 | 3 V at 1.88–2.18 Å |
| O20 | 1 | 1 V at 1.74 Å; 1 Au at 2.05 Å; 1 K at 2.82 Å |
| O21 | 1 | 3 V at 1.87–2.07 Å |
| O22 | 1 | 1 V at 1.75 Å; 1 Au at 2.01 Å; 2 Ag at 2.45–2.48 Å |
| O23 | 1 | 1 V at 1.61 Å; 1 Ag at 2.56 Å; 1 Tl at 2.64 Å |
| O24 | 1 | 1 V at 1.65 Å; 2 Ag at 2.29–2.40 Å |
| O25 | 1 | 3 V at 1.85–2.11 Å |
| O26 | 1 | 1 V at 1.69 Å; 1 Ag at 2.24 Å; 1 K at 2.78 Å |
| O27 | 1 | 1 V at 1.65 Å; 1 Ag at 2.29 Å; 1 Tl at 2.61 Å |
| O28 | 1 | 1 V at 1.73 Å; 1 Au at 2.00 Å; 1 Ag at 2.60 Å; 1 K at 2.69 Å |
| O29 | 1 | 3 V at 1.85–2.13 Å |
| O30 | 1 | 1 V at 1.69 Å; 1 Au at 2.04 Å; 1 K at 2.98 Å; 1 Tl at 3.08 Å |
| O31 | 1 | 3 V at 1.89–2.12 Å |
| O32 | 1 | 1 V at 1.65 Å; 1 K at 2.65 Å |
| O33 | 1 | 3 V at 1.86–2.12 Å |
| O34 | 1 | 1 V at 1.73 Å; 1 Au at 2.00 Å; 2 Ag at 2.53–2.65 Å |
| O35 | 1 | 1 V at 1.63 Å; 1 Ag at 2.56 Å; 2 Tl at 2.83–2.85 Å |
| O36 | 1 | 1 V at 1.65 Å; 2 Ag at 2.34 Å |
| K1 | 1 | 9 O at 2.65–3.11 Å |
| K2 | 1 | 9 O at 2.64–2.99 Å |
| V1 | 1 | 4 O at 1.64–1.89 Å |
| V2 | 1 | 4 O at 1.62–1.86 Å |
| V3 | 1 | 5 O at 1.64–2.20 Å |
| V4 | 1 | 5 O at 1.62–2.14 Å |
| V5 | 1 | 5 O at 1.62–2.08 Å |
| V6 | 1 | 5 O at 1.62–2.18 Å |
| V7 | 1 | 5 O at 1.65–2.11 Å |
| V8 | 1 | 5 O at 1.61–2.07 Å |
| V9 | 1 | 5 O at 1.65–2.13 Å |
| V10 | 1 | 5 O at 1.69–2.12 Å |
| V11 | 1 | 5 O at 1.65–2.11 Å |
| V12 | 1 | 5 O at 1.63–2.12 Å |
| Ag1 | 1 | 6 O at 2.29–2.65 Å |
| Ag2 | 1 | 6 O at 2.30–2.57 Å |
| Ag3 | 1 | 6 O at 2.30–2.56 Å |
| Ag4 | 1 | 4 O at 2.24–2.60 Å |
| Au1 | 1 | 2 O at 2.04–2.05 Å |
| Au2 | 1 | 2 O at 1.98–2.01 Å |
| Au3 | 1 | 2 O at 2.00–2.00 Å |
| Au4 | 1 | 2 O at 2.00–2.00 Å |
| Tl1 | 1 | 6 O at 2.66–3.04 Å |
| Tl2 | 1 | 6 O at 2.61–3.08 Å |

The main mesh makes the crystal repeat after at least 8.6 Å, with 1 k-points. On it r²SCAN-L's least direct gap is 1.67 eV. VASP's susceptibility, in 10⁻⁶ cm³ per mole of cells, and its tensors, in ppm, are:

```
Approximate magnetic susceptibility, vGv (10^-6 cm^3/mole)
     1       -192.652999        -14.521337         37.862910
     2        -14.323693       -209.287037         23.178964
     3         39.709812         24.450352       -240.717473

CSA tensor (J. Mason, Solid State Nucl. Magn. Reson. 2, 285 (1993))
  for chemical shielding  (including the isotropic core contribution)
  BDIR labels direction of applied magnetic field (i.e. B0)
  For BDIR==1, B0 along x-axis, etc.
  Induced field listed along cartesian directions for each BDIR
 ------------------------------------------------------------------------------------------
                 EXCLUDING G=0 CONTRIBUTION              INCLUDING G=0 CONTRIBUTION
 ------------------------------------------------------------------------------------------
  ion  BDIR            X           Y           Z                X           Y           Z
          (   iso_shield        span        skew ) (   iso_shield        span        skew )
 ------------------------------------------------------------------------------------------
    1     1    -494.7589     95.4139   -105.6656        -489.3860     95.7905   -106.1983
          2     108.1892   -273.1687     -3.4305         108.5435   -267.4067     -3.7996
          3     -50.2799    -49.9459   -110.6618         -50.7874    -50.3082   -104.5247
          (    -292.8631    460.6967     -0.2678 ) (    -287.1058    462.1247     -0.2663 )
    2     1    -280.5431    454.2647    225.0921        -275.1702    454.6413    224.5595
          2     487.8133   -855.7923    -42.2395         488.1675   -850.0304    -42.6086
          3     250.1500    -19.9695   -447.3874         249.6426    -20.3318   -441.2503
          (    -527.9076   1209.8577     -0.0887 ) (    -522.1503   1209.8764     -0.0907 )
    3     1   -1029.4218   -250.7909   -181.6239       -1024.0490   -250.4143   -182.1566
          2    -286.1445    -89.9550    178.5620        -285.7902    -84.1930    178.1929
          3    -195.8130    180.7479   -640.4229        -196.3205    180.3856   -634.2858
          (    -586.5999   1195.4165      0.2155 ) (    -580.8426   1195.6212      0.2135 )
    4     1     140.9695     -4.7704     54.1634         146.3424     -4.3938     53.6308
          2    -344.1457   -777.2566   -324.8494        -343.7914   -771.4947   -325.2185
          3     -52.2941   -290.8487   -193.9883         -52.8015   -291.2110   -187.8512
          (    -276.7585   1117.7565     -0.5258 ) (    -271.0012   1117.2636     -0.5282 )
    5     1    -630.3367     96.8523   -125.8766        -624.9638     97.2289   -126.4092
          2      98.0382   -288.4782    -42.3640          98.3924   -282.7163    -42.7332
          3    -103.4291    -28.5403   -144.9579        -103.9365    -28.9026   -138.8208
          (    -354.5909    574.8057     -0.3552 ) (    -348.8336    576.2590     -0.3535 )
    6     1      86.3462    -23.6397    184.8689          91.7191    -23.2631    184.3363
          2    -101.0636  -1134.6489    -65.6645        -100.7094  -1128.8869    -66.0336
          3     150.0702    -43.3533  -1017.3540         149.5628    -43.7157  -1011.2169
          (    -688.5522   1271.1663      0.7932 ) (    -682.7949   1270.8095      0.7917 )
    7     1    -223.1032    -69.5537    -79.5117        -217.7304    -69.1771    -80.0443
          2       1.7101   -310.7912   -159.7913           2.0644   -305.0292   -160.1604
          3     -62.2551   -175.1590   -135.4066         -62.7625   -175.5213   -129.2695
          (    -223.1003    408.9983     -0.0817 ) (    -217.3430    410.0477     -0.0771 )
    8     1    -321.9842    444.8191    248.7214        -316.6113    445.1957    248.1888
          2     527.0614   -901.7828      8.9565         527.4157   -896.0209      8.5873
          3     326.0308     11.0133   -604.9090         325.5233     10.6510   -598.7719
          (    -609.5587   1264.6538      0.1511 ) (    -603.8014   1264.6770      0.1492 )
    9     1    -283.5806    -92.1075    -96.1024        -278.2077    -91.7309    -96.6351
          2    -100.9585   -249.9369   -107.7290        -100.6042   -244.1750   -108.0982
          3     -97.5646    -95.4792   -105.9416         -98.0721    -95.8415    -99.8045
          (    -213.1530    382.3100     -0.3369 ) (    -207.3957    383.3870     -0.3318 )
   10     1    -436.0399   -545.5474   -276.7731        -430.6671   -545.1708   -277.3057
          2    -287.1922     91.5959     30.2957        -286.8380     97.3579     29.9265
          3     -91.5336    -69.0626   -129.1423         -92.0411    -69.4250   -123.0053
          (    -157.8621   1047.8744     -0.1916 ) (    -152.1048   1047.7757     -0.1937 )
   11     1    -987.9423   -457.2294   -154.4400        -982.5694   -456.8528   -154.9727
          2    -374.4026   -134.4898    297.6670        -374.0484   -128.7279    297.2979
          3    -188.6636    290.8104   -850.4963        -189.1710    290.4481   -844.3592
          (    -657.6428   1316.0298      0.6758 ) (    -651.8855   1316.0573      0.6742 )
   12     1    -932.1150   -219.0323   -119.7969        -926.7422   -218.6557   -120.3295
          2    -301.7744    -35.2404    226.8465        -301.4202    -29.4784    226.4774
          3    -184.5979    267.8524   -738.3714        -185.1053    267.4901   -732.2343
          (    -568.5756   1158.2718      0.5942 ) (    -562.8183   1158.5370      0.5919 )
   13     1    -485.2491     62.5521    -73.5262        -479.8763     62.9287    -74.0588
          2      96.3171   -236.7027    -13.3030          96.6713   -230.9408    -13.6721
          3     -34.8350    -44.1978   -170.2306         -35.3425    -44.5601   -164.0935
          (    -297.3942    374.1318     -0.4766 ) (    -291.6369    375.5999     -0.4731 )
   14     1    -276.9948    474.5107    240.5528        -271.6219    474.8873    240.0202
          2     486.4426   -869.7946    -28.0731         486.7968   -864.0327    -28.4422
          3     242.0264     13.2438   -431.1094         241.5189     12.8815   -424.9723
          (    -525.9663   1237.7884     -0.0743 ) (    -520.2090   1237.7999     -0.0763 )
   15     1   -1050.6029   -276.3192   -178.9347       -1045.2300   -275.9426   -179.4674
          2    -321.3207    -68.7578    279.6253        -320.9665    -62.9958    279.2562
          3    -229.1514    280.9636   -762.0809        -229.6588    280.6013   -755.9438
          (    -627.1472   1313.2095      0.4794 ) (    -621.3899   1313.4636      0.4774 )
   16     1     280.5420    -15.6909     59.2292         285.9148    -15.3143     58.6966
          2    -245.3450   -589.7014   -265.3007        -244.9908   -583.9394   -265.6698
          3    -166.4747   -209.0417    -63.5269        -166.9822   -209.4040    -57.3898
          (    -124.2287   1001.9487     -0.4545 ) (    -118.4714   1001.6927     -0.4563 )
   17     1    -561.0118     36.3560    -43.9116        -555.6390     36.7326    -44.4442
          2      67.9870   -197.3593     25.9076          68.3412   -191.5973     25.5385
          3     -53.2378     12.7401   -224.6719         -53.7452     12.3778   -218.5349
          (    -327.6810    390.3773     -0.8121 ) (    -321.9237    390.8068     -0.8170 )
   18     1      34.7242   -117.3388    300.8475          40.0970   -116.9622    300.3148
          2    -196.0049  -1167.3786   -133.7957        -195.6506  -1161.6166   -134.1648
          3     265.0013   -132.5394   -858.1797         264.4939   -132.9017   -852.0426
          (    -663.6113   1362.9474      0.5544 ) (    -657.8540   1362.4415      0.5528 )
   19     1    -245.6671    -63.0030    -68.6007        -240.2943    -62.6264    -69.1334
          2     -43.3227   -242.6231   -231.9328         -42.9684   -236.8611   -232.3019
          3     -85.9882    -95.6809   -163.8227         -86.4957    -96.0433   -157.6856
          (    -217.3710    387.9488     -0.1130 ) (    -211.6137    388.9955     -0.1091 )
   20     1    -147.1405    337.5966     18.7610        -141.7677    337.9732     18.2284
          2     457.1106   -617.6832    188.9782         457.4649   -611.9212    188.6091
          3      85.3410     79.9067    -91.9087          84.8336     79.5444    -85.7716
          (    -285.5775    991.4989     -0.4473 ) (    -279.8202    991.4774     -0.4496 )
   21     1    -260.6721   -116.0705    -93.5712        -255.2992   -115.6940    -94.1038
          2    -131.6344   -250.7705    -95.0587        -131.2802   -245.0086    -95.4278
          3    -108.9993    -74.4202   -127.6097        -109.5068    -74.7825   -121.4726
          (    -213.0174    365.8151     -0.6574 ) (    -207.2601    366.8536     -0.6513 )
   22     1    -435.5381   -466.5843   -352.5631        -430.1653   -466.2077   -353.0957
          2    -218.2345    162.1615     84.3024        -217.8802    167.9235     83.9333
          3    -158.6774    -85.1316   -166.2866        -159.1849    -85.4939   -160.1496
          (    -146.5544   1038.2104     -0.1740 ) (    -140.7971   1038.2972     -0.1764 )
   23     1    -977.1142   -409.4554   -182.7001        -971.7413   -409.0788   -183.2327
          2    -354.0758    -81.7263    281.2233        -353.7215    -75.9644    280.8541
          3     -85.6665    254.3443   -966.0833         -86.1740    253.9819   -959.9462
          (    -674.9746   1269.3550      0.8483 ) (    -669.2173   1269.5351      0.8463 )
   24     1    -871.0539   -207.1045   -132.7399        -865.6811   -206.7279   -133.2725
          2    -282.8019    -18.5090    201.0687        -282.4477    -12.7470    200.6995
          3    -223.9104    256.0831   -678.4254        -224.4179    255.7208   -672.2883
          (    -522.6628   1125.0776      0.5106 ) (    -516.9055   1125.3793      0.5081 )
   25     1    -461.1955     77.9378    -92.1573        -455.8226     78.3144    -92.6900
          2      70.9172   -217.7851      6.1119          71.2715   -212.0231      5.7428
          3     -71.7972    -62.0014   -121.5519         -72.3046    -62.3637   -115.4148
          (    -266.8441    409.2728     -0.3600 ) (    -261.0868    410.7521     -0.3575 )
   26     1    -169.3048    419.2237    195.7022        -163.9319    419.6003    195.1695
          2     500.1895   -806.1127     20.8640         500.5437   -800.3507     20.4949
          3     182.2930     41.7852   -290.3315         181.7855     41.4229   -284.1944
          (    -421.9163   1199.4410     -0.1510 ) (    -416.1590   1199.4331     -0.1530 )
   27     1    -958.9318   -221.2358   -246.4163        -953.5589   -220.8592   -246.9489
          2    -281.1118     11.6373    125.3412        -280.7576     17.3992    124.9721
          3    -242.9934    137.2069   -698.9260        -243.5009    136.8446   -692.7889
          (    -548.7402   1244.0104      0.2108 ) (    -542.9829   1244.3203      0.2086 )
   28     1     187.4729    -24.2686     77.5724         192.8458    -23.8920     77.0397
          2    -323.3389   -723.5501   -291.5463        -322.9847   -717.7881   -291.9154
          3     -55.7412   -282.5019   -149.1990         -56.2487   -282.8642   -143.0619
          (    -228.4254   1098.3131     -0.4818 ) (    -222.6681   1097.8097     -0.4843 )
   29     1    -596.4843     25.3294    -69.2993        -591.1114     25.7060    -69.8319
          2     112.3803   -254.0043   -114.0374         112.7346   -248.2423   -114.4065
          3     -69.2933    -26.8226   -266.8300         -69.8007    -27.1849   -260.6929
          (    -372.4395    451.2560     -0.2750 ) (    -366.6822    452.6324     -0.2732 )
   30     1     105.2968   -113.0693    247.8980         110.6697   -112.6927    247.3654
          2     -71.8301   -751.8786     19.8842         -71.4758   -746.1166     19.5151
          3     124.0989    -18.6116   -556.2125         123.5914    -18.9739   -550.0754
          (    -400.9314    926.9146      0.6486 ) (    -395.1741    926.0834      0.6478 )
   31     1    -157.0392    -92.1272    -57.4283        -151.6663    -91.7506    -57.9609
          2    -126.8799   -239.4710    -69.7031        -126.5256   -233.7090    -70.0722
          3     -62.7567    -80.1792   -108.8775         -63.2641    -80.5415   -102.7404
          (    -168.4625    284.7025     -0.8871 ) (    -162.7052    285.5290     -0.8794 )
   32     1    -348.0481    477.3657    211.5373        -342.6752    477.7423    211.0047
          2     511.2604   -995.0498     78.6638         511.6146   -989.2878     78.2947
          3     248.4493    108.5526   -440.1445         247.9418    108.1903   -434.0074
          (    -594.4141   1308.2132     -0.0676 ) (    -588.6568   1308.1813     -0.0695 )
   33     1    -307.6380    -99.1435    -89.8996        -302.2652    -98.7669    -90.4322
          2    -126.3744   -211.0329   -155.1996        -126.0201   -205.2709   -155.5687
          3    -126.5428    -84.6909   -138.3615        -127.0502    -85.0532   -132.2244
          (    -219.0108    412.3851     -0.4976 ) (    -213.2535    413.4688     -0.4934 )
   34     1    -462.3072   -481.9063   -305.2636        -456.9343   -481.5297   -305.7962
          2    -204.2250    100.0396     93.5877        -203.8707    105.8016     93.2185
          3    -136.4649    -48.6026   -283.9062        -136.9724    -48.9649   -277.7691
          (    -215.3913    999.0623      0.0186 ) (    -209.6340    999.1442      0.0161 )
   35     1    -931.9968   -401.9757   -147.4912        -926.6239   -401.5991   -148.0239
          2    -329.8181    -65.4419    250.7424        -329.4638    -59.6800    250.3733
          3    -119.1436    242.1677   -893.5620        -119.6510    241.8053   -887.4249
          (    -630.3336   1222.2962      0.7945 ) (    -624.5763   1222.4554      0.7924 )
   36     1    -909.9724   -195.2295   -106.9205        -904.5996   -194.8529   -107.4531
          2    -246.3181     11.8226    224.5360        -245.9639     17.5846    224.1668
          3    -201.5247    262.5255   -742.9467        -202.0322    262.1632   -736.8096
          (    -547.0322   1153.4413      0.6039 ) (    -541.2749   1153.7827      0.6015 )
   37     1    1205.5228    -18.2019      2.8800        1210.8956    -17.8253      2.3473
          2       9.4731   1207.3615      5.7553           9.8274   1213.1234      5.3862
          3       3.0170     12.6460   1244.1060           2.5095     12.2837   1250.2430
          (    1218.9967     45.9782      0.5718 ) (    1224.7540     45.7431      0.6122 )
   38     1    1197.4254    -16.5331      1.9869        1202.7983    -16.1565      1.4542
          2       5.6793   1203.0349      9.8022           6.0336   1208.7969      9.4331
          3       1.6281      7.2776   1245.5292           1.1207      6.9153   1251.6663
          (    1215.3298     53.8019      0.5533 ) (    1221.0871     53.8059      0.5781 )
   39     1   -1430.2751     94.0564     24.8099       -1424.9022     94.4330     24.2773
          2     -18.6372  -1387.6240     59.9721         -18.2829  -1381.8621     59.6030
          3     -23.3131     90.5612  -1386.7543         -23.8205     90.1989  -1380.6172
          (   -1401.5512    172.4413      0.3317 ) (   -1395.7939    172.4805      0.3228 )
   40     1   -1354.9345    -27.9763     -1.4354       -1349.5616    -27.5997     -1.9681
          2     -62.8789  -1638.4032    -12.1022         -62.5246  -1632.6412    -12.4713
          3     -43.8221    -45.4701  -1596.5943         -44.3296    -45.8324  -1590.4572
          (   -1529.9773    314.9447      0.4948 ) (   -1524.2200    314.7248      0.4894 )
   41     1   -1535.3800      2.7110     -7.9819       -1530.0071      3.0876     -8.5146
          2      30.0604  -1334.9317     74.7494          30.4146  -1329.1698     74.3803
          3      38.0157    100.3480  -1467.4010          37.5083     99.9856  -1461.2639
          (   -1445.9042    249.0639      0.7671 ) (   -1440.1469    248.9774      0.7637 )
   42     1   -1422.8413   -211.8142    -90.6211       -1417.4684   -211.4376    -91.1537
          2     -61.1862  -1479.5098     62.2202         -60.8319  -1473.7478     61.8511
          3      51.1231     14.4121  -1627.8044          50.6156     14.0498  -1621.6673
          (   -1510.0518    331.8697      0.6731 ) (   -1504.2945    330.6398      0.6771 )
   43     1   -1598.5986     71.1073     13.5135       -1593.2258     71.4839     12.9809
          2     -29.6952  -1481.4369     68.9471         -29.3409  -1475.6750     68.5780
          3     -86.3612    215.2899  -1523.1123         -86.8687    214.9276  -1516.9752
          (   -1534.3826    311.3765      0.3920 ) (   -1528.6253    311.3992      0.3880 )
   44     1   -1485.3717    -28.6532     20.5623       -1479.9989    -28.2766     20.0297
          2    -119.6063  -1641.9477    -22.7137        -119.2521  -1636.1857    -23.0828
          3     -33.3065    -55.5197  -1597.6914         -33.8139    -55.8820  -1591.5543
          (   -1575.0036    232.7941      0.0851 ) (   -1569.2463    232.3265      0.0752 )
   45     1   -1559.4005      3.2989      0.6577       -1554.0276      3.6755      0.1250
          2      38.3702  -1290.8177    109.6126          38.7244  -1285.0558    109.2435
          3      35.3805    102.5380  -1525.1980          34.8730    102.1757  -1519.0609
          (   -1458.4721    325.5962      0.8825 ) (   -1452.7148    324.6470      0.8908 )
   46     1   -1479.0053   -216.5410    -98.3700       -1473.6324   -216.1644    -98.9027
          2     -98.3143  -1471.3492     15.2902         -97.9600  -1465.5873     14.9211
          3      -5.4136     81.3765  -1607.9123          -5.9211     81.0142  -1601.7752
          (   -1519.4223    332.4564      0.9359 ) (   -1513.6650    332.2399      0.9302 )
   47     1   -1500.4576     53.7658     11.5589       -1495.0847     54.1423     11.0263
          2      22.0154  -1276.2785     97.8859          22.3697  -1270.5165     97.5168
          3      -0.7719    131.9740  -1460.9159          -1.2794    131.6117  -1454.7788
          (   -1412.5506    306.7526      0.8350 ) (   -1406.7933    306.8311      0.8304 )
   48     1   -1543.7212     -3.8158     16.0979       -1538.3483     -3.4392     15.5652
          2    -143.1859  -1717.2818    -99.9491        -142.8316  -1711.5198   -100.3183
          3      41.2255     33.1317  -1850.8111          40.7180     32.7694  -1844.6740
          (   -1703.9380    346.7515      0.3144 ) (   -1698.1807    345.8615      0.3117 )
   49     1   -1569.9850     19.6198    -10.4377       -1564.6122     19.9964    -10.9704
          2       3.0769  -1398.6306     59.7133           3.4311  -1392.8687     59.3442
          3      14.6673    119.1676  -1543.1623          14.1599    118.8053  -1537.0252
          (   -1503.9260    231.1119      0.8578 ) (   -1498.1687    230.6130      0.8609 )
   50     1   -1466.2367   -210.8170    -42.2402       -1460.8639   -210.4404    -42.7729
          2     -95.3980  -1472.7411     48.4532         -95.0437  -1466.9792     48.0841
          3      24.1538     27.2532  -1590.4923          23.6463     26.8909  -1584.3552
          (   -1509.8234    321.0589      0.6890 ) (   -1504.0661    319.8014      0.6938 )
   51     1    3706.4128    227.1404    340.6262        3711.7857    227.5170    340.0936
          2     423.4359   2862.5177   -193.2188         423.7901   2868.2797   -193.5879
          3     429.7668   -122.1422   3536.2419         429.2593   -122.5045   3542.3790
          (    3368.3908   1381.2882     -0.0881 ) (    3374.1481   1381.0397     -0.0901 )
   52     1    3767.6838    287.9323    237.7280        3773.0567    288.3089    237.1954
          2     421.7442   2767.2951    -52.0380         422.0985   2773.0570    -52.4071
          3     265.3389    -47.7169   3659.9297         264.8315    -48.0792   3666.0668
          (    3398.3029   1385.1603     -0.2909 ) (    3404.0602   1384.8951     -0.2928 )
   53     1    3660.2226    251.1610    334.5530        3665.5955    251.5376    334.0204
          2     417.6535   2914.2697   -133.5162         418.0077   2920.0317   -133.8853
          3     344.4224   -125.3750   3563.0734         343.9149   -125.7373   3569.2105
          (    3379.1886   1273.4486     -0.1462 ) (    3384.9459   1273.2298     -0.1484 )
   54     1    2695.4312   -366.7206    197.8358        2700.8040   -366.3440    197.3032
          2     -21.0558   3690.6368     44.4260         -20.7015   3696.3987     44.0569
          3     251.6186   -117.6257   3234.0504         251.1111   -117.9880   3240.1875
          (    3206.7061   1152.5152     -0.2235 ) (    3212.4634   1152.2912     -0.2234 )
   55     1    5330.0550  -1442.3763    810.7053        5335.4279  -1441.9997    810.1727
          2    -205.6942   7189.8097   -578.4820        -205.3399   7195.5716   -578.8511
          3    1311.3757   -987.5477   6595.9879        1310.8682   -987.9100   6602.1250
          (    6371.9509   3622.9166      0.1886 ) (    6377.7082   3622.5188      0.1888 )
   56     1    4891.6133   2032.7148   1415.9194        4896.9862   2033.0914   1415.3868
          2    2072.3291   5801.4614    615.2272        2072.6834   5807.2234    614.8581
          3    1085.4975    841.4363   4731.2148        1084.9900    841.0739   4737.3519
          (    5141.4299   4980.4304      0.4611 ) (    5147.1872   4980.5091      0.4608 )
   57     1    4624.9486   2085.7509    926.0089        4630.3214   2086.1275    925.4763
          2    2240.2936   6057.1627    956.1072        2240.6478   6062.9246    955.7381
          3     847.6664    995.7771   4630.5577         847.1589    995.4148   4636.6948
          (    5104.2230   5068.6049      0.5619 ) (    5109.9803   5068.9765      0.5615 )
   58     1    4552.4506   2253.7334    889.3312        4557.8235   2254.1100    888.7986
          2    2307.2888   5512.1303    939.7976        2307.6430   5517.8922    939.4285
          3     592.6187   1189.8605   4427.3136         592.1112   1189.4982   4433.4507
          (    4830.6315   5156.5687      0.5153 ) (    4836.3888   5156.9962      0.5148 )
   59     1    9959.3796     23.4495    -10.5309        9964.7524     23.8261    -11.0636
          2       7.4996   9830.5683   -173.7001           7.8539   9836.3303   -174.0692
          3    -115.8508   -100.4917  10100.9948        -116.3583   -100.8540  10107.1319
          (    9963.6476    404.6674      0.1680 ) (    9969.4049    405.6972      0.1724 )
   60     1    9976.1746      6.7071    -14.5377        9981.5474      7.0837    -15.0704
          2     -54.9132   9806.9332   -135.0212         -54.5589   9812.6952   -135.3904
          3     -12.4854   -140.5722  10071.3757         -12.9929   -140.9345  10077.5128
          (    9951.4945    385.2663     -0.2171 ) (    9957.2518    386.0518     -0.2133 )
```

The susceptibility's mean is -214.2. For a cell of 807.8 Å³ that is -0.440×10⁻⁶ by volume, so the sample's own field adds −(8π/3) × (-0.440) = 3.69 ppm. Atom 1's tensor without that term has the diagonal -494.76, -273.17, -110.66, whose mean is -292.86. With the term, and averaged over like atoms, O1 has -289.17 ppm. Like atoms differ by at most 0.00 ppm before they are averaged.

| Site | σ₁₁ | σ₂₂ | σ₃₃ | Isotropic |
| --- | --- | --- | --- | --- |
| O1 | -540.7 | -248.3 | -78.5 | -289.2 |
| O2 | -1147.4 | -487.5 | 62.2 | -524.2 |
| O3 | -1138.3 | -667.9 | 57.4 | -582.9 |
| O4 | -930.2 | -76.2 | 187.2 | -273.1 |
| O5 | -673.0 | -283.1 | -96.6 | -350.9 |
| O6 | -1152.7 | -1020.1 | 118.2 | -684.9 |
| O7 | -429.9 | -208.8 | -19.6 | -219.4 |
| O8 | -1206.7 | -668.7 | 57.7 | -605.9 |
| O9 | -422.6 | -167.0 | -38.8 | -209.5 |
| O10 | -712.1 | -86.4 | 335.9 | -154.2 |
| O11 | -1164.2 | -949.6 | 152.0 | -654.0 |
| O12 | -1030.0 | -793.3 | 128.7 | -564.9 |
| O13 | -511.1 | -234.6 | -135.4 | -293.7 |
| O14 | -1156.9 | -490.7 | 80.7 | -522.3 |
| O15 | -1175.8 | -832.3 | 137.8 | -623.5 |
| O16 | -697.7 | 31.9 | 304.2 | -120.5 |
| O17 | -572.6 | -217.4 | -181.9 | -324.0 |
| O18 | -1215.7 | -910.8 | 146.8 | -659.9 |
| O19 | -415.5 | -199.4 | -26.2 | -213.7 |
| O20 | -851.9 | -133.1 | 139.4 | -281.9 |
| O21 | -432.8 | -129.6 | -65.6 | -209.3 |
| O22 | -692.7 | -81.7 | 345.8 | -142.9 |
| O23 | -1127.1 | -1029.3 | 142.6 | -671.3 |
| O24 | -986.5 | -709.5 | 139.0 | -519.0 |
| O25 | -493.0 | -214.4 | -82.1 | -263.2 |
| O26 | -1048.5 | -356.9 | 150.7 | -418.2 |
| O27 | -1124.1 | -631.4 | 120.4 | -545.1 |
| O28 | -862.4 | -47.4 | 235.6 | -224.7 |
| O29 | -615.7 | -327.6 | -163.0 | -368.8 |
| O30 | -760.4 | -597.1 | 165.8 | -397.2 |
| O31 | -349.6 | -81.0 | -63.7 | -164.8 |
| O32 | -1259.9 | -560.3 | 48.0 | -590.7 |
| O33 | -456.3 | -147.2 | -42.5 | -215.3 |
| O34 | -708.8 | -216.9 | 290.6 | -211.7 |
| O35 | -1076.6 | -949.4 | 146.0 | -626.6 |
| O36 | -1004.7 | -774.5 | 149.2 | -543.3 |
| K1 | 1204.4 | 1213.4 | 1250.3 | 1222.7 |
| K2 | 1197.2 | 1208.7 | 1251.2 | 1219.0 |
| V1 | -1474.8 | -1416.3 | -1302.5 | -1397.9 |
| V2 | -1658.1 | -1577.6 | -1343.2 | -1526.3 |
| V3 | -1534.9 | -1505.5 | -1286.2 | -1442.2 |
| V4 | -1634.3 | -1581.2 | -1303.6 | -1506.4 |
| V5 | -1666.2 | -1570.9 | -1354.9 | -1530.7 |
| V6 | -1684.8 | -1577.0 | -1452.2 | -1571.3 |
| V7 | -1568.7 | -1551.2 | -1244.4 | -1454.8 |
| V8 | -1630.6 | -1618.6 | -1298.0 | -1515.7 |
| V9 | -1519.8 | -1493.7 | -1213.1 | -1408.9 |
| V10 | -1855.1 | -1736.3 | -1509.3 | -1700.2 |
| V11 | -1582.4 | -1566.3 | -1352.0 | -1500.2 |
| V12 | -1629.1 | -1580.2 | -1309.2 | -1506.1 |
| Ag1 | 2660.9 | 3413.6 | 4041.7 | 3372.1 |
| Ag2 | 2642.0 | 3537.3 | 4026.7 | 3402.0 |
| Ag3 | 2714.8 | 3446.0 | 3987.9 | 3382.9 |
| Ag4 | 2591.4 | 3296.1 | 3743.6 | 3210.4 |
| Au1 | 4678.5 | 6147.6 | 8300.9 | 6375.6 |
| Au2 | 3037.6 | 4380.1 | 8017.7 | 5145.1 |
| Au3 | 3047.9 | 4159.3 | 8116.5 | 5107.9 |
| Au4 | 2698.4 | 3949.6 | 7855.1 | 4834.3 |
| Tl1 | 9776.0 | 9944.0 | 10182.0 | 9967.3 |
| Tl2 | 9748.3 | 9982.7 | 10134.6 | 9955.2 |

| Site | Atoms | Isotropic shielding (ppm) | Span (ppm) | Skew |
| --- | --- | --- | --- | --- |
| O1 | 1 | -289.2 | 462.2 | -0.27 |
| O2 | 1 | -524.2 | 1209.6 | -0.09 |
| O3 | 1 | -582.9 | 1195.7 | +0.21 |
| O4 | 1 | -273.1 | 1117.4 | -0.53 |
| O5 | 1 | -350.9 | 576.4 | -0.35 |
| O6 | 1 | -684.9 | 1270.9 | +0.79 |
| O7 | 1 | -219.4 | 410.3 | -0.08 |
| O8 | 1 | -605.9 | 1264.4 | +0.15 |
| O9 | 1 | -209.5 | 383.7 | -0.33 |
| O10 | 1 | -154.2 | 1048.0 | -0.19 |
| O11 | 1 | -654.0 | 1316.2 | +0.67 |
| O12 | 1 | -564.9 | 1158.6 | +0.59 |
| O13 | 1 | -293.7 | 375.7 | -0.47 |
| O14 | 1 | -522.3 | 1237.6 | -0.08 |
| O15 | 1 | -623.5 | 1313.6 | +0.48 |
| O16 | 1 | -120.5 | 1001.9 | -0.46 |
| O17 | 1 | -324.0 | 390.7 | -0.82 |
| O18 | 1 | -659.9 | 1362.5 | +0.55 |
| O19 | 1 | -213.7 | 389.3 | -0.11 |
| O20 | 1 | -281.9 | 991.2 | -0.45 |
| O21 | 1 | -209.3 | 367.2 | -0.65 |
| O22 | 1 | -142.9 | 1038.5 | -0.18 |
| O23 | 1 | -671.3 | 1269.7 | +0.85 |
| O24 | 1 | -519.0 | 1125.5 | +0.51 |
| O25 | 1 | -263.2 | 410.9 | -0.36 |
| O26 | 1 | -418.2 | 1199.2 | -0.15 |
| O27 | 1 | -545.1 | 1244.4 | +0.21 |
| O28 | 1 | -224.7 | 1098.0 | -0.48 |
| O29 | 1 | -368.8 | 452.7 | -0.27 |
| O30 | 1 | -397.2 | 926.2 | +0.65 |
| O31 | 1 | -164.8 | 285.9 | -0.88 |
| O32 | 1 | -590.7 | 1308.0 | -0.07 |
| O33 | 1 | -215.3 | 413.8 | -0.49 |
| O34 | 1 | -211.7 | 999.4 | +0.02 |
| O35 | 1 | -626.6 | 1222.6 | +0.79 |
| O36 | 1 | -543.3 | 1153.9 | +0.60 |
| K1 | 1 | 1222.7 | 45.9 | +0.61 |
| K2 | 1 | 1219.0 | 54.0 | +0.57 |
| V1 | 1 | -1397.9 | 172.3 | +0.32 |
| V2 | 1 | -1526.3 | 314.9 | +0.49 |
| V3 | 1 | -1442.2 | 248.8 | +0.76 |
| V4 | 1 | -1506.4 | 330.6 | +0.68 |
| V5 | 1 | -1530.7 | 311.3 | +0.39 |
| V6 | 1 | -1571.3 | 232.6 | +0.07 |
| V7 | 1 | -1454.8 | 324.4 | +0.89 |
| V8 | 1 | -1515.7 | 332.6 | +0.93 |
| V9 | 1 | -1408.9 | 306.7 | +0.83 |
| V10 | 1 | -1700.2 | 345.8 | +0.31 |
| V11 | 1 | -1500.2 | 230.5 | +0.86 |
| V12 | 1 | -1506.1 | 319.9 | +0.69 |
| Ag1 | 1 | 3372.1 | 1380.9 | -0.09 |
| Ag2 | 1 | 3402.0 | 1384.7 | -0.29 |
| Ag3 | 1 | 3382.9 | 1273.0 | -0.15 |
| Ag4 | 1 | 3210.4 | 1152.2 | -0.22 |
| Au1 | 1 | 6375.6 | 3622.4 | +0.19 |
| Au2 | 1 | 5145.1 | 4980.1 | +0.46 |
| Au3 | 1 | 5107.9 | 5068.6 | +0.56 |
| Au4 | 1 | 4834.3 | 5156.7 | +0.51 |
| Tl1 | 1 | 9967.3 | 405.9 | +0.17 |
| Tl2 | 1 | 9955.2 | 386.3 | -0.21 |

### KTlV6Ag2Au2O18, polymorph F1, ordering F1-1

Within 0.02 Å its space group is P1, and its cell of 60 atoms has these vectors in Å, which fix x, y and z: a₁ = (8.5916, 0.0000, 0.0000); a₂ = (-0.3651, 9.8378, 0.0000); a₃ = (-2.6190, -3.8864, 9.5513). Each atom's number in VASP's tables for this cell (a supercell has its own), its site and its fractional coordinates are:

```
  1 O1    0.71659 0.66436 0.83920
  2 O2    0.25074 0.53173 0.71258
  3 O3    0.60616 0.18920 0.48998
  4 O4    0.95161 0.73634 0.72834
  5 O5    0.30102 0.32175 0.47717
  6 O6    0.05408 0.28028 0.58872
  7 O7    0.50791 0.38872 0.70528
  8 O8    0.75299 0.45980 0.60443
  9 O9    0.49442 0.60563 0.60993
 10 O10   0.27521 0.09649 0.55964
 11 O11   0.69838 0.88299 0.74362
 12 O12   0.41295 0.79750 0.82822
 13 O13   0.69781 0.66354 0.17086
 14 O14   0.26464 0.52165 0.02944
 15 O15   0.60367 0.17877 0.81020
 16 O16   0.96207 0.72143 0.09429
 17 O17   0.31383 0.31261 0.80966
 18 O18   0.05497 0.28002 0.91788
 19 O19   0.51286 0.37253 0.03638
 20 O20   0.76008 0.44642 0.94294
 21 O21   0.51412 0.60181 0.94417
 22 O22   0.27762 0.09636 0.89830
 23 O23   0.70746 0.87643 0.07333
 24 O24   0.40536 0.79817 0.14831
 25 O25   0.68761 0.67035 0.50149
 26 O26   0.24051 0.54643 0.36023
 27 O27   0.59996 0.17835 0.17081
 28 O28   0.94132 0.74472 0.42440
 29 O29   0.30760 0.31506 0.14362
 30 O30   0.05120 0.28269 0.24809
 31 O31   0.49494 0.38918 0.37164
 32 O32   0.75275 0.44655 0.27708
 33 O33   0.49870 0.60759 0.27733
 34 O34   0.26844 0.09531 0.23086
 35 O35   0.68984 0.88997 0.40211
 36 O36   0.41545 0.80899 0.49632
 37 K1    0.00790 0.51174 0.49452
 38 K2    0.00357 0.51439 0.83462
 39 V1    0.57153 0.36093 0.54167
 40 V2    0.24908 0.28108 0.62138
 41 V3    0.43578 0.62241 0.77148
 42 V4    0.74434 0.71762 0.69476
 43 V5    0.57196 0.34989 0.87180
 44 V6    0.25156 0.28193 0.95553
 45 V7    0.44394 0.62758 0.10498
 46 V8    0.74407 0.70899 0.02535
 47 V9    0.56880 0.35071 0.20903
 48 V10   0.24869 0.27955 0.28649
 49 V11   0.43772 0.63498 0.44181
 50 V12   0.73439 0.72281 0.36194
 51 Ag1   0.90046 0.36410 0.09759
 52 Ag2   0.42228 0.96825 0.04781
 53 Ag3   0.42267 0.96855 0.72377
 54 Ag4   0.42347 0.97402 0.38344
 55 Au1   0.11037 0.91781 0.81022
 56 Au2   0.10887 0.91381 0.16339
 57 Au3   0.10292 0.63325 0.22781
 58 Au4   0.10611 0.92166 0.49396
 59 Tl1   0.83845 0.08657 0.67972
 60 Tl2   0.84429 0.09218 0.31847
```

| Site | Atoms in the cell | Neighbours (within 1.2 times either atom's nearest, as they are or scaled by covalent radii, with no atom but hydrogen between; a cation among anions lists only those) |
| --- | --- | --- |
| O1 | 1 | 2 V at 1.82–1.85 Å; 1 K at 2.92 Å |
| O2 | 1 | 1 V at 1.65 Å; 2 K at 2.65–2.78 Å |
| O3 | 1 | 1 V at 1.64 Å; 1 Ag at 2.32 Å; 2 Tl at 2.95–3.03 Å |
| O4 | 1 | 1 V at 1.72 Å; 1 Au at 1.98 Å; 2 K at 2.80–2.84 Å |
| O5 | 1 | 2 V at 1.85–1.86 Å |
| O6 | 1 | 1 V at 1.62 Å; 2 K at 2.80–2.95 Å; 2 Tl at 2.89–3.15 Å |
| O7 | 1 | 3 V at 1.88–2.24 Å |
| O8 | 1 | 1 V at 1.65 Å; 2 K at 2.70–2.83 Å |
| O9 | 1 | 3 V at 1.86–2.19 Å |
| O10 | 1 | 1 V at 1.74 Å; 1 Au at 2.00 Å; 2 Ag at 2.50–2.61 Å |
| O11 | 1 | 1 V at 1.62 Å; 1 Ag at 2.53 Å; 1 Tl at 2.67 Å |
| O12 | 1 | 1 V at 1.65 Å; 2 Ag at 2.32–2.33 Å |
| O13 | 1 | 3 V at 1.84–2.09 Å |
| O14 | 1 | 1 V at 1.67 Å; 1 K at 2.63 Å |
| O15 | 1 | 1 V at 1.64 Å; 1 Ag at 2.29 Å; 1 Tl at 2.73 Å |
| O16 | 1 | 1 V at 1.82 Å; 2 Au at 2.02–2.08 Å; 1 K at 2.91 Å |
| O17 | 1 | 3 V at 1.85–2.13 Å |
| O18 | 1 | 1 V at 1.63 Å; 1 Ag at 2.51 Å; 1 Tl at 2.74 Å; 1 K at 2.76 Å |
| O19 | 1 | 3 V at 1.87–2.22 Å |
| O20 | 1 | 1 V at 1.69 Å; 1 Ag at 2.21 Å; 1 K at 2.79 Å |
| O21 | 1 | 3 V at 1.88–2.03 Å |
| O22 | 1 | 1 V at 1.75 Å; 1 Au at 2.00 Å; 2 Ag at 2.49–2.50 Å |
| O23 | 1 | 1 V at 1.61 Å; 1 Ag at 2.63 Å; 1 Tl at 2.66 Å |
| O24 | 1 | 1 V at 1.65 Å; 2 Ag at 2.30–2.45 Å |
| O25 | 1 | 3 V at 1.86–2.06 Å |
| O26 | 1 | 1 V at 1.74 Å; 1 Au at 2.06 Å; 1 K at 2.80 Å |
| O27 | 1 | 1 V at 1.65 Å; 1 Ag at 2.28 Å; 1 Tl at 2.66 Å |
| O28 | 1 | 1 V at 1.71 Å; 1 Au at 1.99 Å; 1 K at 2.69 Å |
| O29 | 1 | 3 V at 1.84–2.15 Å |
| O30 | 1 | 1 V at 1.65 Å; 1 Ag at 2.20 Å; 1 K at 2.90 Å; 1 Tl at 2.94 Å |
| O31 | 1 | 3 V at 1.89–2.16 Å |
| O32 | 1 | 1 V at 1.66 Å; 1 Ag at 2.47 Å; 1 K at 2.63 Å |
| O33 | 1 | 3 V at 1.86–2.10 Å |
| O34 | 1 | 1 V at 1.73 Å; 1 Au at 2.00 Å; 2 Ag at 2.50–2.60 Å |
| O35 | 1 | 1 V at 1.63 Å; 1 Ag at 2.45 Å; 2 Tl at 2.83–2.86 Å |
| O36 | 1 | 1 V at 1.64 Å; 2 Ag at 2.35–2.35 Å |
| K1 | 1 | 8 O at 2.63–2.90 Å |
| K2 | 1 | 9 O at 2.63–2.95 Å |
| V1 | 1 | 4 O at 1.64–1.89 Å |
| V2 | 1 | 4 O at 1.62–1.86 Å; 1 O at 2.24 Å |
| V3 | 1 | 4 O at 1.65–1.88 Å |
| V4 | 1 | 5 O at 1.62–2.19 Å |
| V5 | 1 | 5 O at 1.64–2.13 Å |
| V6 | 1 | 5 O at 1.63–2.22 Å |
| V7 | 1 | 5 O at 1.65–2.09 Å |
| V8 | 1 | 5 O at 1.61–2.03 Å |
| V9 | 1 | 5 O at 1.65–2.15 Å |
| V10 | 1 | 5 O at 1.65–2.16 Å |
| V11 | 1 | 5 O at 1.64–2.06 Å |
| V12 | 1 | 5 O at 1.63–2.10 Å |
| Ag1 | 1 | 4 O at 2.20–2.51 Å |
| Ag2 | 1 | 6 O at 2.28–2.63 Å |
| Ag3 | 1 | 6 O at 2.29–2.61 Å |
| Ag4 | 1 | 6 O at 2.32–2.50 Å |
| Au1 | 1 | 2 O at 1.98–2.00 Å |
| Au2 | 1 | 2 O at 2.00–2.02 Å |
| Au3 | 1 | 2 O at 2.06–2.08 Å |
| Au4 | 1 | 2 O at 1.99–2.00 Å |
| Tl1 | 1 | 6 O at 2.67–3.15 Å |
| Tl2 | 1 | 6 O at 2.66–3.03 Å |

The main mesh makes the crystal repeat after at least 8.6 Å, with 1 k-points. On it r²SCAN-L's least direct gap is 1.67 eV. VASP's susceptibility, in 10⁻⁶ cm³ per mole of cells, and its tensors, in ppm, are:

```
Approximate magnetic susceptibility, vGv (10^-6 cm^3/mole)
     1       -186.367358        -19.645034         41.535748
     2        -22.592074       -213.315946         20.752161
     3         41.344951         21.478994       -238.133820

CSA tensor (J. Mason, Solid State Nucl. Magn. Reson. 2, 285 (1993))
  for chemical shielding  (including the isotropic core contribution)
  BDIR labels direction of applied magnetic field (i.e. B0)
  For BDIR==1, B0 along x-axis, etc.
  Induced field listed along cartesian directions for each BDIR
 ------------------------------------------------------------------------------------------
                 EXCLUDING G=0 CONTRIBUTION              INCLUDING G=0 CONTRIBUTION
 ------------------------------------------------------------------------------------------
  ion  BDIR            X           Y           Z                X           Y           Z
          (   iso_shield        span        skew ) (   iso_shield        span        skew )
 ------------------------------------------------------------------------------------------
    1     1    -489.3350    116.2500   -137.7856        -484.0175    116.7143   -138.3639
          2     101.8388   -389.3056      9.8404         102.3022   -383.4992      9.5029
          3     -71.3475    -63.0096    -99.5198         -71.8790    -63.3100    -93.4587
          (    -326.0535    507.2173      0.0975 ) (    -320.3251    508.6896      0.0969 )
    2     1    -240.8083    437.9831    243.7541        -235.4907    438.4474    243.1759
          2     509.9158   -898.0588    -41.4398         510.3791   -892.2524    -41.7773
          3     289.7834    -39.3059   -526.1078         289.2520    -39.6063   -520.0467
          (    -554.9916   1274.3119      0.0237 ) (    -549.2633   1274.3664      0.0220 )
    3     1   -1010.3188   -294.8996   -208.4695       -1005.0012   -294.4354   -209.0477
          2    -326.8282    -79.4350    181.8935        -326.3649    -73.6286    181.5561
          3    -214.9910    184.7752   -675.8095        -215.5224    184.4747   -669.7484
          (    -588.5211   1246.1523      0.2667 ) (    -582.7928   1246.3837      0.2648 )
    4     1     144.8968     21.1076     52.7444         150.2143     21.5719     52.1661
          2    -342.6283   -805.0748   -331.0931        -342.1649   -799.2684   -331.4306
          3     -62.2559   -286.2176   -225.9013         -62.7873   -286.5180   -219.8401
          (    -295.3598   1137.0165     -0.5021 ) (    -289.6314   1136.3838     -0.5044 )
    5     1    -638.7120     60.0046    -96.1400        -633.3945     60.4689    -96.7182
          2     101.6369   -211.5531    -32.2379         102.1003   -205.7467    -32.5753
          3     -69.6032     -2.9809   -169.7850         -70.1346     -3.2814   -163.7239
          (    -340.0167    526.2695     -0.7156 ) (    -334.2883    527.7483     -0.7130 )
    6     1      66.8694    -69.1572    214.3636          72.1870    -68.6929    213.7854
          2    -139.6298  -1106.0524   -113.4652        -139.1664  -1100.2460   -113.8027
          3     193.8308    -99.7042   -948.9063         193.2994   -100.0047   -942.8452
          (    -662.6965   1278.6056      0.6668 ) (    -656.9681   1278.0643      0.6653 )
    7     1    -185.3165    -92.3257    -89.7978        -179.9989    -91.8614    -90.3760
          2     -58.5735   -256.2036   -120.8732         -58.1101   -250.3972   -121.2106
          3     -85.3640   -121.1200    -93.7990         -85.8955   -121.4205    -87.7379
          (    -178.4397    365.5003     -0.3331 ) (    -172.7113    366.4455     -0.3264 )
    8     1    -347.7578    475.9304    234.6302        -342.4402    476.3947    234.0520
          2     526.2328   -877.9065      3.1872         526.6961   -872.1001      2.8497
          3     297.8449     27.3298   -515.9573         297.3135     27.0293   -509.8961
          (    -580.5405   1257.7718      0.0266 ) (    -574.8122   1257.8922      0.0247 )
    9     1    -308.9153    -73.1847    -85.8585        -303.5978    -72.7204    -86.4367
          2     -54.6058   -274.7328   -154.1514         -54.1425   -268.9264   -154.4889
          3     -82.7103   -140.7446   -122.5479         -83.2418   -141.0451   -116.4867
          (    -235.3987    413.5751      0.0263 ) (    -229.6703    414.4956      0.0302 )
   10     1    -496.2562   -536.4411   -272.4110        -490.9387   -535.9768   -272.9893
          2    -270.1456    104.7595     49.0400        -269.6823    110.5659     48.7025
          3     -79.1749    -74.1357   -152.4193         -79.7063    -74.4362   -146.3582
          (    -181.3054   1061.3095     -0.1800 ) (    -175.5770   1061.1714     -0.1820 )
   11     1    -995.5355   -456.5996   -151.0817        -990.2179   -456.1353   -151.6599
          2    -369.5432   -165.4305    294.5714        -369.0798   -159.6240    294.2339
          3    -189.8253    287.9874   -843.4964        -190.3567    287.6869   -837.4353
          (    -668.1541   1296.2796      0.6533 ) (    -662.4257   1296.2647      0.6519 )
   12     1    -938.5902   -163.8269   -111.9294        -933.2726   -163.3626   -112.5076
          2    -255.8133    -33.1436    227.9959        -255.3500    -27.3372    227.6585
          3    -158.4573    267.3597   -685.0704        -158.9887    267.0592   -679.0092
          (    -552.2680   1115.9200      0.5422 ) (    -546.5397   1116.2599      0.5400 )
   13     1    -460.7429     52.6947    -67.5504        -455.4253     53.1590    -68.1286
          2      99.5617   -224.2688    -35.8199         100.0251   -218.4624    -36.1573
          3     -41.8094    -44.3164   -184.8393         -42.3408    -44.6169   -178.7782
          (    -289.9503    352.9435     -0.3820 ) (    -284.2220    354.5091     -0.3792 )
   14     1    -310.4189    489.6119    211.4391        -305.1014    490.0762    210.8609
          2     461.4913   -916.1431     26.3272         461.9546   -910.3367     25.9897
          3     227.3772     79.8803   -366.7383         226.8457     79.5798   -360.6772
          (    -531.1001   1243.5845     -0.1384 ) (    -525.3718   1243.6274     -0.1404 )
   15     1   -1036.1806   -290.6407   -183.5304       -1030.8630   -290.1764   -184.1086
          2    -323.4839   -117.2879    238.8921        -323.0206   -111.4815    238.5546
          3    -236.1309    238.4120   -651.9756        -236.6623    238.1115   -645.9145
          (    -601.8147   1259.1083      0.3003 ) (    -596.0863   1259.3252      0.2984 )
   16     1     349.0670    -80.2957     23.7870         354.3846    -79.8314     23.2088
          2    -151.2951   -373.7453   -132.1476        -150.8318   -367.9389   -132.4851
          3    -204.7663    -76.0354     54.7620        -205.2977    -76.3358     60.8231
          (      10.0279    805.3427     -0.2109 ) (      15.7563    805.0660     -0.2117 )
   17     1    -589.2324     36.6283    -24.8439        -583.9149     37.0925    -25.4221
          2      55.2691   -202.4990      0.5897          55.7324   -196.6926      0.2522
          3     -62.8007    -10.1157   -185.1361         -63.3321    -10.4162   -179.0749
          (    -325.6225    422.9594     -0.8792 ) (    -319.8941    424.2733     -0.8758 )
   18     1      79.2225    -74.4603    227.3928          84.5400    -73.9960    226.8145
          2    -149.7388  -1093.2198   -106.5118        -149.2754  -1087.4134   -106.8493
          3     213.4597    -93.2675   -905.1354         212.9283    -93.5680   -899.0743
          (    -639.7109   1276.8042      0.6649 ) (    -633.9826   1276.2252      0.6634 )
   19     1    -260.4988    -77.7846    -72.6818        -255.1812    -77.3203    -73.2600
          2     -64.9364   -233.6655   -210.8445         -64.4731   -227.8591   -211.1820
          3     -90.7034   -106.1859   -132.0977         -91.2349   -106.4864   -126.0366
          (    -208.7540    406.3500     -0.1206 ) (    -203.0256    407.2503     -0.1167 )
   20     1    -255.2979    418.4662    182.8769        -249.9804    418.9305    182.2986
          2     496.0061   -756.1585     38.7096         496.4694   -750.3521     38.3721
          3     260.6393     85.0143   -328.3118         260.1079     84.7138   -322.2506
          (    -446.5894   1157.8061     -0.0363 ) (    -440.8610   1157.9065     -0.0384 )
   21     1    -230.8732   -120.8432    -90.5917        -225.5556   -120.3789    -91.1699
          2    -180.4408   -206.2656    -66.7963        -179.9774   -200.4591    -67.1338
          3    -103.5902    -59.3676   -109.8072        -104.1216    -59.6681   -103.7461
          (    -182.3153    363.9839     -0.8004 ) (    -176.5870    364.2436     -0.8000 )
   22     1    -456.4395   -511.0953   -326.2937        -451.1220   -510.6310   -326.8719
          2    -228.9584    123.8599     70.6081        -228.4951    129.6663     70.2706
          3    -119.0539    -88.5388   -147.4945        -119.5853    -88.8392   -141.4334
          (    -160.0247   1034.1047     -0.1995 ) (    -154.2964   1034.0663     -0.2017 )
   23     1    -997.2907   -366.3912   -183.2846        -991.9732   -365.9269   -183.8629
          2    -314.7911    -78.6918    317.2545        -314.3277    -72.8853    316.9170
          3     -90.8837    276.4492  -1055.4571         -91.4151    276.1487  -1049.3960
          (    -710.4799   1290.6599      0.8766 ) (    -704.7515   1290.8172      0.8749 )
   24     1    -880.3730   -218.6260   -158.3904        -875.0554   -218.1617   -158.9686
          2    -301.1203    -12.5455    179.4880        -300.6570     -6.7391    179.1505
          3    -237.7364    235.6307   -722.0001        -238.2678    235.3302   -715.9390
          (    -538.3062   1162.3186      0.4777 ) (    -532.5778   1162.6890      0.4752 )
   25     1    -452.3449     59.9885   -103.4521        -447.0274     60.4528   -104.0303
          2      61.9822   -200.0512     59.1233          62.4455   -194.2448     58.7858
          3     -74.3371    -41.0142   -137.6913         -74.8685    -41.3147   -131.6302
          (    -263.3625    375.0234     -0.6058 ) (    -257.6341    376.4177     -0.6044 )
   26     1     -66.5270    333.8553     76.6756         -61.2095    334.3196     76.0974
          2     488.3619   -673.1731    165.0798         488.8252   -667.3666    164.7423
          3      44.6628     62.9163   -117.2097          44.1314     62.6159   -111.1486
          (    -285.6366   1067.3199     -0.3864 ) (    -279.9082   1067.3954     -0.3883 )
   27     1    -965.5439   -214.7493   -218.9129        -960.2264   -214.2850   -219.4911
          2    -274.7579     -7.1561    116.0685        -274.2945     -1.3497    115.7310
          3    -214.3671    118.2442   -705.1939        -214.8985    117.9437   -699.1328
          (    -559.2980   1199.2363      0.2349 ) (    -553.5696   1199.6013      0.2327 )
   28     1     147.2925    -14.2838     95.0929         152.6101    -13.8196     94.5147
          2    -334.9012   -804.5403   -279.1959        -334.4378   -798.7339   -279.5333
          3     -50.0860   -256.9542   -184.1455         -50.6175   -257.2547   -178.0843
          (    -280.4644   1120.6653     -0.4620 ) (    -274.7361   1119.9495     -0.4643 )
   29     1    -625.2770     28.1610    -61.9091        -619.9595     28.6253    -62.4873
          2     109.8650   -240.1233    -80.4937         110.3284   -234.3168    -80.8312
          3     -55.3543    -27.6049   -240.8100         -55.8857    -27.9054   -234.7489
          (    -368.7368    474.7063     -0.4698 ) (    -363.0084    476.1147     -0.4677 )
   30     1     132.2589    -48.8018    212.3145         137.5765    -48.3375    211.7362
          2    -148.4364   -948.4928    -45.8133        -147.9731   -942.6864    -46.1508
          3     180.6748    -83.3256   -768.8202         180.1433    -83.6261   -762.7590
          (    -528.3513   1154.4529      0.7017 ) (    -522.6230   1153.8289      0.7002 )
   31     1    -163.3860    -82.3237    -63.8632        -158.0685    -81.8594    -64.4414
          2     -84.0809   -269.3126    -90.5111         -83.6175   -263.5062    -90.8486
          3     -63.2301    -79.3412   -133.8880         -63.7615    -79.6416   -127.8269
          (    -188.8622    282.4446     -0.7047 ) (    -183.1339    283.2975     -0.6950 )
   32     1    -320.8268    444.5700    218.4161        -315.5092    445.0343    217.8379
          2     512.5012   -921.0376     43.9880         512.9645   -915.2312     43.6505
          3     271.0372     78.5950   -481.6529         270.5057     78.2945   -475.5918
          (    -574.5058   1247.4977      0.0292 ) (    -568.7774   1247.5744      0.0273 )
   33     1    -308.7563    -81.9763    -93.2458        -303.4387    -81.5120    -93.8240
          2    -119.6252   -219.3546   -168.8889        -119.1618   -213.5482   -169.2264
          3    -124.0489    -94.0581   -166.7850        -124.5803    -94.3586   -160.7238
          (    -231.6319    408.8920     -0.4323 ) (    -225.9036    409.8818     -0.4282 )
   34     1    -490.5716   -519.9168   -280.8396        -485.2540   -519.4525   -281.4178
          2    -219.9319    103.6286     69.4706        -219.4685    109.4350     69.1332
          3     -98.0288    -24.3482   -179.5623         -98.5603    -24.6487   -173.5012
          (    -188.8351   1021.0206     -0.1046 ) (    -183.1067   1020.9530     -0.1067 )
   35     1    -883.6940   -380.8711   -187.7481        -878.3765   -380.4068   -188.3264
          2    -326.6431    -31.7449    226.5361        -326.1797    -25.9385    226.1987
          3    -150.4725    208.6550   -858.1013        -151.0040    208.3546   -852.0402
          (    -591.1801   1225.3356      0.6960 ) (    -585.4517   1225.6263      0.6937 )
   36     1    -918.2788   -171.3006   -104.9896        -912.9613   -170.8363   -105.5678
          2    -235.1742     29.1165    274.0547        -234.7109     34.9230    273.7172
          3    -216.8937    305.0633   -805.3943        -217.4251    304.7629   -799.3331
          (    -564.8522   1206.1782      0.6743 ) (    -559.1238   1206.6484      0.6718 )
   37     1    1198.9638    -16.5057      4.0902        1204.2814    -16.0414      3.5120
          2       8.6387   1202.8968     14.9058           9.1021   1208.7032     14.5683
          3       5.8984     15.7479   1248.4002           5.3670     15.4474   1254.4613
          (    1216.7536     60.0730      0.6527 ) (    1222.4820     59.5739      0.6920 )
   38     1    1206.6107    -17.7665      2.1732        1211.9282    -17.3022      1.5950
          2       8.5619   1201.9590      4.6962           9.0253   1207.7654      4.3588
          3       0.5923     10.8587   1243.1007           0.0608     10.5583   1249.1618
          (    1217.2234     46.6161      0.5146 ) (    1222.9518     46.2965      0.5657 )
   39     1   -1466.3213     62.9341      1.7391       -1461.0038     63.3983      1.1609
          2      -6.8665  -1336.4260     97.6277          -6.4031  -1330.6195     97.2903
          3     -14.3409    124.3151  -1416.9284         -14.8724    124.0146  -1410.8673
          (   -1406.5586    249.5950      0.5993 ) (   -1400.8302    249.7657      0.5938 )
   40     1   -1421.5852    -44.5254      2.4221       -1416.2676    -44.0611      1.8439
          2     -73.4880  -1613.7561    -31.9599         -73.0247  -1607.9496    -32.2974
          3     -20.8315    -47.9605  -1620.6636         -21.3629    -48.2609  -1614.6024
          (   -1552.0016    261.9060      0.3701 ) (   -1546.2732    261.4284      0.3619 )
   41     1   -1499.0911     38.2065     21.6596       -1493.7736     38.6708     21.0814
          2      29.6959  -1377.9279     56.6625          30.1593  -1372.1215     56.3250
          3      52.2930     74.1899  -1454.5000          51.7616     73.8895  -1448.4389
          (   -1443.8397    193.0621      0.6312 ) (   -1438.1113    192.6661      0.6356 )
   42     1   -1406.6067   -199.8705    -83.6079       -1401.2891   -199.4062    -84.1861
          2     -45.0618  -1495.7466     65.7826         -44.5985  -1489.9402     65.4452
          3      72.7607      6.9465  -1611.4755          72.2293      6.6460  -1605.4143
          (   -1504.6096    310.0034      0.5993 ) (   -1498.8812    308.5772      0.6036 )
   43     1   -1536.8622     46.4547     -4.5879       -1531.5447     46.9190     -5.1661
          2     -33.2726  -1378.2242     95.5395         -32.8093  -1372.4178     95.2021
          3     -73.3865    159.4512  -1498.9423         -73.9180    159.1507  -1492.8812
          (   -1471.3429    304.1926      0.4481 ) (   -1465.6145    304.3608      0.4432 )
   44     1   -1442.4685     -8.2563     16.2983       -1437.1509     -7.7920     15.7201
          2    -102.2190  -1703.2376    -10.0197        -101.7557  -1697.4312    -10.3572
          3     -54.3019    -74.5177  -1606.3431         -54.8334    -74.8182  -1600.2820
          (   -1584.0164    300.2750      0.0649 ) (   -1578.2880    299.7921      0.0598 )
   45     1   -1565.6832    -32.9986     -3.8818       -1560.3657    -32.5343     -4.4600
          2      17.8274  -1261.9349    151.4673          18.2907  -1256.1284    151.1298
          3      50.4205    131.3744  -1505.6983          49.8890    131.0739  -1499.6371
          (   -1444.4388    395.4395      0.7529 ) (   -1438.7104    394.5284      0.7598 )
   46     1   -1523.2848   -179.8946    -83.1364       -1517.9672   -179.4303    -83.7146
          2    -125.1119  -1480.7799    -17.4557        -124.6486  -1474.9735    -17.7932
          3     -16.4203     89.3532  -1608.8123         -16.9517     89.0527  -1602.7512
          (   -1537.6257    325.8371      0.7317 ) (   -1531.8973    325.5049      0.7263 )
   47     1   -1495.3200     70.6410     11.8262       -1490.0025     71.1053     11.2480
          2       7.7167  -1283.7522     62.5044           8.1801  -1277.9458     62.1669
          3     -16.1666     90.1489  -1468.1702         -16.6981     89.8484  -1462.1091
          (   -1415.7475    262.6271      0.7661 ) (   -1410.0191    263.3098      0.7558 )
   48     1   -1532.6218    -26.1035    -14.0162       -1527.3042    -25.6392    -14.5944
          2    -108.6605  -1637.0937    -70.1354        -108.1972  -1631.2873    -70.4729
          3     -21.8736     32.7258  -1799.6119         -22.4050     32.4254  -1793.5507
          (   -1656.4425    304.9677      0.0899 ) (   -1650.7141    304.1813      0.0848 )
   49     1   -1658.5369     38.9967     22.4347       -1653.2193     39.4610     21.8565
          2     -10.8144  -1508.5831     50.6382         -10.3511  -1502.7767     50.3007
          3      16.3532    167.8666  -1564.9388          15.8217    167.5661  -1558.8776
          (   -1577.3529    242.1904      0.8563 ) (   -1571.6245    241.7859      0.8594 )
   50     1   -1480.2090   -238.1064    -47.9786       -1474.8915   -237.6421    -48.5568
          2     -89.7153  -1430.9934     61.4734         -89.2520  -1425.1870     61.1359
          3      25.6902     34.1032  -1570.6981          25.1587     33.8027  -1564.6370
          (   -1493.9668    347.5812      0.6376 ) (   -1488.2385    346.3235      0.6417 )
   51     1    2848.3311   -434.4299     77.6305        2853.6486   -433.9656     77.0523
          2     199.8791   3694.4484     -7.2564         200.3424   3700.2548     -7.5939
          3     153.8391   -113.2756   3476.4853         153.3077   -113.5761   3482.5464
          (    3339.7549    918.5560     -0.4274 ) (    3345.4833    918.7147     -0.4274 )
   52     1    3733.9055    168.7163    311.6860        3739.2231    169.1805    311.1078
          2     419.4970   2890.2236   -152.1415         419.9604   2896.0301   -152.4790
          3     362.8185   -110.4131   3475.3650         362.2870   -110.7135   3481.4261
          (    3366.4981   1271.3865     -0.0390 ) (    3372.2264   1271.0845     -0.0411 )
   53     1    3841.8899    329.5146    227.4476        3847.2074    329.9788    226.8693
          2     354.7814   2832.6463    -54.0574         355.2447   2838.4527    -54.3948
          3     283.4320    -96.4920   3652.3031         282.9006    -96.7925   3658.3642
          (    3442.2797   1365.9885     -0.2436 ) (    3448.0081   1365.6936     -0.2455 )
   54     1    3664.1268    197.9752    420.3041        3669.4443    198.4395    419.7259
          2     340.5666   2888.6534   -182.2564         341.0299   2894.4598   -182.5939
          3     328.6093   -107.9235   3465.3396         328.0778   -108.2240   3471.4007
          (    3339.3732   1258.5946     -0.0028 ) (    3345.1016   1258.2745     -0.0050 )
   55     1    4817.9951   1950.4264   1353.7531        4823.3126   1950.8907   1353.1749
          2    2064.8482   5774.7581    653.4420        2065.3116   5780.5645    653.1045
          3    1080.0382    906.5855   4790.5187        1079.5067    906.2850   4796.5798
          (    5127.7573   4897.5565      0.4678 ) (    5133.4856   4897.8197      0.4675 )
   56     1    4689.6040   2097.4619    798.3037        4694.9216   2097.9262    797.7254
          2    2223.6936   6230.3503   1072.1935        2224.1569   6236.1567   1071.8560
          3     980.3323    910.8649   4239.6186         979.8009    910.5645   4245.6797
          (    5053.1910   5063.5734      0.7247 ) (    5058.9193   5064.0938      0.7243 )
   57     1    4792.9049  -1406.7111   1103.1467        4798.2224  -1406.2468   1102.5685
          2    -821.3521   7164.9803   -558.1687        -820.8887   7170.7867   -558.5061
          3    1127.6223  -1041.6687   6196.0482        1127.0908  -1041.9691   6202.1093
          (    6051.3111   4246.6042      0.1611 ) (    6057.0395   4246.0601      0.1612 )
   58     1    4821.2532   2214.4265    861.4569        4826.5708   2214.8908    860.8787
          2    2264.9382   5546.0733    817.7146        2265.4016   5551.8798    817.3772
          3     495.6085    961.9712   4350.9345         495.0770    961.6707   4356.9956
          (    4906.0870   4901.4426      0.5587 ) (    4911.8154   4902.1004      0.5582 )
   59     1    9940.0243      4.9474    -30.4976        9945.3418      5.4117    -31.0759
          2      -0.6940   9789.5757   -161.3308          -0.2307   9795.3822   -161.6683
          3    -134.9163    -97.2792  10029.1268        -135.4477    -97.5797  10035.1879
          (    9919.5756    390.7830      0.0606 ) (    9925.3040    391.7287      0.0665 )
   60     1    9964.1539     22.5672    -38.8214        9969.4715     23.0315    -39.3996
          2     -52.3350   9823.5154   -122.6389         -51.8717   9829.3218   -122.9764
          3     -28.4510   -131.6686  10099.1508         -28.9824   -131.9691  10105.2119
          (    9962.2734    382.1773     -0.0144 ) (    9968.0017    382.9133     -0.0094 )
```

The susceptibility's mean is -212.6. For a cell of 807.3 Å³ that is -0.437×10⁻⁶ by volume, so the sample's own field adds −(8π/3) × (-0.437) = 3.66 ppm. Atom 1's tensor without that term has the diagonal -489.33, -389.31, -99.52, whose mean is -326.05. With the term, and averaged over like atoms, O1 has -322.39 ppm. Like atoms differ by at most 0.00 ppm before they are averaged.

| Site | σ₁₁ | σ₂₂ | σ₃₃ | Isotropic |
| --- | --- | --- | --- | --- |
| O1 | -568.5 | -339.0 | -59.7 | -322.4 |
| O2 | -1183.8 | -560.5 | 90.3 | -551.3 |
| O3 | -1153.2 | -694.7 | 93.3 | -584.9 |
| O4 | -955.5 | -100.5 | 180.9 | -291.7 |
| O5 | -663.0 | -211.0 | -135.1 | -336.4 |
| O6 | -1156.4 | -942.3 | 121.6 | -659.0 |
| O7 | -378.1 | -134.9 | -11.3 | -174.8 |
| O8 | -1200.6 | -587.1 | 57.0 | -576.9 |
| O9 | -437.1 | -235.8 | -22.3 | -231.7 |
| O10 | -740.6 | -113.1 | 320.8 | -177.6 |
| O11 | -1171.9 | -946.1 | 124.5 | -664.5 |
| O12 | -1006.4 | -749.4 | 110.0 | -548.6 |
| O13 | -486.0 | -241.6 | -131.3 | -286.3 |
| O14 | -1178.3 | -469.0 | 65.1 | -527.4 |
| O15 | -1165.3 | -723.3 | 94.2 | -598.2 |
| O16 | -417.4 | 70.6 | 387.9 | 13.7 |
| O17 | -596.1 | -198.2 | -171.6 | -322.0 |
| O18 | -1133.1 | -918.1 | 143.1 | -636.0 |
| O19 | -416.8 | -189.2 | -9.3 | -205.1 |
| O20 | -1029.3 | -427.9 | 128.4 | -442.9 |
| O21 | -409.6 | -81.5 | -44.9 | -178.7 |
| O22 | -708.3 | -86.7 | 326.0 | -156.4 |
| O23 | -1164.1 | -1083.2 | 126.8 | -706.8 |
| O24 | -1024.1 | -718.7 | 138.8 | -534.6 |
| O25 | -485.9 | -184.0 | -109.2 | -259.7 |
| O26 | -884.7 | -143.6 | 182.4 | -282.0 |
| O27 | -1109.1 | -648.5 | 90.7 | -555.6 |
| O28 | -923.6 | -103.3 | 196.4 | -276.8 |
| O29 | -640.3 | -290.9 | -164.1 | -365.1 |
| O30 | -967.0 | -793.8 | 186.8 | -524.7 |
| O31 | -359.9 | -119.6 | -76.2 | -185.2 |
| O32 | -1188.9 | -582.0 | 58.4 | -570.8 |
| O33 | -462.4 | -169.3 | -52.2 | -228.0 |
| O34 | -714.0 | -148.7 | 307.2 | -185.2 |
| O35 | -1058.8 | -870.8 | 167.0 | -587.5 |
| O36 | -1029.6 | -831.2 | 177.2 | -561.2 |
| K1 | 1197.4 | 1206.7 | 1257.1 | 1220.4 |
| K2 | 1202.0 | 1212.2 | 1248.5 | 1220.9 |
| V1 | -1503.1 | -1452.2 | -1253.4 | -1402.9 |
| V2 | -1663.4 | -1579.8 | -1401.8 | -1548.3 |
| V3 | -1516.0 | -1481.0 | -1323.6 | -1440.2 |
| V4 | -1624.0 | -1563.2 | -1315.5 | -1500.9 |
| V5 | -1597.4 | -1512.6 | -1293.1 | -1467.7 |
| V6 | -1727.4 | -1586.2 | -1427.5 | -1580.4 |
| V7 | -1587.9 | -1540.8 | -1193.6 | -1440.8 |
| V8 | -1657.5 | -1612.6 | -1331.7 | -1534.0 |
| V9 | -1510.6 | -1478.2 | -1247.4 | -1412.1 |
| V10 | -1800.5 | -1661.5 | -1496.3 | -1652.8 |
| V11 | -1659.9 | -1642.9 | -1418.2 | -1573.7 |
| V12 | -1626.4 | -1564.4 | -1280.0 | -1490.3 |
| Ag1 | 2818.6 | 3474.3 | 3737.3 | 3343.4 |
| Ag2 | 2725.9 | 3387.7 | 3996.8 | 3370.2 |
| Ag3 | 2707.2 | 3557.9 | 4072.7 | 3445.9 |
| Ag4 | 2712.9 | 3345.3 | 3970.9 | 3343.0 |
| Au1 | 3064.3 | 4368.2 | 7961.8 | 5131.4 |
| Au2 | 3136.2 | 3834.3 | 8200.0 | 5056.9 |
| Au3 | 4046.1 | 5826.7 | 8292.1 | 6055.0 |
| Au4 | 2914.8 | 3997.9 | 7816.6 | 4909.8 |
| Tl1 | 9731.6 | 9914.5 | 10123.6 | 9923.2 |
| Tl2 | 9773.8 | 9967.1 | 10156.9 | 9965.9 |

| Site | Atoms | Isotropic shielding (ppm) | Span (ppm) | Skew |
| --- | --- | --- | --- | --- |
| O1 | 1 | -322.4 | 508.9 | +0.10 |
| O2 | 1 | -551.3 | 1274.1 | +0.02 |
| O3 | 1 | -584.9 | 1246.6 | +0.26 |
| O4 | 1 | -291.7 | 1136.5 | -0.50 |
| O5 | 1 | -336.4 | 527.9 | -0.71 |
| O6 | 1 | -659.0 | 1278.1 | +0.66 |
| O7 | 1 | -174.8 | 366.8 | -0.33 |
| O8 | 1 | -576.9 | 1257.6 | +0.02 |
| O9 | 1 | -231.7 | 414.8 | +0.03 |
| O10 | 1 | -177.6 | 1061.4 | -0.18 |
| O11 | 1 | -664.5 | 1296.5 | +0.65 |
| O12 | 1 | -548.6 | 1116.4 | +0.54 |
| O13 | 1 | -286.3 | 354.7 | -0.38 |
| O14 | 1 | -527.4 | 1243.4 | -0.14 |
| O15 | 1 | -598.2 | 1259.5 | +0.30 |
| O16 | 1 | 13.7 | 805.2 | -0.21 |
| O17 | 1 | -322.0 | 424.5 | -0.87 |
| O18 | 1 | -636.0 | 1276.2 | +0.66 |
| O19 | 1 | -205.1 | 407.6 | -0.12 |
| O20 | 1 | -442.9 | 1157.7 | -0.04 |
| O21 | 1 | -178.7 | 364.6 | -0.80 |
| O22 | 1 | -156.4 | 1034.3 | -0.20 |
| O23 | 1 | -706.8 | 1290.9 | +0.87 |
| O24 | 1 | -534.6 | 1162.9 | +0.47 |
| O25 | 1 | -259.7 | 376.7 | -0.60 |
| O26 | 1 | -282.0 | 1067.2 | -0.39 |
| O27 | 1 | -555.6 | 1199.8 | +0.23 |
| O28 | 1 | -276.8 | 1120.0 | -0.46 |
| O29 | 1 | -365.1 | 476.2 | -0.47 |
| O30 | 1 | -524.7 | 1153.8 | +0.70 |
| O31 | 1 | -185.2 | 283.7 | -0.69 |
| O32 | 1 | -570.8 | 1247.3 | +0.03 |
| O33 | 1 | -228.0 | 410.2 | -0.43 |
| O34 | 1 | -185.2 | 1021.2 | -0.11 |
| O35 | 1 | -587.5 | 1225.8 | +0.69 |
| O36 | 1 | -561.2 | 1206.8 | +0.67 |
| K1 | 1 | 1220.4 | 59.7 | +0.69 |
| K2 | 1 | 1220.9 | 46.5 | +0.56 |
| V1 | 1 | -1402.9 | 249.7 | +0.59 |
| V2 | 1 | -1548.3 | 261.5 | +0.36 |
| V3 | 1 | -1440.2 | 192.4 | +0.64 |
| V4 | 1 | -1500.9 | 308.5 | +0.61 |
| V5 | 1 | -1467.7 | 304.3 | +0.44 |
| V6 | 1 | -1580.4 | 299.9 | +0.06 |
| V7 | 1 | -1440.8 | 394.3 | +0.76 |
| V8 | 1 | -1534.0 | 325.8 | +0.72 |
| V9 | 1 | -1412.1 | 263.3 | +0.75 |
| V10 | 1 | -1652.8 | 304.2 | +0.09 |
| V11 | 1 | -1573.7 | 241.7 | +0.86 |
| V12 | 1 | -1490.3 | 346.4 | +0.64 |
| Ag1 | 1 | 3343.4 | 918.7 | -0.43 |
| Ag2 | 1 | 3370.2 | 1270.9 | -0.04 |
| Ag3 | 1 | 3445.9 | 1365.5 | -0.25 |
| Ag4 | 1 | 3343.0 | 1258.1 | -0.01 |
| Au1 | 1 | 5131.4 | 4897.5 | +0.47 |
| Au2 | 1 | 5056.9 | 5063.8 | +0.72 |
| Au3 | 1 | 6055.0 | 4246.0 | +0.16 |
| Au4 | 1 | 4909.8 | 4901.9 | +0.56 |
| Tl1 | 1 | 9923.2 | 392.0 | +0.07 |
| Tl2 | 1 | 9965.9 | 383.2 | -0.01 |

### KV3O8, a competing phase

Within 0.02 Å its space group is P21/m, and its cell of 24 atoms has these vectors in Å, which fix x, y and z: a₁ = (-4.9588, 0.0000, 0.0000); a₂ = (0.9235, 0.0000, -7.4729); a₃ = (0.0000, -8.2723, 0.0000). Each atom's number in VASP's tables for this cell (a supercell has its own), its site and its fractional coordinates are:

```
  1 O1    0.31271 0.49299 0.41334
  2 O1    0.68729 0.50701 0.91334
  3 O2    0.13126 0.43203 0.75000
  4 O3    0.88418 0.25577 0.40309
  5 O4    0.42610 0.16095 0.57193
  6 O1    0.68729 0.50701 0.58666
  7 O2    0.86874 0.56797 0.25000
  8 O4    0.57390 0.83905 0.42807
  9 O3    0.11582 0.74423 0.59691
 10 O5    0.41026 0.23149 0.25000
 11 O4    0.42610 0.16095 0.92807
 12 O3    0.11582 0.74423 0.90309
 13 O3    0.88418 0.25577 0.09691
 14 O5    0.58974 0.76851 0.75000
 15 O4    0.57390 0.83905 0.07193
 16 O1    0.31271 0.49299 0.08665
 17 K1    0.95409 0.06926 0.75000
 18 K1    0.04591 0.93074 0.25000
 19 V1    0.55807 0.30774 0.44765
 20 V1    0.55807 0.30774 0.05235
 21 V2    0.07025 0.41840 0.25000
 22 V1    0.44193 0.69226 0.55235
 23 V2    0.92975 0.58160 0.75000
 24 V1    0.44193 0.69226 0.94765
```

| Site | Atoms in the cell | Neighbours (within 1.2 times either atom's nearest, as they are or scaled by covalent radii, with no atom but hydrogen between; a cation among anions lists only those) |
| --- | --- | --- |
| O1 | 4 | 3 V at 1.85–1.98 Å |
| O2 | 2 | 1 V at 1.59 Å; 1 K at 2.76 Å |
| O3 | 4 | 2 V at 1.75–1.92 Å; 2 K at 2.95–3.23 Å |
| O4 | 4 | 1 V at 1.59 Å; 1 K at 2.78 Å; 1 K at 3.15 Å |
| O5 | 2 | 2 V at 1.85 Å; 1 K at 2.72 Å |
| K1 | 2 | 10 O at 2.72–3.23 Å |
| V1 | 4 | 5 O at 1.59–1.98 Å |
| V2 | 2 | 5 O at 1.59–1.92 Å |

The main mesh makes the crystal repeat after at least 29.8 Å, with 96 k-points. On it r²SCAN-L's least direct gap is 2.27 eV. VASP's susceptibility, in 10⁻⁶ cm³ per mole of cells, and its tensors, in ppm, are:

```
Approximate magnetic susceptibility, vGv (10^-6 cm^3/mole)
     1        -73.169389          0.000000         -6.124053
     2          0.000000        -79.733201          0.000000
     3         -6.506139          0.000000        -75.877960

CSA tensor (J. Mason, Solid State Nucl. Magn. Reson. 2, 285 (1993))
  for chemical shielding  (including the isotropic core contribution)
  BDIR labels direction of applied magnetic field (i.e. B0)
  For BDIR==1, B0 along x-axis, etc.
  Induced field listed along cartesian directions for each BDIR
 ------------------------------------------------------------------------------------------
                 EXCLUDING G=0 CONTRIBUTION              INCLUDING G=0 CONTRIBUTION
 ------------------------------------------------------------------------------------------
  ion  BDIR            X           Y           Z                X           Y           Z
          (   iso_shield        span        skew ) (   iso_shield        span        skew )
 ------------------------------------------------------------------------------------------
    1     1    -168.4498     23.5615    146.0673        -165.4700     23.5615    146.3296
          2     -10.8446   -142.6714    -46.5511         -10.8446   -139.3977    -46.5511
          3     171.0754    -51.8908   -357.8008         171.2903    -51.8908   -354.6075
          (    -222.9740    381.6519     -0.6414 ) (    -219.8251    381.9588     -0.6416 )
    2     1    -168.4498    -23.5615    146.0673        -165.4700    -23.5615    146.3296
          2      10.8446   -142.6714     46.5511          10.8446   -139.3977     46.5511
          3     171.0754     51.8908   -357.8008         171.2903     51.8908   -354.6075
          (    -222.9740    381.6519     -0.6414 ) (    -219.8251    381.9588     -0.6416 )
    3     1    -517.6660     -0.0000   -691.6501        -514.6863     -0.0000   -691.3878
          2       0.0000  -1160.9168      0.0000           0.0000  -1157.6432      0.0000
          3    -700.6522     -0.0000   -554.1642        -700.4374     -0.0000   -550.9710
          (    -744.2490   1392.7807      0.8975 ) (    -741.1001   1392.2981      0.8975 )
    4     1    -311.1259     -1.1639     27.3251        -308.1461     -1.1639     27.5873
          2      61.2252   -520.3550    298.4922          61.2252   -517.0813    298.4922
          3     -28.1902    332.2492   -729.4355         -27.9753    332.2492   -726.2423
          (    -520.3055    681.7086     -0.8492 ) (    -517.1566    681.7653     -0.8481 )
    5     1   -1088.4417   -248.5631    331.2017       -1085.4620   -248.5631    331.4640
          2    -253.0952   -543.8365   -502.9168        -253.0952   -540.5628   -502.9168
          3     345.9590   -510.7116   -514.7454         346.1739   -510.7116   -511.5521
          (    -715.6745   1368.0883      0.6743 ) (    -712.5256   1368.5594      0.6738 )
    6     1    -168.4498     23.5615    146.0673        -165.4700     23.5615    146.3296
          2     -10.8446   -142.6714    -46.5511         -10.8446   -139.3977    -46.5511
          3     171.0754    -51.8908   -357.8008         171.2903    -51.8908   -354.6075
          (    -222.9740    381.6519     -0.6414 ) (    -219.8251    381.9588     -0.6416 )
    7     1    -517.6660     -0.0000   -691.6501        -514.6863     -0.0000   -691.3878
          2       0.0000  -1160.9168      0.0000           0.0000  -1157.6432      0.0000
          3    -700.6522     -0.0000   -554.1642        -700.4374     -0.0000   -550.9710
          (    -744.2490   1392.7807      0.8975 ) (    -741.1001   1392.2981      0.8975 )
    8     1   -1088.4417   -248.5631    331.2017       -1085.4620   -248.5631    331.4640
          2    -253.0952   -543.8365   -502.9168        -253.0952   -540.5628   -502.9168
          3     345.9590   -510.7116   -514.7454         346.1739   -510.7116   -511.5521
          (    -715.6745   1368.0883      0.6743 ) (    -712.5256   1368.5594      0.6738 )
    9     1    -311.1259     -1.1639     27.3251        -308.1461     -1.1639     27.5873
          2      61.2252   -520.3550    298.4922          61.2252   -517.0813    298.4922
          3     -28.1902    332.2492   -729.4355         -27.9753    332.2492   -726.2423
          (    -520.3055    681.7086     -0.8492 ) (    -517.1566    681.7653     -0.8481 )
   10     1    -325.7269     -0.0000    -87.9065        -322.7472     -0.0000    -87.6443
          2      -0.0000   -204.2641      0.0000          -0.0000   -200.9905      0.0000
          3    -196.6501      0.0000   -412.5545        -196.4352      0.0000   -409.3612
          (    -314.1818    313.6310     -0.8972 ) (    -311.0330    313.5588     -0.8943 )
   11     1   -1088.4417    248.5631    331.2017       -1085.4620    248.5631    331.4640
          2     253.0952   -543.8365    502.9168         253.0952   -540.5628    502.9168
          3     345.9590    510.7116   -514.7454         346.1739    510.7116   -511.5521
          (    -715.6745   1368.0883      0.6743 ) (    -712.5256   1368.5594      0.6738 )
   12     1    -311.1259      1.1639     27.3251        -308.1461      1.1639     27.5873
          2     -61.2252   -520.3550   -298.4922         -61.2252   -517.0813   -298.4922
          3     -28.1902   -332.2492   -729.4355         -27.9753   -332.2492   -726.2423
          (    -520.3055    681.7086     -0.8492 ) (    -517.1566    681.7653     -0.8481 )
   13     1    -311.1259      1.1639     27.3251        -308.1461      1.1639     27.5873
          2     -61.2252   -520.3550   -298.4922         -61.2252   -517.0813   -298.4922
          3     -28.1902   -332.2492   -729.4355         -27.9753   -332.2492   -726.2423
          (    -520.3055    681.7086     -0.8492 ) (    -517.1566    681.7653     -0.8481 )
   14     1    -325.7269     -0.0000    -87.9065        -322.7472     -0.0000    -87.6443
          2      -0.0000   -204.2641      0.0000          -0.0000   -200.9905      0.0000
          3    -196.6501      0.0000   -412.5545        -196.4352      0.0000   -409.3612
          (    -314.1818    313.6310     -0.8972 ) (    -311.0330    313.5588     -0.8943 )
   15     1   -1088.4417    248.5631    331.2017       -1085.4620    248.5631    331.4640
          2     253.0952   -543.8365    502.9168         253.0952   -540.5628    502.9168
          3     345.9590    510.7116   -514.7454         346.1739    510.7116   -511.5521
          (    -715.6745   1368.0883      0.6743 ) (    -712.5256   1368.5594      0.6738 )
   16     1    -168.4498    -23.5615    146.0673        -165.4700    -23.5615    146.3296
          2      10.8446   -142.6714     46.5511          10.8446   -139.3977     46.5511
          3     171.0754     51.8908   -357.8008         171.2903     51.8908   -354.6075
          (    -222.9740    381.6519     -0.6414 ) (    -219.8251    381.9588     -0.6416 )
   17     1    1262.4003      0.0000     -6.2604        1265.3801      0.0000     -5.9981
          2       0.0000   1240.8691      0.0000           0.0000   1244.1427      0.0000
          3      -1.0219      0.0000   1271.4396          -0.8070      0.0000   1274.6328
          (    1258.2363     31.8547     -0.2712 ) (    1261.3852     31.6066     -0.2732 )
   18     1    1262.4003      0.0000     -6.2604        1265.3801      0.0000     -5.9981
          2       0.0000   1240.8691      0.0000           0.0000   1244.1427      0.0000
          3      -1.0219      0.0000   1271.4396          -0.8070      0.0000   1274.6328
          (    1258.2363     31.8547     -0.2712 ) (    1261.3852     31.6066     -0.2732 )
   19     1   -1374.3139   -214.7526    155.5476       -1371.3341   -214.7526    155.8099
          2    -226.8964  -1264.0200   -186.6124        -226.8964  -1260.7464   -186.6124
          3     151.7907   -195.5334  -1435.9418         152.0056   -195.5334  -1432.7485
          (   -1358.0919    599.7692      0.9410 ) (   -1354.9430    600.0749      0.9404 )
   20     1   -1374.3139    214.7526    155.5476       -1371.3341    214.7526    155.8099
          2     226.8964  -1264.0200    186.6124         226.8964  -1260.7464    186.6124
          3     151.7907    195.5334  -1435.9418         152.0056    195.5334  -1432.7485
          (   -1358.0919    599.7692      0.9410 ) (   -1354.9430    600.0749      0.9404 )
   21     1   -1302.2481      0.0000   -232.2507       -1299.2684      0.0000   -231.9884
          2       0.0000  -1501.3345      0.0000           0.0000  -1498.0608      0.0000
          3    -238.8149      0.0000  -1335.4233        -238.6001      0.0000  -1332.2301
          (   -1379.6686    472.2324      0.7729 ) (   -1376.5198    471.7414      0.7729 )
   22     1   -1374.3139   -214.7526    155.5476       -1371.3341   -214.7526    155.8099
          2    -226.8964  -1264.0200   -186.6124        -226.8964  -1260.7464   -186.6124
          3     151.7907   -195.5334  -1435.9418         152.0056   -195.5334  -1432.7485
          (   -1358.0919    599.7692      0.9410 ) (   -1354.9430    600.0749      0.9404 )
   23     1   -1302.2481      0.0000   -232.2507       -1299.2684      0.0000   -231.9884
          2       0.0000  -1501.3345      0.0000           0.0000  -1498.0608      0.0000
          3    -238.8149      0.0000  -1335.4233        -238.6001      0.0000  -1332.2301
          (   -1379.6686    472.2324      0.7729 ) (   -1376.5198    471.7414      0.7729 )
   24     1   -1374.3139    214.7526    155.5476       -1371.3341    214.7526    155.8099
          2     226.8964  -1264.0200    186.6124         226.8964  -1260.7464    186.6124
          3     151.7907    195.5334  -1435.9418         152.0056    195.5334  -1432.7485
          (   -1358.0919    599.7692      0.9410 ) (   -1354.9430    600.0749      0.9404 )
```

The susceptibility's mean is -76.3. For a cell of 306.5 Å³ that is -0.413×10⁻⁶ by volume, so the sample's own field adds −(8π/3) × (-0.413) = 3.46 ppm. Atom 1's tensor without that term has the diagonal -168.45, -142.67, -357.80, whose mean is -222.97. With the term, and averaged over like atoms, O1 has -219.51 ppm. Like atoms differ by at most 0.00 ppm before they are averaged.

| Site | σ₁₁ | σ₂₂ | σ₃₃ | Isotropic |
| --- | --- | --- | --- | --- |
| O1 | -451.4 | -137.8 | -69.3 | -219.5 |
| O2 | -1228.6 | -1157.3 | 163.6 | -740.8 |
| O3 | -954.1 | -324.1 | -272.3 | -516.8 |
| O4 | -1242.8 | -1019.6 | 125.8 | -712.2 |
| O5 | -514.2 | -217.3 | -200.6 | -310.7 |
| K1 | 1244.5 | 1264.6 | 1276.0 | 1261.7 |
| V1 | -1560.7 | -1542.7 | -960.5 | -1354.6 |
| V2 | -1551.3 | -1497.7 | -1079.6 | -1376.2 |

The coarser mesh makes the crystal repeat after at least 19.8 Å, with 36 k-points. On it r²SCAN-L's least direct gap is 2.29 eV. VASP's susceptibility, in 10⁻⁶ cm³ per mole of cells, and its tensors, in ppm, are:

```
Approximate magnetic susceptibility, vGv (10^-6 cm^3/mole)
     1        -39.290374          0.000000        -14.800013
     2          0.000000        -51.709800          0.000000
     3        -14.714916          0.000000        -47.763310

CSA tensor (J. Mason, Solid State Nucl. Magn. Reson. 2, 285 (1993))
  for chemical shielding  (including the isotropic core contribution)
  BDIR labels direction of applied magnetic field (i.e. B0)
  For BDIR==1, B0 along x-axis, etc.
  Induced field listed along cartesian directions for each BDIR
 ------------------------------------------------------------------------------------------
                 EXCLUDING G=0 CONTRIBUTION              INCLUDING G=0 CONTRIBUTION
 ------------------------------------------------------------------------------------------
  ion  BDIR            X           Y           Z                X           Y           Z
          (   iso_shield        span        skew ) (   iso_shield        span        skew )
 ------------------------------------------------------------------------------------------
    1     1    -168.5547     23.4427    146.6961        -166.2381     23.4427    147.2003
          2     -10.9440   -142.5803    -47.0649         -10.9440   -139.7915    -47.0649
          3     171.3383    -52.0817   -358.0502         171.7844    -52.0817   -355.3579
          (    -223.0617    382.6967     -0.6403 ) (    -220.4625    383.3269     -0.6404 )
    2     1    -168.5547    -23.4427    146.6961        -166.2381    -23.4427    147.2003
          2      10.9440   -142.5803     47.0649          10.9440   -139.7915     47.0649
          3     171.3383     52.0817   -358.0502         171.7844     52.0817   -355.3579
          (    -223.0617    382.6967     -0.6403 ) (    -220.4625    383.3269     -0.6404 )
    3     1    -517.6290      0.0000   -691.6520        -515.3124      0.0000   -691.1478
          2       0.0000  -1160.5379      0.0000           0.0000  -1157.7491      0.0000
          3    -700.6389      0.0000   -554.0386        -700.1929      0.0000   -551.3463
          (    -744.0685   1392.7669      0.8971 ) (    -741.4693   1391.8072      0.8973 )
    4     1    -311.1209     -1.2199     27.4419        -308.8044     -1.2199     27.9462
          2      61.0840   -520.3118    298.4780          61.0840   -517.5230    298.4780
          3     -28.1047    332.3478   -729.3708         -27.6587    332.3478   -726.6786
          (    -520.2678    681.7241     -0.8492 ) (    -517.6686    681.8467     -0.8472 )
    5     1   -1088.2749   -248.6281    331.3024       -1085.9584   -248.6281    331.8067
          2    -253.1579   -543.8205   -503.0811        -253.1579   -541.0317   -503.0811
          3     345.9121   -510.7592   -514.8038         346.3581   -510.7592   -512.1115
          (    -715.6331   1368.1084      0.6747 ) (    -713.0339   1368.9837      0.6737 )
    6     1    -168.5547     23.4427    146.6961        -166.2381     23.4427    147.2003
          2     -10.9440   -142.5803    -47.0649         -10.9440   -139.7915    -47.0649
          3     171.3383    -52.0817   -358.0502         171.7844    -52.0817   -355.3579
          (    -223.0617    382.6967     -0.6403 ) (    -220.4625    383.3269     -0.6404 )
    7     1    -517.6290      0.0000   -691.6520        -515.3124      0.0000   -691.1478
          2       0.0000  -1160.5379      0.0000           0.0000  -1157.7491      0.0000
          3    -700.6389      0.0000   -554.0386        -700.1929      0.0000   -551.3463
          (    -744.0685   1392.7669      0.8971 ) (    -741.4693   1391.8072      0.8973 )
    8     1   -1088.2749   -248.6281    331.3024       -1085.9584   -248.6281    331.8067
          2    -253.1579   -543.8205   -503.0811        -253.1579   -541.0317   -503.0811
          3     345.9121   -510.7592   -514.8038         346.3581   -510.7592   -512.1115
          (    -715.6331   1368.1084      0.6747 ) (    -713.0339   1368.9837      0.6737 )
    9     1    -311.1209     -1.2199     27.4419        -308.8044     -1.2199     27.9462
          2      61.0840   -520.3118    298.4780          61.0840   -517.5230    298.4780
          3     -28.1047    332.3478   -729.3708         -27.6587    332.3478   -726.6786
          (    -520.2678    681.7241     -0.8492 ) (    -517.6686    681.8467     -0.8472 )
   10     1    -325.9700     -0.0000    -87.9942        -323.6535     -0.0000    -87.4899
          2       0.0000   -204.4572     -0.0000           0.0000   -201.6684     -0.0000
          3    -196.6817     -0.0000   -412.5040        -196.2357     -0.0000   -409.8117
          (    -314.3104    313.5485     -0.8979 ) (    -311.7112    313.3236     -0.8927 )
   11     1   -1088.2749    248.6281    331.3024       -1085.9584    248.6281    331.8067
          2     253.1579   -543.8205    503.0811         253.1579   -541.0317    503.0811
          3     345.9121    510.7592   -514.8038         346.3581    510.7592   -512.1115
          (    -715.6331   1368.1084      0.6747 ) (    -713.0339   1368.9837      0.6737 )
   12     1    -311.1209      1.2199     27.4419        -308.8044      1.2199     27.9462
          2     -61.0840   -520.3118   -298.4780         -61.0840   -517.5230   -298.4780
          3     -28.1047   -332.3478   -729.3708         -27.6587   -332.3478   -726.6786
          (    -520.2678    681.7241     -0.8492 ) (    -517.6686    681.8467     -0.8472 )
   13     1    -311.1209      1.2199     27.4419        -308.8044      1.2199     27.9462
          2     -61.0840   -520.3118   -298.4780         -61.0840   -517.5230   -298.4780
          3     -28.1047   -332.3478   -729.3708         -27.6587   -332.3478   -726.6786
          (    -520.2678    681.7241     -0.8492 ) (    -517.6686    681.8467     -0.8472 )
   14     1    -325.9700     -0.0000    -87.9942        -323.6535     -0.0000    -87.4899
          2       0.0000   -204.4572     -0.0000           0.0000   -201.6684     -0.0000
          3    -196.6817     -0.0000   -412.5040        -196.2357     -0.0000   -409.8117
          (    -314.3104    313.5485     -0.8979 ) (    -311.7112    313.3236     -0.8927 )
   15     1   -1088.2749    248.6281    331.3024       -1085.9584    248.6281    331.8067
          2     253.1579   -543.8205    503.0811         253.1579   -541.0317    503.0811
          3     345.9121    510.7592   -514.8038         346.3581    510.7592   -512.1115
          (    -715.6331   1368.1084      0.6747 ) (    -713.0339   1368.9837      0.6737 )
   16     1    -168.5547    -23.4427    146.6961        -166.2381    -23.4427    147.2003
          2      10.9440   -142.5803     47.0649          10.9440   -139.7915     47.0649
          3     171.3383     52.0817   -358.0502         171.7844     52.0817   -355.3579
          (    -223.0617    382.6967     -0.6403 ) (    -220.4625    383.3269     -0.6404 )
   17     1    1262.4058      0.0000     -6.2635        1264.7223      0.0000     -5.7592
          2       0.0000   1240.9526      0.0000           0.0000   1243.7414      0.0000
          3      -1.0151     -0.0000   1271.5204          -0.5691     -0.0000   1274.2127
          (    1258.2929     31.8426     -0.2674 ) (    1260.8921     31.4295     -0.2741 )
   18     1    1262.4058      0.0000     -6.2635        1264.7223      0.0000     -5.7592
          2       0.0000   1240.9526      0.0000           0.0000   1243.7414      0.0000
          3      -1.0151     -0.0000   1271.5204          -0.5691     -0.0000   1274.2127
          (    1258.2929     31.8426     -0.2674 ) (    1260.8921     31.4295     -0.2741 )
   19     1   -1375.1079   -214.8265    155.5349       -1372.7914   -214.8265    156.0392
          2    -226.8724  -1264.3007   -186.9278        -226.8724  -1261.5120   -186.9278
          3     151.7505   -195.8299  -1436.1253         152.1965   -195.8299  -1433.4330
          (   -1358.5113    599.9623      0.9418 ) (   -1355.9121    600.5531      0.9406 )
   20     1   -1375.1079    214.8265    155.5349       -1372.7914    214.8265    156.0392
          2     226.8724  -1264.3007    186.9278         226.8724  -1261.5120    186.9278
          3     151.7505    195.8299  -1436.1253         152.1965    195.8299  -1433.4330
          (   -1358.5113    599.9623      0.9418 ) (   -1355.9121    600.5531      0.9406 )
   21     1   -1302.6602      0.0000   -232.0435       -1300.3436      0.0000   -231.5393
          2       0.0000  -1501.4635      0.0000           0.0000  -1498.6747      0.0000
          3    -238.4370      0.0000  -1336.1624        -237.9909      0.0000  -1333.4701
          (   -1380.0953    471.6718      0.7719 ) (   -1377.4961    470.6973      0.7723 )
   22     1   -1375.1079   -214.8265    155.5349       -1372.7914   -214.8265    156.0392
          2    -226.8724  -1264.3007   -186.9278        -226.8724  -1261.5120   -186.9278
          3     151.7505   -195.8299  -1436.1253         152.1965   -195.8299  -1433.4330
          (   -1358.5113    599.9623      0.9418 ) (   -1355.9121    600.5531      0.9406 )
   23     1   -1302.6602      0.0000   -232.0435       -1300.3436      0.0000   -231.5393
          2       0.0000  -1501.4635      0.0000           0.0000  -1498.6747      0.0000
          3    -238.4370      0.0000  -1336.1624        -237.9909      0.0000  -1333.4701
          (   -1380.0953    471.6718      0.7719 ) (   -1377.4961    470.6973      0.7723 )
   24     1   -1375.1079    214.8265    155.5349       -1372.7914    214.8265    156.0392
          2     226.8724  -1264.3007    186.9278         226.8724  -1261.5120    186.9278
          3     151.7505    195.8299  -1436.1253         152.1965    195.8299  -1433.4330
          (   -1358.5113    599.9623      0.9418 ) (   -1355.9121    600.5531      0.9406 )
```

The susceptibility's mean is -46.3. For a cell of 306.5 Å³ that is -0.251×10⁻⁶ by volume, so the sample's own field adds −(8π/3) × (-0.251) = 2.10 ppm. Atom 1's tensor without that term has the diagonal -168.55, -142.58, -358.05, whose mean is -223.06. With the term, and averaged over like atoms, O1 has -220.96 ppm. Like atoms differ by at most 0.00 ppm before they are averaged.

| Site | σ₁₁ | σ₂₂ | σ₃₃ | Isotropic |
| --- | --- | --- | --- | --- |
| O1 | -453.7 | -139.1 | -70.1 | -221.0 |
| O2 | -1229.6 | -1158.2 | 161.9 | -742.0 |
| O3 | -955.4 | -325.7 | -273.4 | -518.2 |
| O4 | -1244.5 | -1020.9 | 124.8 | -713.5 |
| O5 | -515.3 | -219.2 | -202.1 | -312.2 |
| K1 | 1243.3 | 1263.3 | 1274.5 | 1260.4 |
| V1 | -1562.7 | -1544.6 | -961.9 | -1356.4 |
| V2 | -1552.6 | -1499.1 | -1082.3 | -1378.0 |

| Site | Atoms | Isotropic shielding (ppm) | Span (ppm) | Skew |
| --- | --- | --- | --- | --- |
| O1 | 4 | -219.5 ± 1.4 | 382.1 ± 1.6 | -0.64 |
| O2 | 2 | -740.8 ± 1.2 | 1392.2 ± 0.8 | +0.90 |
| O3 | 4 | -516.8 ± 1.3 | 681.8 ± 0.1 | -0.85 |
| O4 | 4 | -712.2 ± 1.3 | 1368.6 ± 0.7 | +0.67 |
| O5 | 2 | -310.7 ± 1.5 | 313.6 ± 0.4 | -0.89 |
| K1 | 2 | 1261.7 ± 1.3 | 31.5 ± 0.3 | -0.28 |
| V1 | 4 | -1354.6 ± 1.8 | 600.2 ± 0.6 | +0.94 |
| V2 | 2 | -1376.2 ± 1.8 | 471.7 ± 1.3 | +0.77 |

### VAgO3, a competing phase

Within 0.02 Å its space group is Cm, and its cell of 20 atoms has these vectors in Å, which fix x, y and z: a₁ = (0.0000, 3.5578, 0.0000); a₂ = (1.9941, 0.0000, -7.6848); a₃ = (-8.9348, -1.7789, 0.0000). Each atom's number in VASP's tables for this cell (a supercell has its own), its site and its fractional coordinates are:

```
  1 O1    0.34742 0.71010 0.69484
  2 O2    0.26083 0.23388 0.52166
  3 O3    0.59064 0.59359 0.18127
  4 O4    0.87668 0.98953 0.75336
  5 O5    0.65007 0.28254 0.30013
  6 O6    0.12101 0.00793 0.24202
  7 O7    0.18860 0.49251 0.37721
  8 O8    0.73869 0.75844 0.47738
  9 O9    0.80829 0.49819 0.61658
 10 O10   0.03426 0.23388 0.06851
 11 O11   0.96216 0.76425 0.92432
 12 O12   0.40843 0.40472 0.81686
 13 V1    0.67874 0.56089 0.35749
 14 V2    0.12749 0.22324 0.25498
 15 V3    0.32033 0.43646 0.64066
 16 V4    0.86851 0.77381 0.73703
 17 Ag1   0.74585 0.04173 0.49170
 18 Ag2   0.99971 0.50130 0.99941
 19 Ag3   0.54718 0.86239 0.09435
 20 Ag4   0.45000 0.13329 0.90000
```

| Site | Atoms in the cell | Neighbours (within 1.2 times either atom's nearest, as they are or scaled by covalent radii, with no atom but hydrogen between; a cation among anions lists only those) |
| --- | --- | --- |
| O1 | 1 | 3 V at 1.86–2.10 Å |
| O2 | 1 | 1 V at 1.69 Å; 2 Ag at 2.31 Å |
| O3 | 1 | 1 V at 1.66 Å; 3 Ag at 2.40–2.45 Å |
| O4 | 1 | 1 V at 1.68 Å; 3 Ag at 2.33–2.47 Å |
| O5 | 1 | 3 V at 1.86–2.14 Å |
| O6 | 1 | 1 V at 1.68 Å; 2 Ag at 2.34 Å |
| O7 | 1 | 3 V at 1.88–2.14 Å |
| O8 | 1 | 1 V at 1.66 Å; 1 Ag at 2.22 Å |
| O9 | 1 | 3 V at 1.87–2.18 Å |
| O10 | 1 | 1 V at 1.69 Å; 3 Ag at 2.34–2.36 Å |
| O11 | 1 | 1 V at 1.69 Å; 3 Ag at 2.34–2.35 Å |
| O12 | 1 | 1 V at 1.66 Å; 3 Ag at 2.41–2.45 Å |
| V1 | 1 | 5 O at 1.66–2.14 Å |
| V2 | 1 | 5 O at 1.68–2.14 Å |
| V3 | 1 | 5 O at 1.66–2.10 Å |
| V4 | 1 | 5 O at 1.68–2.18 Å |
| Ag1 | 1 | 4 O at 2.22–2.47 Å |
| Ag2 | 1 | 6 O at 2.35–2.41 Å |
| Ag3 | 1 | 5 O at 2.34–2.45 Å |
| Ag4 | 1 | 5 O at 2.33–2.45 Å |

The main mesh makes the crystal repeat after at least 31.8 Å, with 144 k-points. On it r²SCAN-L's least direct gap is 1.59 eV. VASP's susceptibility, in 10⁻⁶ cm³ per mole of cells, and its tensors, in ppm, are:

```
Approximate magnetic susceptibility, vGv (10^-6 cm^3/mole)
     1        -75.746532         -0.000000         -0.534099
     2         -0.000000        -59.232242          0.000000
     3         -0.561247          0.000000        -75.824732

CSA tensor (J. Mason, Solid State Nucl. Magn. Reson. 2, 285 (1993))
  for chemical shielding  (including the isotropic core contribution)
  BDIR labels direction of applied magnetic field (i.e. B0)
  For BDIR==1, B0 along x-axis, etc.
  Induced field listed along cartesian directions for each BDIR
 ------------------------------------------------------------------------------------------
                 EXCLUDING G=0 CONTRIBUTION              INCLUDING G=0 CONTRIBUTION
 ------------------------------------------------------------------------------------------
  ion  BDIR            X           Y           Z                X           Y           Z
          (   iso_shield        span        skew ) (   iso_shield        span        skew )
 ------------------------------------------------------------------------------------------
    1     1    -205.2571     -0.0000     49.3206        -199.3392     -0.0000     49.2968
          2      -0.0000   -126.7144     -0.0000          -0.0000   -121.5674     -0.0000
          3      15.2180     -0.0000   -522.3479          15.2074     -0.0000   -516.3227
          (    -284.7732    398.8842     -0.6225 ) (    -279.0764    398.0035     -0.6255 )
    2     1    -712.7210     -0.0000    444.3437        -706.8030     -0.0000    444.3199
          2      -0.0000   -427.9566      0.0000          -0.0000   -422.8096      0.0000
          3     395.5051      0.0000    -58.4349         395.4944      0.0000    -52.4096
          (    -399.7041   1064.6296      0.0796 ) (    -394.0074   1064.6683      0.0812 )
    3     1     171.2376      0.0000   -178.1909         177.1556      0.0000   -178.2148
          2       0.0000   -636.3830      0.0000           0.0000   -631.2360      0.0000
          3     -60.5615      0.0000   -950.0749         -60.5722      0.0000   -944.0496
          (    -471.7401   1146.4487      0.4308 ) (    -466.0434   1146.3509      0.4323 )
    4     1    -895.5092     -0.0000   -282.7090        -889.5913     -0.0000   -282.7328
          2      -0.0000   -585.8058     -0.0000          -0.0000   -580.6588     -0.0000
          3    -190.8628     -0.0000    201.1798        -190.8735     -0.0000    207.2051
          (    -426.7117   1194.5698      0.3995 ) (    -421.0150   1194.6820      0.4009 )
    5     1    -188.1797     -0.0000     77.0789        -182.2618     -0.0000     77.0551
          2      -0.0000    -99.1164     -0.0000          -0.0000    -93.9694     -0.0000
          3       5.0134     -0.0000   -497.4434           5.0027     -0.0000   -491.4181
          (    -261.5798    403.6820     -0.5853 ) (    -255.8831    402.8010     -0.5882 )
    6     1    -870.7587     -0.0000   -345.9070        -864.8408     -0.0000   -345.9308
          2      -0.0000   -577.2111     -0.0000          -0.0000   -572.0642     -0.0000
          3    -220.5131     -0.0000    153.3070        -220.5238     -0.0000    159.3322
          (    -431.5543   1170.2745      0.3734 ) (    -425.8576   1170.3851      0.3748 )
    7     1    -171.2266     -0.0000   -125.8725        -165.3087     -0.0000   -125.8963
          2      -0.0000    -87.8748     -0.0000          -0.0000    -82.7278     -0.0000
          3     -77.6374      0.0000   -283.6574         -77.6481      0.0000   -277.6322
          (    -180.9196    255.8180     -0.8177 ) (    -175.2229    254.9826     -0.8235 )
    8     1    -835.9964     -0.0000    509.1796        -830.0785     -0.0000    509.1557
          2      -0.0000   -449.1807      0.0000          -0.0000   -444.0337      0.0000
          3     435.5165      0.0000   -177.1632         435.5059      0.0000   -171.1379
          (    -487.4468   1151.7430     -0.0997 ) (    -481.7500   1151.7761     -0.0982 )
    9     1    -225.4769     -0.0000    -68.1024        -219.5590     -0.0000    -68.1262
          2      -0.0000    -65.4801     -0.0000          -0.0000    -60.3331     -0.0000
          3     -42.1500      0.0000   -300.0508         -42.1607      0.0000   -294.0255
          (    -197.0026    263.8361     -0.0090 ) (    -191.3059    262.9957     -0.0120 )
   10     1     206.8911      0.0000    -25.0368         212.8090      0.0000    -25.0606
          2      -0.0000   -551.5687     -0.0000          -0.0000   -546.4217     -0.0000
          3    -139.5933      0.0000   -765.8991        -139.6040      0.0000   -759.8738
          (    -370.1922    986.6224      0.5515 ) (    -364.4955    986.5223      0.5532 )
   11     1     185.1047      0.0000     -9.4677         191.0226      0.0000     -9.4915
          2      -0.0000   -559.6988      0.0000          -0.0000   -554.5518      0.0000
          3    -141.8093      0.0000   -740.8340        -141.8200      0.0000   -734.8087
          (    -371.8094    938.2148      0.6008 ) (    -366.1126    938.1145      0.6026 )
   12     1     215.9969      0.0000   -180.5264         221.9149      0.0000   -180.5502
          2       0.0000   -661.9196      0.0000           0.0000   -656.7727      0.0000
          3     -58.9373      0.0000   -950.4477         -58.9480      0.0000   -944.4224
          (    -465.4568   1190.7712      0.4950 ) (    -459.7601   1190.6729      0.4964 )
   13     1   -1331.6728     -0.0000     82.4812       -1325.7548     -0.0000     82.4574
          2      -0.0000  -1609.3083     -0.0000          -0.0000  -1604.1614     -0.0000
          3     113.3350     -0.0000  -1585.9208         113.3243     -0.0000  -1579.8956
          (   -1508.9673    320.9144      0.9380 ) (   -1503.2706    320.8083      0.9435 )
   14     1   -1546.7777     -0.0000    -45.4953       -1540.8598     -0.0000    -45.5191
          2      -0.0000  -1793.7902     -0.0000          -0.0000  -1788.6432     -0.0000
          3    -107.0751     -0.0000  -1578.5921        -107.0858     -0.0000  -1572.5668
          (   -1639.7200    309.0313      0.0086 ) (   -1634.0233    309.8619      0.0060 )
   15     1   -1365.9069     -0.0000     35.3828       -1359.9890     -0.0000     35.3590
          2      -0.0000  -1650.0759     -0.0000          -0.0000  -1644.9289     -0.0000
          3      65.9252     -0.0000  -1674.4942          65.9145     -0.0000  -1668.4690
          (   -1563.4923    324.7914      0.7997 ) (   -1557.7956    324.6786      0.8051 )
   16     1   -1592.7055     -0.0000    -42.3836       -1586.7876     -0.0000    -42.4075
          2      -0.0000  -1797.2217     -0.0000          -0.0000  -1792.0748     -0.0000
          3     -70.4211     -0.0000  -1555.3541         -70.4318     -0.0000  -1549.3288
          (   -1648.4271    282.6058     -0.1591 ) (   -1642.7304    283.4637     -0.1611 )
   17     1    3190.8576     -0.0000    -21.4286        3196.7755     -0.0000    -21.4524
          2      -0.0000   3548.5082      0.0000          -0.0000   3553.6552      0.0000
          3    -725.2481     -0.0000   3291.7750        -725.2588     -0.0000   3297.8002
          (    3343.7136    753.4656     -0.8154 ) (    3349.4103    753.5142     -0.8132 )
   18     1    2397.9695     -0.0000     66.3027        2403.8874     -0.0000     66.2789
          2      -0.0000   3269.8318      0.0000          -0.0000   3274.9788      0.0000
          3     -53.8492      0.0000   3880.2925         -53.8599      0.0000   3886.3178
          (    3182.6979   1482.3753     -0.1763 ) (    3188.3947   1482.4824     -0.1752 )
   19     1    3030.4490     -0.0000     79.1788        3036.3669     -0.0000     79.1550
          2      -0.0000   3673.0422      0.0000          -0.0000   3678.1891      0.0000
          3     273.2462      0.0000   3101.0900         273.2355      0.0000   3107.1153
          (    3268.1937    786.9901      0.0866 ) (    3273.8904    786.1592      0.0856 )
   20     1    3023.5583     -0.0000     52.4289        3029.4763     -0.0000     52.4051
          2      -0.0000   3648.8978      0.0000          -0.0000   3654.0448      0.0000
          3     244.5103      0.0000   3144.3140         244.4996      0.0000   3150.3393
          (    3272.2567    725.2386      0.1160 ) (    3277.9535    724.4182      0.1150 )
```

The susceptibility's mean is -70.3. For a cell of 244.3 Å³ that is -0.478×10⁻⁶ by volume, so the sample's own field adds −(8π/3) × (-0.478) = 4.00 ppm. Atom 1's tensor without that term has the diagonal -205.26, -126.71, -522.35, whose mean is -284.77. With the term, and averaged over like atoms, O1 has -280.77 ppm. Like atoms differ by at most 0.00 ppm before they are averaged.

| Site | σ₁₁ | σ₂₂ | σ₃₃ | Isotropic |
| --- | --- | --- | --- | --- |
| O1 | -521.3 | -197.7 | -123.3 | -280.8 |
| O2 | -913.6 | -424.6 | 151.1 | -395.7 |
| O3 | -958.3 | -633.0 | 188.1 | -467.7 |
| O4 | -940.1 | -582.4 | 254.4 | -422.7 |
| O5 | -498.5 | -178.5 | -95.7 | -257.6 |
| O6 | -939.5 | -573.8 | 230.7 | -427.6 |
| O7 | -339.3 | -106.9 | -84.5 | -176.9 |
| O8 | -1078.2 | -445.8 | 73.6 | -483.4 |
| O9 | -325.0 | -191.9 | -62.1 | -193.0 |
| O10 | -768.5 | -548.2 | 218.1 | -366.2 |
| O11 | -742.6 | -556.3 | 195.6 | -367.8 |
| O12 | -958.3 | -658.5 | 232.5 | -461.5 |
| V1 | -1615.0 | -1605.9 | -1294.0 | -1505.0 |
| V2 | -1790.4 | -1636.3 | -1480.5 | -1635.7 |
| V3 | -1678.3 | -1646.7 | -1353.5 | -1559.5 |
| V4 | -1793.8 | -1629.1 | -1510.3 | -1644.4 |
| Ag1 | 2868.9 | 3551.9 | 3622.3 | 3347.7 |
| Ag2 | 2402.3 | 3273.2 | 3884.6 | 3186.7 |
| Ag3 | 2890.3 | 3249.8 | 3676.4 | 3272.2 |
| Ag4 | 2927.9 | 3248.6 | 3652.3 | 3276.3 |

The coarser mesh makes the crystal repeat after at least 23.8 Å, with 84 k-points. On it r²SCAN-L's least direct gap is 1.62 eV. VASP's susceptibility, in 10⁻⁶ cm³ per mole of cells, and its tensors, in ppm, are:

```
Approximate magnetic susceptibility, vGv (10^-6 cm^3/mole)
     1        -74.378528          0.000000         -1.355578
     2          0.000000        -57.966926          0.000000
     3         -1.545908          0.000000        -75.219996

CSA tensor (J. Mason, Solid State Nucl. Magn. Reson. 2, 285 (1993))
  for chemical shielding  (including the isotropic core contribution)
  BDIR labels direction of applied magnetic field (i.e. B0)
  For BDIR==1, B0 along x-axis, etc.
  Induced field listed along cartesian directions for each BDIR
 ------------------------------------------------------------------------------------------
                 EXCLUDING G=0 CONTRIBUTION              INCLUDING G=0 CONTRIBUTION
 ------------------------------------------------------------------------------------------
  ion  BDIR            X           Y           Z                X           Y           Z
          (   iso_shield        span        skew ) (   iso_shield        span        skew )
 ------------------------------------------------------------------------------------------
    1     1    -205.5547      0.0000     50.3152        -199.6917      0.0000     50.2966
          2       0.0000   -126.5936      0.0000           0.0000   -121.5061      0.0000
          3      15.8815      0.0000   -523.2887          15.8982      0.0000   -517.2974
          (    -285.1457    400.1063     -0.6224 ) (    -279.4984    399.2037     -0.6254 )
    2     1    -712.9000      0.0000    444.8140        -707.0370      0.0000    444.7954
          2       0.0000   -427.5223      0.0000           0.0000   -422.4348      0.0000
          3     395.7572      0.0000    -58.6495         395.7740      0.0000    -52.6582
          (    -399.6906   1065.1778      0.0784 ) (    -394.0433   1065.2551      0.0800 )
    3     1     171.2679      0.0000   -178.0167         177.1309      0.0000   -178.0352
          2       0.0000   -636.3114      0.0000           0.0000   -631.2238      0.0000
          3     -60.7457      0.0000   -949.9509         -60.7290      0.0000   -943.9596
          (    -471.6648   1146.3591      0.4309 ) (    -466.0175   1146.2340      0.4324 )
    4     1    -895.6467      0.0000   -282.8241        -889.7837      0.0000   -282.8427
          2       0.0000   -585.7174      0.0000           0.0000   -580.6299      0.0000
          3    -190.9465      0.0000    201.1646        -190.9298      0.0000    207.1559
          (    -426.7332   1194.7609      0.3992 ) (    -421.0859   1194.8795      0.4006 )
    5     1    -188.7509      0.0000     78.1322        -182.8879      0.0000     78.1136
          2       0.0000    -98.9400      0.0000           0.0000    -93.8525      0.0000
          3       5.7123      0.0000   -498.4958           5.7290      0.0000   -492.5046
          (    -262.0623    405.1295     -0.5841 ) (    -256.4150    404.2277     -0.5871 )
    6     1    -870.8544      0.0000   -346.0658        -864.9915      0.0000   -346.0844
          2       0.0000   -577.0312      0.0000           0.0000   -571.9436      0.0000
          3    -220.6144      0.0000    153.3787        -220.5977      0.0000    159.3700
          (    -431.5023   1170.5469      0.3730 ) (    -425.8550   1170.6600      0.3744 )
    7     1    -171.6565      0.0000   -126.3503        -165.7935      0.0000   -126.3688
          2       0.0000    -87.5130      0.0000           0.0000    -82.4254      0.0000
          3     -77.6656      0.0000   -283.6457         -77.6489      0.0000   -277.6544
          (    -180.9384    256.5039     -0.8146 ) (    -175.2911    255.6343     -0.8203 )
    8     1    -835.9390      0.0000    509.4241        -830.0761      0.0000    509.4055
          2       0.0000   -448.6424      0.0000           0.0000   -443.5549      0.0000
          3     435.7310      0.0000   -177.2696         435.7477      0.0000   -171.2783
          (    -487.2837   1152.0258     -0.1006 ) (    -481.6364   1152.0977     -0.0992 )
    9     1    -225.7958      0.0000    -68.4737        -219.9328      0.0000    -68.4923
          2       0.0000    -65.0594      0.0000           0.0000    -59.9719      0.0000
          3     -42.2115      0.0000   -299.7734         -42.1948      0.0000   -293.7822
          (    -196.8762    264.2908     -0.0075 ) (    -191.2289    263.4163     -0.0103 )
   10     1     206.9117      0.0000    -24.6408         212.7746      0.0000    -24.6594
          2       0.0000   -551.1376      0.0000           0.0000   -546.0501      0.0000
          3    -139.8458      0.0000   -766.3844        -139.8291      0.0000   -760.3932
          (    -370.2035    987.0973      0.5499 ) (    -364.5562    986.9711      0.5517 )
   11     1     185.1937      0.0000     -8.9866         191.0566      0.0000     -9.0052
          2       0.0000   -559.4271      0.0000           0.0000   -554.3396      0.0000
          3    -142.1718      0.0000   -741.2674        -142.1551      0.0000   -735.2761
          (    -371.8336    938.7113      0.5995 ) (    -366.1864    938.5850      0.6014 )
   12     1     216.0448      0.0000   -180.3097         221.9078      0.0000   -180.3282
          2       0.0000   -661.8350      0.0000           0.0000   -656.7474      0.0000
          3     -59.0304      0.0000   -950.1206         -59.0137      0.0000   -944.1293
          (    -465.3036   1190.4727      0.4953 ) (    -459.6563   1190.3474      0.4967 )
   13     1   -1332.9498      0.0000     81.4242       -1327.0869      0.0000     81.4057
          2       0.0000  -1609.2970      0.0000           0.0000  -1604.2095      0.0000
          3     113.0890      0.0000  -1586.0016         113.1057      0.0000  -1580.0103
          (   -1509.4161    319.1717      0.9388 ) (   -1503.7689    319.0689      0.9444 )
   14     1   -1548.4047      0.0000    -43.5478       -1542.5418      0.0000    -43.5664
          2       0.0000  -1794.2104      0.0000           0.0000  -1789.1228      0.0000
          3    -105.4151      0.0000  -1579.8710        -105.3983      0.0000  -1573.8797
          (   -1640.8287    306.1975     -0.0055 ) (   -1635.1814    307.0247     -0.0084 )
   15     1   -1367.4665      0.0000     34.4870       -1361.6035      0.0000     34.4684
          2       0.0000  -1650.1755      0.0000           0.0000  -1645.0879      0.0000
          3      65.8230      0.0000  -1674.5728          65.8397      0.0000  -1668.5815
          (   -1564.0716    323.0733      0.7995 ) (   -1558.4243    322.9508      0.8050 )
   16     1   -1594.5783      0.0000    -40.6911       -1588.7153      0.0000    -40.7096
          2       0.0000  -1797.2502      0.0000           0.0000  -1792.1626      0.0000
          3     -68.8991      0.0000  -1556.6201         -68.8824      0.0000  -1550.6288
          (   -1649.4829    279.6399     -0.1705 ) (   -1643.8356    280.5013     -0.1728 )
   17     1    3192.2059      0.0000    -21.1769        3198.0689      0.0000    -21.1954
          2       0.0000   3548.8772      0.0000           0.0000   3553.9647      0.0000
          3    -725.8692      0.0000   3292.1869        -725.8524      0.0000   3298.1782
          (    3344.4233    753.7068     -0.8138 ) (    3350.0706    753.7257     -0.8115 )
   18     1    2398.6914      0.0000     66.6693        2404.5543      0.0000     66.6508
          2       0.0000   3270.1836      0.0000           0.0000   3275.2712      0.0000
          3     -50.3851      0.0000   3879.5040         -50.3684      0.0000   3885.4953
          (    3182.7930   1480.9022     -0.1770 ) (    3188.4403   1481.0304     -0.1759 )
   19     1    3030.0081      0.0000     79.0440        3035.8710      0.0000     79.0255
          2       0.0000   3672.7295      0.0000           0.0000   3677.8171      0.0000
          3     273.6015      0.0000   3101.6349         273.6182      0.0000   3107.6262
          (    3268.1242    786.8311      0.0853 ) (    3273.7714    786.0035      0.0843 )
   20     1    3022.9858      0.0000     52.2817        3028.8487      0.0000     52.2632
          2       0.0000   3648.6943      0.0000           0.0000   3653.7819      0.0000
          3     244.6913      0.0000   3145.3616         244.7080      0.0000   3151.3529
          (    3272.3472    725.1202      0.1141 ) (    3277.9945    724.3042      0.1130 )
```

The susceptibility's mean is -69.2. For a cell of 244.3 Å³ that is -0.470×10⁻⁶ by volume, so the sample's own field adds −(8π/3) × (-0.470) = 3.94 ppm. Atom 1's tensor without that term has the diagonal -205.55, -126.59, -523.29, whose mean is -285.15. With the term, and averaged over like atoms, O1 has -281.21 ppm. Like atoms differ by at most 0.00 ppm before they are averaged.

| Site | σ₁₁ | σ₂₂ | σ₃₃ | Isotropic |
| --- | --- | --- | --- | --- |
| O1 | -522.4 | -197.9 | -123.3 | -281.2 |
| O2 | -914.2 | -424.2 | 151.2 | -395.8 |
| O3 | -958.2 | -633.0 | 188.1 | -467.7 |
| O4 | -940.4 | -582.4 | 254.4 | -422.8 |
| O5 | -499.8 | -178.9 | -95.6 | -258.1 |
| O6 | -939.7 | -573.7 | 230.8 | -427.6 |
| O7 | -339.7 | -107.1 | -84.2 | -177.0 |
| O8 | -1078.4 | -445.3 | 73.7 | -483.3 |
| O9 | -325.0 | -192.0 | -61.8 | -192.9 |
| O10 | -769.0 | -547.8 | 218.0 | -366.3 |
| O11 | -743.1 | -556.1 | 195.5 | -367.9 |
| O12 | -958.0 | -658.5 | 232.4 | -461.4 |
| V1 | -1614.8 | -1606.0 | -1295.6 | -1505.5 |
| V2 | -1790.9 | -1635.9 | -1483.8 | -1636.9 |
| V3 | -1678.3 | -1646.9 | -1355.2 | -1560.1 |
| V4 | -1793.9 | -1629.3 | -1513.4 | -1645.5 |
| Ag1 | 2869.7 | 3552.2 | 3623.2 | 3348.4 |
| Ag2 | 2402.9 | 3273.5 | 3883.8 | 3186.7 |
| Ag3 | 2890.1 | 3250.1 | 3676.0 | 3272.1 |
| Ag4 | 2927.7 | 3249.1 | 3652.0 | 3276.3 |

| Site | Atoms | Isotropic shielding (ppm) | Span (ppm) | Skew |
| --- | --- | --- | --- | --- |
| O1 | 1 | -280.8 ± 0.4 | 397.9 ± 1.2 | -0.63 |
| O2 | 1 | -395.7 ± <0.1 | 1064.7 ± 0.7 | +0.08 |
| O3 | 1 | -467.7 ± <0.1 | 1146.4 ± 0.2 | +0.43 |
| O4 | 1 | -422.7 ± 0.1 | 1194.5 ± 0.2 | +0.40 |
| O5 | 1 | -257.6 ± 0.5 | 402.7 ± 1.4 | -0.59 |
| O6 | 1 | -427.6 ± <0.1 | 1170.2 ± 0.3 | +0.38 |
| O7 | 1 | -176.9 ± 0.1 | 254.8 ± 0.6 | -0.82 |
| O8 | 1 | -483.4 ± 0.1 | 1151.8 ± 0.4 | -0.10 |
| O9 | 1 | -193.0 ± 0.1 | 262.9 ± 0.4 | -0.01 |
| O10 | 1 | -366.2 ± 0.1 | 986.6 ± 0.4 | +0.55 |
| O11 | 1 | -367.8 ± 0.1 | 938.2 ± 0.4 | +0.60 |
| O12 | 1 | -461.5 ± 0.1 | 1190.8 ± 0.4 | +0.50 |
| V1 | 1 | -1505.0 ± 0.5 | 320.9 ± 1.7 | +0.94 |
| V2 | 1 | -1635.7 ± 1.2 | 309.9 ± 2.9 | +0.01 |
| V3 | 1 | -1559.5 ± 0.6 | 324.8 ± 1.7 | +0.81 |
| V4 | 1 | -1644.4 ± 1.1 | 283.5 ± 3.0 | -0.16 |
| Ag1 | 1 | 3347.7 ± 0.6 | 753.4 ± 0.1 | -0.81 |
| Ag2 | 1 | 3186.7 ± <0.1 | 1482.4 ± 1.4 | -0.18 |
| Ag3 | 1 | 3272.2 ± 0.1 | 786.1 ± 0.1 | +0.09 |
| Ag4 | 1 | 3276.3 ± <0.1 | 724.3 ± 0.1 | +0.11 |

### V3AgO8, a competing phase

It has no shieldings, since its least direct gap is under 1 eV, where the response converges too slowly with the k-mesh to be trusted.

### Tl2O3, a competing phase

It has no shieldings, since it has next to no gap in r²SCAN.

### Au, a competing phase

It has no shieldings, since it has next to no gap in r²SCAN.

### Shifts

O's mean shielding in KV3O8 is -493.6 ppm, so O1 has a shift of -493.6 − (-289.2) = -204.4 ppm. The others follow in the same way.

| Element | Reference | Its mean shielding (ppm) |
| --- | --- | --- |
| O | KV3O8 | -493.6 |
| K | KV3O8 | 1261.7 |
| V | KV3O8 | -1361.8 |
| Ag | VAgO3 | 3270.7 |

| Phase | Site | Reference | Shift (ppm) |
| --- | --- | --- | --- |
| F1-3 | O1 | KV3O8 | -204.4 |
| F1-3 | O2 | KV3O8 | +30.6 |
| F1-3 | O3 | KV3O8 | +89.3 |
| F1-3 | O4 | KV3O8 | -220.5 |
| F1-3 | O5 | KV3O8 | -142.7 |
| F1-3 | O6 | KV3O8 | +191.3 |
| F1-3 | O7 | KV3O8 | -274.2 |
| F1-3 | O8 | KV3O8 | +112.3 |
| F1-3 | O9 | KV3O8 | -284.1 |
| F1-3 | O10 | KV3O8 | -339.4 |
| F1-3 | O11 | KV3O8 | +160.4 |
| F1-3 | O12 | KV3O8 | +71.3 |
| F1-3 | O13 | KV3O8 | -199.9 |
| F1-3 | O14 | KV3O8 | +28.7 |
| F1-3 | O15 | KV3O8 | +129.9 |
| F1-3 | O16 | KV3O8 | -373.0 |
| F1-3 | O17 | KV3O8 | -169.6 |
| F1-3 | O18 | KV3O8 | +166.3 |
| F1-3 | O19 | KV3O8 | -279.9 |
| F1-3 | O20 | KV3O8 | -211.7 |
| F1-3 | O21 | KV3O8 | -284.3 |
| F1-3 | O22 | KV3O8 | -350.7 |
| F1-3 | O23 | KV3O8 | +177.7 |
| F1-3 | O24 | KV3O8 | +25.4 |
| F1-3 | O25 | KV3O8 | -230.4 |
| F1-3 | O26 | KV3O8 | -75.4 |
| F1-3 | O27 | KV3O8 | +51.5 |
| F1-3 | O28 | KV3O8 | -268.8 |
| F1-3 | O29 | KV3O8 | -124.8 |
| F1-3 | O30 | KV3O8 | -96.3 |
| F1-3 | O31 | KV3O8 | -328.8 |
| F1-3 | O32 | KV3O8 | +97.1 |
| F1-3 | O33 | KV3O8 | -278.3 |
| F1-3 | O34 | KV3O8 | -281.9 |
| F1-3 | O35 | KV3O8 | +133.1 |
| F1-3 | O36 | KV3O8 | +49.8 |
| F1-1 | O1 | KV3O8 | -171.2 |
| F1-1 | O2 | KV3O8 | +57.7 |
| F1-1 | O3 | KV3O8 | +91.3 |
| F1-1 | O4 | KV3O8 | -201.9 |
| F1-1 | O5 | KV3O8 | -157.2 |
| F1-1 | O6 | KV3O8 | +165.5 |
| F1-1 | O7 | KV3O8 | -318.8 |
| F1-1 | O8 | KV3O8 | +83.3 |
| F1-1 | O9 | KV3O8 | -261.8 |
| F1-1 | O10 | KV3O8 | -315.9 |
| F1-1 | O11 | KV3O8 | +170.9 |
| F1-1 | O12 | KV3O8 | +55.0 |
| F1-1 | O13 | KV3O8 | -207.3 |
| F1-1 | O14 | KV3O8 | +33.9 |
| F1-1 | O15 | KV3O8 | +104.6 |
| F1-1 | O16 | KV3O8 | -507.3 |
| F1-1 | O17 | KV3O8 | -171.6 |
| F1-1 | O18 | KV3O8 | +142.5 |
| F1-1 | O19 | KV3O8 | -288.5 |
| F1-1 | O20 | KV3O8 | -50.7 |
| F1-1 | O21 | KV3O8 | -314.9 |
| F1-1 | O22 | KV3O8 | -337.2 |
| F1-1 | O23 | KV3O8 | +213.2 |
| F1-1 | O24 | KV3O8 | +41.1 |
| F1-1 | O25 | KV3O8 | -233.9 |
| F1-1 | O26 | KV3O8 | -211.6 |
| F1-1 | O27 | KV3O8 | +62.1 |
| F1-1 | O28 | KV3O8 | -216.8 |
| F1-1 | O29 | KV3O8 | -128.5 |
| F1-1 | O30 | KV3O8 | +31.1 |
| F1-1 | O31 | KV3O8 | -308.4 |
| F1-1 | O32 | KV3O8 | +77.3 |
| F1-1 | O33 | KV3O8 | -265.6 |
| F1-1 | O34 | KV3O8 | -308.4 |
| F1-1 | O35 | KV3O8 | +93.9 |
| F1-1 | O36 | KV3O8 | +67.6 |
| KV3O8 | O1 | KV3O8 | -274.1 ± 0.1 |
| KV3O8 | O2 | KV3O8 | +247.2 ± 0.2 |
| KV3O8 | O3 | KV3O8 | +23.3 ± <0.1 |
| KV3O8 | O4 | KV3O8 | +218.6 ± <0.1 |
| KV3O8 | O5 | KV3O8 | -182.9 ± 0.1 |
| VAgO3 | O1 | KV3O8 | -212.8 ± 0.9 |
| VAgO3 | O2 | KV3O8 | -97.9 ± 1.3 |
| VAgO3 | O3 | KV3O8 | -25.8 ± 1.4 |
| VAgO3 | O4 | KV3O8 | -70.9 ± 1.3 |
| VAgO3 | O5 | KV3O8 | -236.0 ± 0.8 |
| VAgO3 | O6 | KV3O8 | -66.0 ± 1.3 |
| VAgO3 | O7 | KV3O8 | -316.7 ± 1.3 |
| VAgO3 | O8 | KV3O8 | -10.1 ± 1.5 |
| VAgO3 | O9 | KV3O8 | -300.6 ± 1.4 |
| VAgO3 | O10 | KV3O8 | -127.4 ± 1.3 |
| VAgO3 | O11 | KV3O8 | -125.8 ± 1.3 |
| VAgO3 | O12 | KV3O8 | -32.1 ± 1.4 |
| F1-3 | K1 | KV3O8 | +39.0 |
| F1-3 | K2 | KV3O8 | +42.7 |
| F1-1 | K1 | KV3O8 | +41.3 |
| F1-1 | K2 | KV3O8 | +40.8 |
| F1-3 | V1 | KV3O8 | +36.0 |
| F1-3 | V2 | KV3O8 | +164.5 |
| F1-3 | V3 | KV3O8 | +80.4 |
| F1-3 | V4 | KV3O8 | +144.5 |
| F1-3 | V5 | KV3O8 | +168.9 |
| F1-3 | V6 | KV3O8 | +209.5 |
| F1-3 | V7 | KV3O8 | +93.0 |
| F1-3 | V8 | KV3O8 | +153.9 |
| F1-3 | V9 | KV3O8 | +47.0 |
| F1-3 | V10 | KV3O8 | +338.4 |
| F1-3 | V11 | KV3O8 | +138.4 |
| F1-3 | V12 | KV3O8 | +144.3 |
| F1-1 | V1 | KV3O8 | +41.1 |
| F1-1 | V2 | KV3O8 | +186.5 |
| F1-1 | V3 | KV3O8 | +78.4 |
| F1-1 | V4 | KV3O8 | +139.1 |
| F1-1 | V5 | KV3O8 | +105.9 |
| F1-1 | V6 | KV3O8 | +218.5 |
| F1-1 | V7 | KV3O8 | +79.0 |
| F1-1 | V8 | KV3O8 | +172.1 |
| F1-1 | V9 | KV3O8 | +50.3 |
| F1-1 | V10 | KV3O8 | +291.0 |
| F1-1 | V11 | KV3O8 | +211.9 |
| F1-1 | V12 | KV3O8 | +128.5 |
| KV3O8 | V1 | KV3O8 | -7.2 ± <0.1 |
| KV3O8 | V2 | KV3O8 | +14.4 ± <0.1 |
| VAgO3 | V1 | KV3O8 | +143.1 ± 1.3 |
| VAgO3 | V2 | KV3O8 | +273.9 ± 0.6 |
| VAgO3 | V3 | KV3O8 | +197.7 ± 1.1 |
| VAgO3 | V4 | KV3O8 | +282.6 ± 0.7 |
| F1-3 | Ag1 | VAgO3 | -101.4 |
| F1-3 | Ag2 | VAgO3 | -131.3 |
| F1-3 | Ag3 | VAgO3 | -112.2 |
| F1-3 | Ag4 | VAgO3 | +60.3 |
| F1-1 | Ag1 | VAgO3 | -72.7 |
| F1-1 | Ag2 | VAgO3 | -99.4 |
| F1-1 | Ag3 | VAgO3 | -175.2 |
| F1-1 | Ag4 | VAgO3 | -72.3 |
| VAgO3 | Ag1 | VAgO3 | -77.0 ± 0.5 |
| VAgO3 | Ag2 | VAgO3 | +84.0 ± 0.1 |
| VAgO3 | Ag3 | VAgO3 | -1.5 ± 0.3 |
| VAgO3 | Ag4 | VAgO3 | -5.5 ± 0.1 |

### Pictures

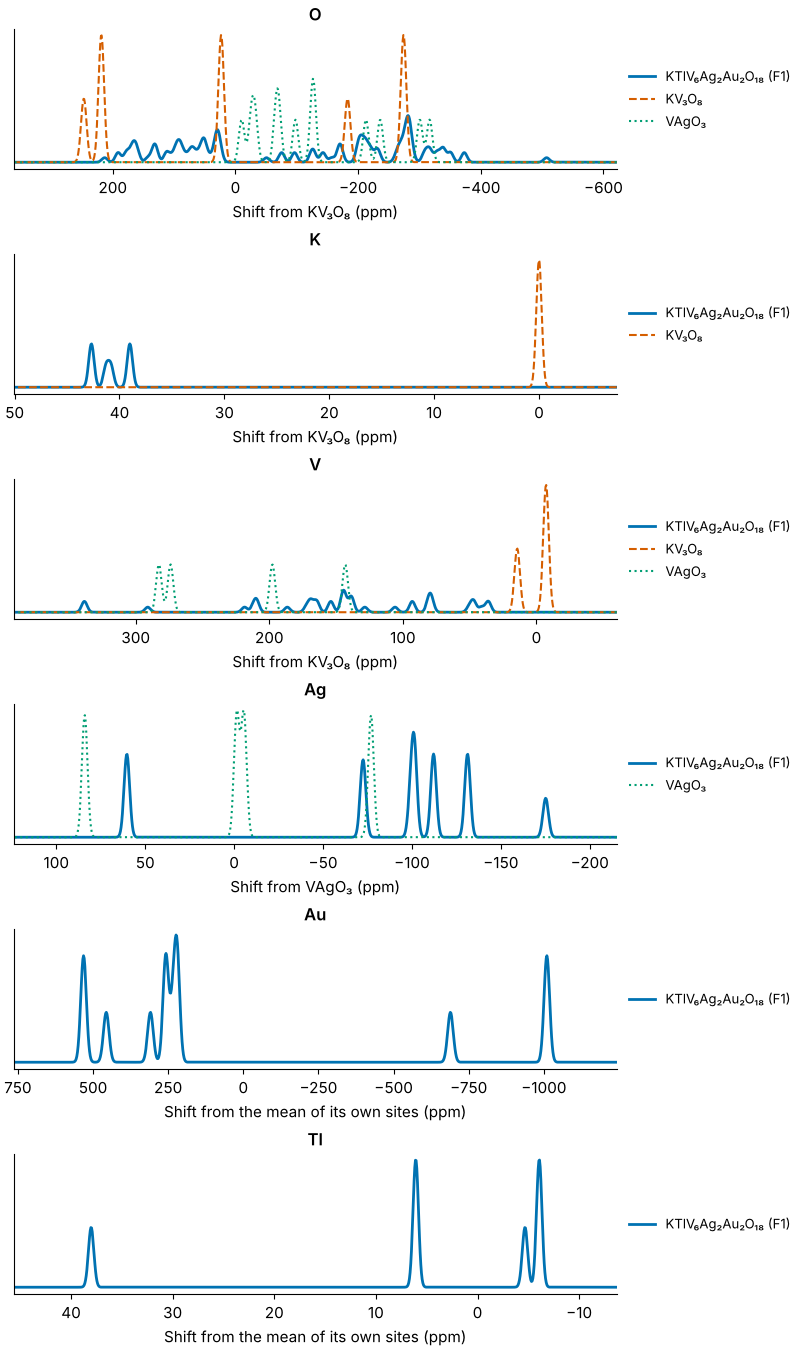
The isotropic NMR lines of KTlV6Ag2Au2O18 (F1) and of its competing phases, as fast spinning would leave them, in r²SCAN-L. Areas follow the numbers of atoms. The widths are only for drawing, and quadrupolar shifts and broadening are left out.

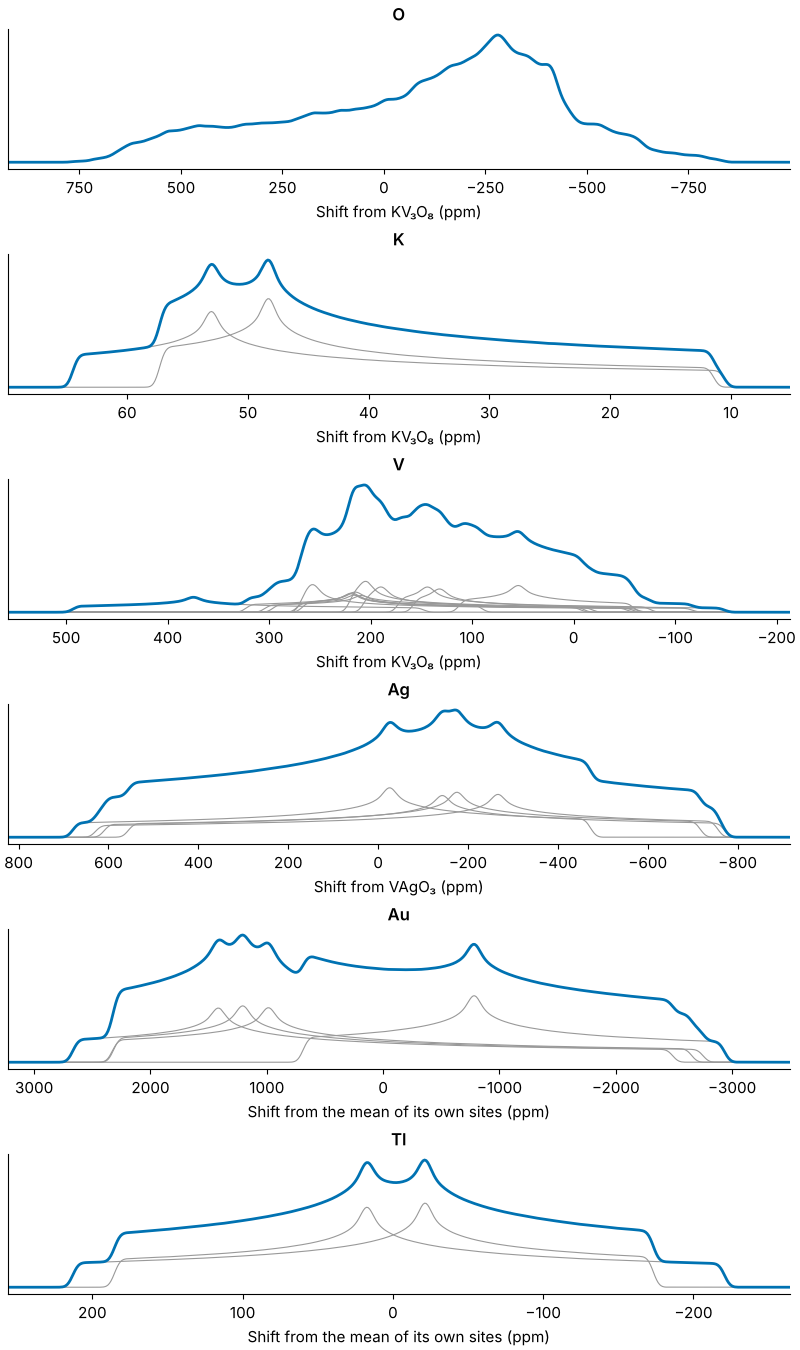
The lines of a powder of KTlV6Ag2Au2O18 (F1-3) at rest, from the shieldings' anisotropy alone. Thick lines are the sums, and thin ones single sites. Quadrupolar and dipolar broadening are left out.

### Wall times

Each is the whole time from the start to the converged result. Like runs can differ several times over from one machine to another.

```
VASP, r²SCAN-L, NMR shieldings, KTlV6Ag2Au2O18 (F1-3), 60 atoms, 600 eV, 1 k-points: 207.9 min on 16 virtual CPU cores (AMD EPYC)
VASP, r²SCAN-L, NMR shieldings, KTlV6Ag2Au2O18 (F1-1), 60 atoms, 600 eV, 1 k-points: 208.2 min on 16 virtual CPU cores (AMD EPYC)
VASP, r²SCAN-L, NMR shieldings, KV3O8, 24 atoms, 600 eV, 96 k-points: 157.7 min on 16 virtual CPU cores (AMD EPYC)
VASP, r²SCAN-L, NMR shieldings, KV3O8, 24 atoms, 600 eV, 36 k-points: 56.2 min on 16 virtual CPU cores (AMD EPYC)
VASP, r²SCAN-L, NMR shieldings, VAgO3, 20 atoms, 600 eV, 144 k-points: 306.8 min on 16 virtual CPU cores (Intel(R) Xeon(R) Processor)
VASP, r²SCAN-L, NMR shieldings, VAgO3, 20 atoms, 600 eV, 84 k-points: 111.9 min on 16 virtual CPU cores (AMD EPYC)
```

## Core-level photoemission of KTlV6Ag2Au2O18, polymorph F1

A core electron's binding energy is the cost of taking it out, and has two parts. The first is the depth of its level in the ground state, which follows the electrostatic potential at the atom. The second is the energy that the other electrons gain as they screen the hole. The second's change between crystals can outweigh the first's, so both are calculated. What the hole adds to the depth is E(hole) − E(ground) + the level in that supercell + the images' correction, or in a metal less the Fermi level in place of that correction. Softer PAW files move the zero of all levels, so a supercell's level differs from that in the crystal's own cell.

The depths come from the crystal's own cell, in r²SCAN at a cutoff of 500 eV, on the structure that r²SCAN+rVV10 relaxed. They are repeated in LAK, a meta-GGA of another design, for an error bar. A level includes exchange and correlation, and feels the potential over its own shell, so its shifts differ from shell to shell, and from those of the electrostatic potential at the core. The holes are made one at a time in supercells, in the same functional at 450 eV with the atoms held, and with softer PAW files for the atoms that only screen. They are made on sites that are picked to differ in depth and in neighbours, and each other site takes the screening of the one that is most like it in both.

Every energy with a hole holds a constant of that atom's PAW file, so the sums below aren't binding energies, and only their differences between crystals or sites have meaning. Each crystal's energies are counted from its own valence top, or from its Fermi level if it has no gap. A spectrometer counts from the Fermi level, whose place in a gap depends on the sample, so a measurement would shift all of one insulator's lines together, and their spacings are the safer test. Spin–orbit partners, multiplets and satellites aren't calculated.

Orderings of polymorph F1: F1-3, P1, 60 atoms, standing for orderings with 68% of the polymorph's weight at 300 K; F1-1, P1, 60 atoms, standing for orderings with 32% of the polymorph's weight at 300 K. Taken as metals: Tl2O3, Au.

For reference, KV3O8, VAgO3, V3AgO8, Tl2O3 and Au are relaxed in the same way and put through the same calculation. They made up the lowest mixture of competing phases at 0 K in the learned potential of the structure search. DFT may favour another mixture, so a sample that split could hold other phases, with other spectra.

### KTlV6Ag2Au2O18, polymorph F1, ordering F1-3

Within 0.02 Å its space group is P1, and its cell of 60 atoms has these vectors in Å, which fix x, y and z: a₁ = (8.6118, 0.0051, 0.0153); a₂ = (-0.3810, 9.8112, 0.0005); a₃ = (-2.6161, -3.8626, 9.5551). Each atom's number in VASP's tables for this cell (a supercell has its own), its site and its fractional coordinates are:

(This output is printed above, under “Field gradients at the nuclei of KTlV6Ag2Au2O18, polymorph F1”.)

(This table is printed above, under “NMR shieldings of KTlV6Ag2Au2O18, polymorph F1”.)

The ground state in r²SCAN, on a 3×3×3 mesh, where the highest filled level is at 3.4833 and the lowest empty one at 5.1287 eV. Its core levels, by atom, are:

```
       N       E                     dE             d eps       ncg     rms          rms(c)
DAV:  12    -0.927585341262E+03   -0.74185E-05   -0.85171E-05 10360   0.652E-02
   1 F= -.92758534E+03 E0= -.92758534E+03  d E =-.856020E-85

the core state eigenenergies are
   1-  1s   -514.6246
   2-  1s   -514.6058
   3-  1s   -514.8278
   4-  1s   -515.2261
   5-  1s   -514.6463
   6-  1s   -515.0423
   7-  1s   -514.7173
   8-  1s   -514.5752
   9-  1s   -514.8888
  10-  1s   -515.3050
  11-  1s   -515.0654
  12-  1s   -515.0239
  13-  1s   -514.6002
  14-  1s   -514.6786
  15-  1s   -515.1713
  16-  1s   -515.4995
  17-  1s   -514.6565
  18-  1s   -514.9571
  19-  1s   -514.6490
  20-  1s   -515.0235
  21-  1s   -514.9193
  22-  1s   -515.3880
  23-  1s   -515.1835
  24-  1s   -515.1000
  25-  1s   -514.5504
  26-  1s   -514.8338
  27-  1s   -514.8376
  28-  1s   -515.3402
  29-  1s   -514.6279
  30-  1s   -515.4272
  31-  1s   -514.7688
  32-  1s   -514.5197
  33-  1s   -514.8690
  34-  1s   -515.5145
  35-  1s   -515.0879
  36-  1s   -515.1635
  37-  1s  -3549.5176  2s   -354.0364  2p   -280.9889
  38-  1s  -3549.4963  2s   -354.0156  2p   -280.9680
  39-  1s  -5403.3854  2s   -609.5691  2p   -510.7284
  40-  1s  -5403.6912  2s   -609.9103  2p   -511.0668
  41-  1s  -5403.4477  2s   -609.6642  2p   -510.8203
  42-  1s  -5403.6105  2s   -609.8331  2p   -510.9891
  43-  1s  -5403.6846  2s   -609.9019  2p   -511.0584
  44-  1s  -5403.5582  2s   -609.7758  2p   -510.9321
  45-  1s  -5403.4524  2s   -609.6725  2p   -510.8281
  46-  1s  -5403.7298  2s   -609.9593  2p   -511.1147
  47-  1s  -5403.2798  2s   -609.4777  2p   -510.6355
  48-  1s  -5403.9404  2s   -610.1788  2p   -511.3339
  49-  1s  -5403.5644  2s   -609.7915  2p   -510.9467
  50-  1s  -5403.6681  2s   -609.9054  2p   -511.0602
  51-  1s -25426.1081  2s  -3759.4904  2p  -3377.1609  3s   -692.2491  3p   -565.4168
       3d   -365.3510
  52-  1s -25426.1364  2s  -3759.5178  2p  -3377.1883  3s   -692.2767  3p   -565.4443
       3d   -365.3785
  53-  1s -25426.1558  2s  -3759.5343  2p  -3377.2051  3s   -692.2910  3p   -565.4587
       3d   -365.3929
  54-  1s -25426.5801  2s  -3759.9771  2p  -3377.6474  3s   -692.7261  3p   -565.8939
       3d   -365.8298
  55-  1s -80954.9866  2s -14321.0170  2p -12387.8329  3s  -3394.9283  3p  -2832.6305
       3d  -2233.8766  4s   -743.3980  4p   -557.9699  4d   -335.0797  4f    -87.3257
  56-  1s -80955.4462  2s -14321.4988  2p -12388.3149  3s  -3395.4009  3p  -2833.1030
       3d  -2234.3516  4s   -743.8577  4p   -558.4292  4d   -335.5392  4f    -87.7826
  57-  1s -80955.5961  2s -14321.6478  2p -12388.4638  3s  -3395.5504  3p  -2833.2525
       3d  -2234.5010  4s   -744.0080  4p   -558.5796  4d   -335.6896  4f    -87.9331
  58-  1s -80955.5976  2s -14321.6515  2p -12388.4676  3s  -3395.5530  3p  -2833.2550
       3d  -2234.5038  4s   -744.0087  4p   -558.5801  4d   -335.6900  4f    -87.9332
  59-  1s -85806.1243  2s -15314.4314  2p -13178.3533  3s  -3669.4408  3p  -3053.0223
       3d  -2416.5115  4s   -824.6272  4p   -621.5034  4d   -383.2367  4f   -119.4669
       5p    -73.1132
  60-  1s -85806.1713  2s -15314.4782  2p -13178.4001  3s  -3669.4873  3p  -3053.0687
       3d  -2416.5580  4s   -824.6730  4p   -621.5492  4d   -383.2824  4f   -119.5126
       5p    -73.1569
```

The ground state in LAK, on a 3×3×3 mesh, where the highest filled level is at 3.6831 and the lowest empty one at 5.3948 eV. Its core levels, by atom, are:

```
       N       E                     dE             d eps       ncg     rms          rms(c)
DAV:  22     0.123538033874E+03   -0.22185E-05   -0.13751E-05  7016   0.372E-02
   1 F= 0.12353803E+03 E0= 0.12353803E+03  d E =-.293708E-69

the core state eigenenergies are
   1-  1s   -515.1005
   2-  1s   -515.1299
   3-  1s   -515.3107
   4-  1s   -515.7050
   5-  1s   -515.1109
   6-  1s   -515.5771
   7-  1s   -515.1766
   8-  1s   -515.0985
   9-  1s   -515.3572
  10-  1s   -515.7158
  11-  1s   -515.5774
  12-  1s   -515.4882
  13-  1s   -515.0812
  14-  1s   -515.1729
  15-  1s   -515.6726
  16-  1s   -515.9241
  17-  1s   -515.1190
  18-  1s   -515.4515
  19-  1s   -515.1012
  20-  1s   -515.4722
  21-  1s   -515.3804
  22-  1s   -515.7925
  23-  1s   -515.7043
  24-  1s   -515.5634
  25-  1s   -515.0256
  26-  1s   -515.3035
  27-  1s   -515.3175
  28-  1s   -515.7949
  29-  1s   -515.0916
  30-  1s   -515.8961
  31-  1s   -515.2186
  32-  1s   -514.9988
  33-  1s   -515.3309
  34-  1s   -515.9426
  35-  1s   -515.5931
  36-  1s   -515.6275
  37-  1s  -3555.4682  2s   -356.9398  2p   -283.9350
  38-  1s  -3555.4426  2s   -356.9147  2p   -283.9098
  39-  1s  -5412.1151  2s   -613.5810  2p   -515.1746
  40-  1s  -5412.4404  2s   -613.9409  2p   -515.5325
  41-  1s  -5412.1963  2s   -613.6940  2p   -515.2851
  42-  1s  -5412.3618  2s   -613.8654  2p   -515.4565
  43-  1s  -5412.4298  2s   -613.9268  2p   -515.5185
  44-  1s  -5412.3026  2s   -613.8028  2p   -515.3941
  45-  1s  -5412.2035  2s   -613.7043  2p   -515.2950
  46-  1s  -5412.4859  2s   -613.9962  2p   -515.5869
  47-  1s  -5412.0088  2s   -613.4874  2p   -515.0800
  48-  1s  -5412.6957  2s   -614.2176  2p   -515.8080
  49-  1s  -5412.3202  2s   -613.8277  2p   -515.4180
  50-  1s  -5412.4249  2s   -613.9433  2p   -515.5334
  51-  1s -25447.2404  2s  -3771.0010  2p  -3389.7251  3s   -696.7564  3p   -569.9380
       3d   -370.1283
  52-  1s -25447.2664  2s  -3771.0261  2p  -3389.7502  3s   -696.7820  3p   -569.9636
       3d   -370.1538
  53-  1s -25447.3029  2s  -3771.0596  2p  -3389.7840  3s   -696.8126  3p   -569.9942
       3d   -370.1846
  54-  1s -25447.7314  2s  -3771.5050  2p  -3390.2292  3s   -697.2540  3p   -570.4357
       3d   -370.6268
  55-  1s -80988.9009  2s -14342.3918  2p -12411.2905  3s  -3404.4094  3p  -2842.6589
       3d  -2245.2288  4s   -747.8229  4p   -562.3350  4d   -339.4871  4f    -91.0918
  56-  1s -80989.3997  2s -14342.9147  2p -12411.8135  3s  -3404.9214  3p  -2843.1706
       3d  -2245.7432  4s   -748.3205  4p   -562.8329  4d   -339.9859  4f    -91.5872
  57-  1s -80989.5447  2s -14343.0588  2p -12411.9576  3s  -3405.0665  3p  -2843.3158
       3d  -2245.8882  4s   -748.4670  4p   -562.9795  4d   -340.1325  4f    -91.7341
  58-  1s -80989.5343  2s -14343.0506  2p -12411.9493  3s  -3405.0578  3p  -2843.3071
       3d  -2245.8797  4s   -748.4578  4p   -562.9704  4d   -340.1235  4f    -91.7249
  59-  1s -85840.8446  2s -15336.5394  2p -13202.7908  3s  -3679.3712  3p  -3063.5618
       3d  -2428.3809  4s   -829.2859  4p   -626.1012  4d   -387.9062  4f   -123.5818
       5p    -74.4355
  60-  1s -85840.8947  2s -15336.5889  2p -13202.8404  3s  -3679.4203  3p  -3063.6109
       3d  -2428.4300  4s   -829.3344  4p   -626.1495  4d   -387.9545  4f   -123.6300
       5p    -74.4801
```

A level's depth is the highest filled level less its own energy:

| Site | Shell | Depth in r²SCAN (eV) | Depth in LAK (eV) |
| --- | --- | --- | --- |
| O1 | 1s | 518.108 | 518.784 |
| O2 | 1s | 518.089 | 518.813 |
| O3 | 1s | 518.311 | 518.994 |
| O4 | 1s | 518.709 | 519.388 |
| O5 | 1s | 518.130 | 518.794 |
| O6 | 1s | 518.526 | 519.260 |
| O7 | 1s | 518.201 | 518.860 |
| O8 | 1s | 518.058 | 518.782 |
| O9 | 1s | 518.372 | 519.040 |
| O10 | 1s | 518.788 | 519.399 |
| O11 | 1s | 518.549 | 519.260 |
| O12 | 1s | 518.507 | 519.171 |
| O13 | 1s | 518.083 | 518.764 |
| O14 | 1s | 518.162 | 518.856 |
| O15 | 1s | 518.655 | 519.356 |
| O16 | 1s | 518.983 | 519.607 |
| O17 | 1s | 518.140 | 518.802 |
| O18 | 1s | 518.440 | 519.135 |
| O19 | 1s | 518.132 | 518.784 |
| O20 | 1s | 518.507 | 519.155 |
| O21 | 1s | 518.403 | 519.063 |
| O22 | 1s | 518.871 | 519.476 |
| O23 | 1s | 518.667 | 519.387 |
| O24 | 1s | 518.583 | 519.246 |
| O25 | 1s | 518.034 | 518.709 |
| O26 | 1s | 518.317 | 518.987 |
| O27 | 1s | 518.321 | 519.001 |
| O28 | 1s | 518.823 | 519.478 |
| O29 | 1s | 518.111 | 518.775 |
| O30 | 1s | 518.910 | 519.579 |
| O31 | 1s | 518.252 | 518.902 |
| O32 | 1s | 518.003 | 518.682 |
| O33 | 1s | 518.352 | 519.014 |
| O34 | 1s | 518.998 | 519.626 |
| O35 | 1s | 518.571 | 519.276 |
| O36 | 1s | 518.647 | 519.311 |
| K1 | 2p | 284.472 | 287.618 |
| K2 | 2p | 284.451 | 287.593 |
| V1 | 2p | 514.212 | 518.858 |
| V2 | 2p | 514.550 | 519.216 |
| V3 | 2p | 514.304 | 518.968 |
| V4 | 2p | 514.472 | 519.140 |
| V5 | 2p | 514.542 | 519.202 |
| V6 | 2p | 514.415 | 519.077 |
| V7 | 2p | 514.311 | 518.978 |
| V8 | 2p | 514.598 | 519.270 |
| V9 | 2p | 514.119 | 518.763 |
| V10 | 2p | 514.817 | 519.491 |
| V11 | 2p | 514.430 | 519.101 |
| V12 | 2p | 514.543 | 519.216 |
| Ag1 | 3d | 368.834 | 373.811 |
| Ag2 | 3d | 368.862 | 373.837 |
| Ag3 | 3d | 368.876 | 373.868 |
| Ag4 | 3d | 369.313 | 374.310 |
| Au1 | 4f | 90.809 | 94.775 |
| Au2 | 4f | 91.266 | 95.270 |
| Au3 | 4f | 91.416 | 95.417 |
| Au4 | 4f | 91.416 | 95.408 |
| Tl1 | 4f | 122.950 | 127.265 |
| Tl2 | 4f | 122.996 | 127.313 |

Its holes are made in a supercell of 60 atoms, in which a hole's images lie at least 8.6 Å away. The electron leaves the cell, whose charge a uniform background cancels.

The charge's images are screened by the electrons' permittivity, which r²SCAN gives, for independent particles and at zero frequency, as:

```
  frequency dependent      REAL DIELECTRIC FUNCTION (independent particle, no local field effects) density-density
     E(ev)        X           Y           Z
  ------------------------------------------------
    0.000000    6.711729    7.082590    6.505438
```

Only the diagonal is shown and used.

With it, Ewald's sum for a point charge in this supercell gives 0.325 eV, which the images have taken off the hole's energy and is added back.

A hole in O12's 1s shell, on a 3×3×2 mesh. The settings with the hole are below, and then the last cycles without it and with it.

```
ENCUT = 450
LREAL = Auto
NBANDS = 237
ISMEAR = 0
SIGMA = 0.03
METAGGA = R2SCAN
ICORELEVEL = 2
CLNT = 1
CLN = 1
CLL = 0
CLZ = 1
NELECT = 456.0

       N       E                     dE             d eps       ncg     rms          rms(c)
DAV:  10    -0.906476047576E+03    0.17053E-03   -0.16819E-03  6648   0.107E-01    0.558E-02
DAV:  11    -0.906476029580E+03    0.17995E-04   -0.35596E-04  4496   0.605E-02
   1 F= -.90647603E+03 E0= -.90647603E+03  d E =-.124934E-10
the core state eigenenergies are
   1-  1s   -516.5966

       N       E                     dE             d eps       ncg     rms          rms(c)
DAV:  23    -0.103608628657E+04    0.58751E-04   -0.67657E-04  5792   0.846E-02    0.772E-02
DAV:  24    -0.103608628831E+04   -0.17414E-05   -0.79816E-05  2800   0.346E-02
   1 F= -.10360863E+04 E0= -.10360863E+04  d E =-.474795E-29
```

VASP's list of core levels for the supercell without the hole has it at -516.5966 eV. So the hole adds (-1036.086) − (-906.476) + (-516.597) + 0.325 = -645.882 eV to the level's depth.

A hole in O18's 1s shell, on a 3×3×2 mesh. The settings with the hole are below, and then the last cycles without it and with it.

```
ENCUT = 450
LREAL = Auto
NBANDS = 237
ISMEAR = 0
SIGMA = 0.03
METAGGA = R2SCAN
ICORELEVEL = 2
CLNT = 1
CLN = 1
CLL = 0
CLZ = 1
NELECT = 456.0

       N       E                     dE             d eps       ncg     rms          rms(c)
DAV:  10    -0.906481984990E+03    0.14988E-03   -0.19662E-03  6568   0.117E-01    0.697E-02
DAV:  11    -0.906481957862E+03    0.27129E-04   -0.51356E-04  5432   0.654E-02
   1 F= -.90648196E+03 E0= -.90648196E+03  d E =-.140530E-11
the core state eigenenergies are
   1-  1s   -516.5176

       N       E                     dE             d eps       ncg     rms          rms(c)
DAV:  28    -0.103626158181E+04    0.31584E-05   -0.84830E-04  6056   0.132E-01    0.988E-02
DAV:  29    -0.103626157258E+04    0.92363E-05   -0.46973E-05  2792   0.254E-02
   1 F= -.10362616E+04 E0= -.10362616E+04  d E =-.192980E-14
```

VASP's list of core levels for the supercell without the hole has it at -516.5176 eV. So the hole adds (-1036.262) − (-906.482) + (-516.518) + 0.325 = -645.972 eV to the level's depth.

A hole in O20's 1s shell, on a 3×3×2 mesh. The settings with the hole are below, and then the last cycles without it and with it.

```
ENCUT = 450
LREAL = Auto
NBANDS = 237
ISMEAR = 0
SIGMA = 0.03
METAGGA = R2SCAN
ICORELEVEL = 2
CLNT = 1
CLN = 1
CLL = 0
CLZ = 1
NELECT = 456.0

       N       E                     dE             d eps       ncg     rms          rms(c)
DAV:  10    -0.906468321610E+03    0.15894E-03   -0.19776E-03  6528   0.117E-01    0.685E-02
DAV:  11    -0.906468297598E+03    0.24012E-04   -0.52987E-04  5528   0.667E-02
   1 F= -.90646830E+03 E0= -.90646830E+03  d E =-.104507E-12
the core state eigenenergies are
   1-  1s   -516.5860

       N       E                     dE             d eps       ncg     rms          rms(c)
DAV:  21    -0.103608136217E+04   -0.86993E-04   -0.20739E-03  6440   0.124E-01    0.590E-02
DAV:  22    -0.103608138630E+04   -0.24124E-04   -0.16315E-04  3312   0.408E-02
   1 F= -.10360814E+04 E0= -.10360814E+04  d E =-.102036E-27
```

VASP's list of core levels for the supercell without the hole has it at -516.5860 eV. So the hole adds (-1036.081) − (-906.468) + (-516.586) + 0.325 = -645.874 eV to the level's depth.

A hole in O21's 1s shell, on a 3×3×2 mesh. The settings with the hole are below, and then the last cycles without it and with it.

```
ENCUT = 450
LREAL = Auto
NBANDS = 237
ISMEAR = 0
SIGMA = 0.03
METAGGA = R2SCAN
ICORELEVEL = 2
CLNT = 1
CLN = 1
CLL = 0
CLZ = 1
NELECT = 456.0

       N       E                     dE             d eps       ncg     rms          rms(c)
DAV:  10    -0.906460214882E+03    0.10234E-03   -0.16321E-03  6608   0.106E-01    0.450E-02
DAV:  11    -0.906460205704E+03    0.91781E-05   -0.24752E-04  3728   0.557E-02
   1 F= -.90646021E+03 E0= -.90646021E+03  d E =-.848070E-12
the core state eigenenergies are
   1-  1s   -516.4732

       N       E                     dE             d eps       ncg     rms          rms(c)
DAV:  16    -0.103595008743E+04    0.16448E-04   -0.23478E-03  6432   0.133E-01    0.926E-02
DAV:  17    -0.103595007863E+04    0.87955E-05   -0.33070E-04  4512   0.630E-02
   1 F= -.10359501E+04 E0= -.10359501E+04  d E =-.407439E-33
```

VASP's list of core levels for the supercell without the hole has it at -516.4732 eV. So the hole adds (-1035.950) − (-906.460) + (-516.473) + 0.325 = -645.638 eV to the level's depth.

A hole in O30's 1s shell, on a 3×3×2 mesh. The settings with the hole are below, and then the last cycles without it and with it.

```
ENCUT = 450
LREAL = Auto
NBANDS = 237
ISMEAR = 0
SIGMA = 0.03
METAGGA = R2SCAN
ICORELEVEL = 2
CLNT = 1
CLN = 1
CLL = 0
CLZ = 1
NELECT = 456.0

       N       E                     dE             d eps       ncg     rms          rms(c)
DAV:  10    -0.906467895468E+03    0.17446E-03   -0.16075E-03  6704   0.106E-01    0.578E-02
DAV:  11    -0.906467878947E+03    0.16521E-04   -0.38025E-04  4720   0.619E-02
   1 F= -.90646788E+03 E0= -.90646788E+03  d E =-.482751E-16
the core state eigenenergies are
   1-  1s   -517.0013

       N       E                     dE             d eps       ncg     rms          rms(c)
DAV:  37    -0.103578785663E+04   -0.47091E-03   -0.36649E-03  6688   0.178E-01    0.239E-01
DAV:  38    -0.103578787603E+04   -0.19401E-04   -0.28639E-04  4232   0.546E-02
   1 F= -.10357879E+04 E0= -.10357879E+04  d E =-.121397E-34
```

VASP's list of core levels for the supercell without the hole has it at -517.0013 eV. So the hole adds (-1035.788) − (-906.468) + (-517.001) + 0.325 = -645.996 eV to the level's depth.

A hole in O32's 1s shell, on a 3×3×2 mesh. The settings with the hole are below, and then the last cycles without it and with it.

```
ENCUT = 450
LREAL = Auto
NBANDS = 237
ISMEAR = 0
SIGMA = 0.03
METAGGA = R2SCAN
ICORELEVEL = 2
CLNT = 1
CLN = 1
CLL = 0
CLZ = 1
NELECT = 456.0

       N       E                     dE             d eps       ncg     rms          rms(c)
DAV:  10    -0.906477179133E+03    0.21228E-03   -0.20428E-03  6576   0.118E-01    0.732E-02
DAV:  11    -0.906477140757E+03    0.38375E-04   -0.49531E-04  5400   0.655E-02
   1 F= -.90647714E+03 E0= -.90647714E+03  d E =-.174338E-14
the core state eigenenergies are
   1-  1s   -516.0706

       N       E                     dE             d eps       ncg     rms          rms(c)
DAV:  26    -0.103661364365E+04   -0.58177E-04   -0.70015E-04  5880   0.792E-02    0.455E-02
DAV:  27    -0.103661364453E+04   -0.87790E-06   -0.51979E-05  2800   0.298E-02
   1 F= -.10366136E+04 E0= -.10366136E+04  d E =-.132642E-13
```

VASP's list of core levels for the supercell without the hole has it at -516.0706 eV. So the hole adds (-1036.614) − (-906.477) + (-516.071) + 0.325 = -645.882 eV to the level's depth.

A hole in O34's 1s shell, on a 3×3×2 mesh. The settings with the hole are below, and then the last cycles without it and with it.

```
ENCUT = 450
LREAL = Auto
NBANDS = 237
ISMEAR = 0
SIGMA = 0.03
METAGGA = R2SCAN
ICORELEVEL = 2
CLNT = 1
CLN = 1
CLL = 0
CLZ = 1
NELECT = 456.0

       N       E                     dE             d eps       ncg     rms          rms(c)
DAV:  10    -0.906465017949E+03    0.15298E-03   -0.18225E-03  6528   0.112E-01    0.649E-02
DAV:  11    -0.906464999959E+03    0.17989E-04   -0.52864E-04  5544   0.668E-02
   1 F= -.90646500E+03 E0= -.90646500E+03  d E =-.539070E-11
the core state eigenenergies are
   1-  1s   -517.0948

       N       E                     dE             d eps       ncg     rms          rms(c)
DAV:  23    -0.103573818428E+04   -0.72490E-04   -0.31031E-04  4088   0.828E-02    0.141E-01
DAV:  24    -0.103573816506E+04    0.19218E-04   -0.37682E-04  4656   0.537E-02
   1 F= -.10357382E+04 E0= -.10357382E+04  d E =-.107835E-17
```

VASP's list of core levels for the supercell without the hole has it at -517.0948 eV. So the hole adds (-1035.738) − (-906.465) + (-517.095) + 0.325 = -646.043 eV to the level's depth.

A hole in O35's 1s shell, on a 3×3×2 mesh. The settings with the hole are below, and then the last cycles without it and with it.

```
ENCUT = 450
LREAL = Auto
NBANDS = 237
ISMEAR = 0
SIGMA = 0.03
METAGGA = R2SCAN
ICORELEVEL = 2
CLNT = 1
CLN = 1
CLL = 0
CLZ = 1
NELECT = 456.0

       N       E                     dE             d eps       ncg     rms          rms(c)
DAV:  10    -0.906481242969E+03    0.13074E-03   -0.18800E-03  6536   0.113E-01    0.637E-02
DAV:  11    -0.906481226535E+03    0.16434E-04   -0.50820E-04  5480   0.652E-02
   1 F= -.90648123E+03 E0= -.90648123E+03  d E =-.470449E-11
the core state eigenenergies are
   1-  1s   -516.6558

       N       E                     dE             d eps       ncg     rms          rms(c)
DAV:  29    -0.103614347472E+04    0.13937E-02   -0.13645E-03  6440   0.160E-01    0.323E-01
DAV:  30    -0.103614350253E+04   -0.27804E-04   -0.26367E-04  4104   0.409E-02
   1 F= -.10361435E+04 E0= -.10361435E+04  d E =-.596189E-12
```

VASP's list of core levels for the supercell without the hole has it at -516.6558 eV. So the hole adds (-1036.144) − (-906.481) + (-516.656) + 0.325 = -645.993 eV to the level's depth.

A hole in K1's 2p shell, on a 3×3×2 mesh. The settings with the hole are below, and then the last cycles without it and with it.

```
ENCUT = 450
LREAL = Auto
NBANDS = 238
ISMEAR = 0
SIGMA = 0.03
NELECT = 458.0
METAGGA = R2SCAN
ICORELEVEL = 2
CLNT = 2
CLN = 2
CLL = 1
CLZ = 1

       N       E                     dE             d eps       ncg     rms          rms(c)
DAV:  12    -0.909028651898E+03   -0.17682E-04   -0.10762E-03  6832   0.900E-02    0.734E-02
DAV:  13    -0.909028663507E+03   -0.11609E-04   -0.26866E-04  3948   0.641E-02
   1 F= -.90902866E+03 E0= -.90902866E+03  d E =-.711283E-33
the core state eigenenergies are
  37-  1s  -3550.7326  2s   -355.2569  2p   -282.2088

       N       E                     dE             d eps       ncg     rms          rms(c)
DAV:  15    -0.105007407262E+04    0.60323E-04   -0.23657E-03  7192   0.138E-01    0.933E-02
DAV:  16    -0.105007403960E+04    0.33021E-04   -0.41520E-04  4720   0.703E-02
   1 F= -.10500740E+04 E0= -.10500740E+04  d E =-.895481E-33
```

VASP's list of core levels for the supercell without the hole has it at -282.2088 eV. So the hole adds (-1050.074) − (-909.029) + (-282.209) + 0.325 = -422.929 eV to the level's depth.

A hole in K2's 2p shell, on a 3×3×2 mesh. The settings with the hole are below, and then the last cycles without it and with it.

```
ENCUT = 450
LREAL = Auto
NBANDS = 238
ISMEAR = 0
SIGMA = 0.03
NELECT = 458.0
METAGGA = R2SCAN
ICORELEVEL = 2
CLNT = 2
CLN = 2
CLL = 1
CLZ = 1

       N       E                     dE             d eps       ncg     rms          rms(c)
DAV:  13    -0.909029162445E+03   -0.62715E-04   -0.75541E-04  6104   0.803E-02    0.645E-02
DAV:  14    -0.909029111578E+03    0.50867E-04   -0.11562E-04  2880   0.544E-02
   1 F= -.90902911E+03 E0= -.90902911E+03  d E =-.564703E-31
the core state eigenenergies are
  37-  1s  -3550.7096  2s   -355.2353  2p   -282.1870

       N       E                     dE             d eps       ncg     rms          rms(c)
DAV:  16    -0.105009595382E+04    0.68251E-04   -0.14043E-03  6208   0.922E-02    0.642E-02
DAV:  17    -0.105009593205E+04    0.21768E-04   -0.20122E-04  3424   0.583E-02
   1 F= -.10500959E+04 E0= -.10500959E+04  d E =-.160540E-26
```

VASP's list of core levels for the supercell without the hole has it at -282.1870 eV. So the hole adds (-1050.096) − (-909.029) + (-282.187) + 0.325 = -422.929 eV to the level's depth.

A hole in V1's 2p shell, on a 3×3×2 mesh. The settings with the hole are below, and then the last cycles without it and with it.

```
ENCUT = 450
LREAL = Auto
NBANDS = 238
ISMEAR = 0
SIGMA = 0.03
NELECT = 458.0
METAGGA = R2SCAN
ICORELEVEL = 2
CLNT = 3
CLN = 2
CLL = 1
CLZ = 1

       N       E                     dE             d eps       ncg     rms          rms(c)
DAV:  11    -0.908733075604E+03    0.13815E-03   -0.17022E-03  8036   0.147E-01    0.963E-02
DAV:  12    -0.908733097880E+03   -0.22276E-04   -0.20984E-04  3338   0.987E-02
   1 F= -.90873310E+03 E0= -.90873310E+03  d E =-.499220E-54
the core state eigenenergies are
  39-  1s  -5404.6886  2s   -610.8952  2p   -512.0514

       N       E                     dE             d eps       ncg     rms          rms(c)
DAV:  14    -0.119693479939E+04   -0.15001E-03   -0.77807E-04  6230   0.139E-01    0.887E-02
DAV:  15    -0.119693483993E+04   -0.40536E-04   -0.15582E-04  3188   0.729E-02
   1 F= -.11969348E+04 E0= -.11969348E+04  d E =-.970676E-18
```

VASP's list of core levels for the supercell without the hole has it at -512.0514 eV. So the hole adds (-1196.935) − (-908.733) + (-512.051) + 0.325 = -799.928 eV to the level's depth.

A hole in V2's 2p shell, on a 3×3×2 mesh. The settings with the hole are below, and then the last cycles without it and with it.

```
ENCUT = 450
LREAL = Auto
NBANDS = 238
ISMEAR = 0
SIGMA = 0.03
NELECT = 458.0
METAGGA = R2SCAN
ICORELEVEL = 2
CLNT = 3
CLN = 2
CLL = 1
CLZ = 1

       N       E                     dE             d eps       ncg     rms          rms(c)
DAV:  12    -0.908722563803E+03   -0.67458E-04   -0.53041E-04  5886   0.999E-02    0.672E-02
DAV:  13    -0.908722575885E+03   -0.12082E-04   -0.11361E-04  2794   0.750E-02
   1 F= -.90872258E+03 E0= -.90872258E+03  d E =-.108687E-58
the core state eigenenergies are
  39-  1s  -5405.0111  2s   -611.2523  2p   -512.4059

       N       E                     dE             d eps       ncg     rms          rms(c)
DAV:  15    -0.119685420393E+04   -0.65299E-04   -0.74605E-04  6376   0.954E-02    0.626E-02
DAV:  16    -0.119685420607E+04   -0.21360E-05   -0.31523E-04  4458   0.592E-02
   1 F= -.11968542E+04 E0= -.11968542E+04  d E =-.890188E-17
```

VASP's list of core levels for the supercell without the hole has it at -512.4059 eV. So the hole adds (-1196.854) − (-908.723) + (-512.406) + 0.325 = -800.213 eV to the level's depth.

A hole in V4's 2p shell, on a 3×3×2 mesh. The settings with the hole are below, and then the last cycles without it and with it.

```
ENCUT = 450
LREAL = Auto
NBANDS = 238
ISMEAR = 0
SIGMA = 0.03
NELECT = 458.0
METAGGA = R2SCAN
ICORELEVEL = 2
CLNT = 3
CLN = 2
CLL = 1
CLZ = 1

       N       E                     dE             d eps       ncg     rms          rms(c)
DAV:  12    -0.908729820154E+03   -0.63218E-04   -0.79677E-04  7408   0.124E-01    0.774E-02
DAV:  13    -0.908729832666E+03   -0.12512E-04   -0.16860E-04  3170   0.717E-02
   1 F= -.90872983E+03 E0= -.90872983E+03  d E =-.283892E-55
the core state eigenenergies are
  39-  1s  -5404.9246  2s   -611.1696  2p   -512.3225

       N       E                     dE             d eps       ncg     rms          rms(c)
DAV:  14    -0.119683038667E+04    0.26138E-03   -0.30751E-03  8026   0.285E-01    0.977E-02
DAV:  15    -0.119683041764E+04   -0.30973E-04   -0.20071E-04  3440   0.748E-02
   1 F= -.11968304E+04 E0= -.11968304E+04  d E =-.857022E-06
```

VASP's list of core levels for the supercell without the hole has it at -512.3225 eV. So the hole adds (-1196.830) − (-908.730) + (-512.322) + 0.325 = -800.098 eV to the level's depth.

A hole in V9's 2p shell, on a 3×3×2 mesh. The settings with the hole are below, and then the last cycles without it and with it.

```
ENCUT = 450
LREAL = Auto
NBANDS = 238
ISMEAR = 0
SIGMA = 0.03
NELECT = 458.0
METAGGA = R2SCAN
ICORELEVEL = 2
CLNT = 3
CLN = 2
CLL = 1
CLZ = 1

       N       E                     dE             d eps       ncg     rms          rms(c)
DAV:  11    -0.908729051845E+03    0.14015E-03   -0.16335E-03  7914   0.140E-01    0.100E-01
DAV:  12    -0.908729077171E+03   -0.25327E-04   -0.50268E-04  5016   0.123E-01
   1 F= -.90872908E+03 E0= -.90872908E+03  d E =-.174271E-58
the core state eigenenergies are
  39-  1s  -5404.5851  2s   -610.8057  2p   -511.9603

       N       E                     dE             d eps       ncg     rms          rms(c)
DAV:  15    -0.119716620930E+04   -0.61976E-04   -0.47635E-04  5408   0.761E-02    0.577E-02
DAV:  16    -0.119716619941E+04    0.98929E-05   -0.83247E-05  2612   0.544E-02
   1 F= -.11971662E+04 E0= -.11971662E+04  d E =-.836382E-12
```

VASP's list of core levels for the supercell without the hole has it at -511.9603 eV. So the hole adds (-1197.166) − (-908.729) + (-511.960) + 0.325 = -800.072 eV to the level's depth.

A hole in V10's 2p shell, on a 3×3×2 mesh. The settings with the hole are below, and then the last cycles without it and with it.

```
ENCUT = 450
LREAL = Auto
NBANDS = 238
ISMEAR = 0
SIGMA = 0.03
NELECT = 458.0
METAGGA = R2SCAN
ICORELEVEL = 2
CLNT = 3
CLN = 2
CLL = 1
CLZ = 1

       N       E                     dE             d eps       ncg     rms          rms(c)
DAV:  12    -0.908700377712E+03   -0.38443E-04   -0.64381E-04  6360   0.849E-02    0.849E-02
DAV:  13    -0.908700406111E+03   -0.28398E-04   -0.12347E-04  2836   0.671E-02
   1 F= -.90870041E+03 E0= -.90870041E+03  d E =-.260080E-53
the core state eigenenergies are
  39-  1s  -5405.2549  2s   -611.5146  2p   -512.6668

       N       E                     dE             d eps       ncg     rms          rms(c)
DAV:  15    -0.119679864362E+04   -0.81843E-04   -0.16663E-03  7984   0.147E-01    0.929E-02
DAV:  16    -0.119679859945E+04    0.44170E-04   -0.16713E-04  2964   0.965E-02
   1 F= -.11967986E+04 E0= -.11967986E+04  d E =-.147420E-22
```

VASP's list of core levels for the supercell without the hole has it at -512.6668 eV. So the hole adds (-1196.799) − (-908.700) + (-512.667) + 0.325 = -800.440 eV to the level's depth.

A hole in Ag1's 3d shell, on a 3×3×2 mesh. The settings with the hole are below, and then the last cycles without it and with it.

```
ENCUT = 450
LREAL = Auto
NBANDS = 241
ISMEAR = 0
SIGMA = 0.03
NELECT = 464.0
METAGGA = R2SCAN
ICORELEVEL = 2
CLNT = 4
CLN = 3
CLL = 2
CLZ = 1

       N       E                     dE             d eps       ncg     rms          rms(c)
DAV:  11    -0.904369004766E+03    0.79236E-04   -0.12471E-03  6648   0.952E-02    0.983E-02
DAV:  12    -0.904368988757E+03    0.16009E-04   -0.51040E-04  6016   0.666E-02
   1 F= -.90436899E+03 E0= -.90436899E+03  d E =-.468016E-88
the core state eigenenergies are
  51-  1s -25427.4175  2s  -3760.8322  2p  -3378.4979  3s   -693.6469  3p   -566.8145
       3d   -366.7445

       N       E                     dE             d eps       ncg     rms          rms(c)
DAV:  14    -0.133180292519E+04   -0.36659E-05   -0.10559E-03  6440   0.813E-02    0.819E-02
DAV:  15    -0.133180297255E+04   -0.47358E-04   -0.44394E-04  4928   0.674E-02
   1 F= -.13318030E+04 E0= -.13318030E+04  d E =-.688980E-28
```

VASP's list of core levels for the supercell without the hole has it at -366.7445 eV. So the hole adds (-1331.803) − (-904.369) + (-366.745) + 0.325 = -793.853 eV to the level's depth.

A hole in Ag3's 3d shell, on a 3×3×2 mesh. The settings with the hole are below, and then the last cycles without it and with it.

```
ENCUT = 450
LREAL = Auto
NBANDS = 241
ISMEAR = 0
SIGMA = 0.03
NELECT = 464.0
METAGGA = R2SCAN
ICORELEVEL = 2
CLNT = 4
CLN = 3
CLL = 2
CLZ = 1

       N       E                     dE             d eps       ncg     rms          rms(c)
DAV:  12    -0.904368590683E+03   -0.26609E-05   -0.60949E-04  6336   0.708E-02    0.906E-02
DAV:  13    -0.904368602975E+03   -0.12292E-04   -0.30345E-04  4380   0.584E-02
   1 F= -.90436860E+03 E0= -.90436860E+03  d E =-.359609E-18
the core state eigenenergies are
  51-  1s -25427.4621  2s  -3760.8733  2p  -3378.5393  3s   -693.6866  3p   -566.8542
       3d   -366.7841

       N       E                     dE             d eps       ncg     rms          rms(c)
DAV:  14    -0.133173183030E+04    0.48291E-04   -0.10470E-03  6192   0.785E-02    0.802E-02
DAV:  15    -0.133173185435E+04   -0.24054E-04   -0.47523E-04  5272   0.680E-02
   1 F= -.13317319E+04 E0= -.13317319E+04  d E =-.314374E-30
```

VASP's list of core levels for the supercell without the hole has it at -366.7841 eV. So the hole adds (-1331.732) − (-904.369) + (-366.784) + 0.325 = -793.822 eV to the level's depth.

A hole in Ag4's 3d shell, on a 3×3×2 mesh. The settings with the hole are below, and then the last cycles without it and with it.

```
ENCUT = 450
LREAL = Auto
NBANDS = 241
ISMEAR = 0
SIGMA = 0.03
NELECT = 464.0
METAGGA = R2SCAN
ICORELEVEL = 2
CLNT = 4
CLN = 3
CLL = 2
CLZ = 1

       N       E                     dE             d eps       ncg     rms          rms(c)
DAV:  11    -0.904365836885E+03    0.84717E-05   -0.19829E-03  6526   0.121E-01    0.117E-01
DAV:  12    -0.904365847136E+03   -0.10251E-04   -0.37010E-04  4616   0.711E-02
   1 F= -.90436585E+03 E0= -.90436585E+03  d E =-.880957E-90
the core state eigenenergies are
  51-  1s -25427.8882  2s  -3761.3183  2p  -3378.9837  3s   -694.1247  3p   -567.2924
       3d   -367.2239

       N       E                     dE             d eps       ncg     rms          rms(c)
DAV:  13    -0.133133049866E+04    0.29848E-04   -0.63773E-04  5672   0.758E-02    0.824E-02
DAV:  14    -0.133133051599E+04   -0.17325E-04   -0.28911E-04  4256   0.522E-02
   1 F= -.13313305E+04 E0= -.13313305E+04  d E =-.175702E-22
```

VASP's list of core levels for the supercell without the hole has it at -367.2239 eV. So the hole adds (-1331.331) − (-904.366) + (-367.224) + 0.325 = -793.864 eV to the level's depth.

A hole in Au1's 4f shell, on a 3×3×2 mesh. The settings with the hole are below, and then the last cycles without it and with it.

```
ENCUT = 450
LREAL = Auto
NBANDS = 241
ISMEAR = 0
SIGMA = 0.03
NELECT = 464.0
METAGGA = R2SCAN
ICORELEVEL = 2
CLNT = 5
CLN = 4
CLL = 3
CLZ = 1

       N       E                     dE             d eps       ncg     rms          rms(c)
DAV:  11    -0.905771820250E+03    0.55887E-04   -0.73913E-04  6432   0.769E-02    0.738E-02
DAV:  12    -0.905771804139E+03    0.16111E-04   -0.13394E-04  2856   0.507E-02
   1 F= -.90577180E+03 E0= -.90577180E+03  d E =-.398942E-51
the core state eigenenergies are
  55-  1s -80956.4709  2s -14322.5022  2p -12389.3182  3s  -3396.4103  3p  -2834.1125
       3d  -2235.3591  4s   -744.8746  4p   -559.4460  4d   -336.5553  4f    -88.8001

       N       E                     dE             d eps       ncg     rms          rms(c)
DAV:  15    -0.127428689247E+04    0.10060E-05   -0.92569E-04  6608   0.846E-02    0.528E-02
DAV:  16    -0.127428689317E+04   -0.69461E-06   -0.76732E-05  2720   0.395E-02
   1 F= -.12742869E+04 E0= -.12742869E+04  d E =-.372769E-43
```

VASP's list of core levels for the supercell without the hole has it at -88.8001 eV. So the hole adds (-1274.287) − (-905.772) + (-88.800) + 0.325 = -456.990 eV to the level's depth.

A hole in Au2's 4f shell, on a 3×3×2 mesh. The settings with the hole are below, and then the last cycles without it and with it.

```
ENCUT = 450
LREAL = Auto
NBANDS = 241
ISMEAR = 0
SIGMA = 0.03
NELECT = 464.0
METAGGA = R2SCAN
ICORELEVEL = 2
CLNT = 5
CLN = 4
CLL = 3
CLZ = 1

       N       E                     dE             d eps       ncg     rms          rms(c)
DAV:  11    -0.905767515054E+03    0.73424E-04   -0.75359E-04  6640   0.772E-02    0.708E-02
DAV:  12    -0.905767473538E+03    0.41516E-04   -0.12603E-04  2792   0.498E-02
   1 F= -.90576747E+03 E0= -.90576747E+03  d E =-.197504E-40
the core state eigenenergies are
  55-  1s -80956.9411  2s -14322.9945  2p -12389.8107  3s  -3396.8932  3p  -2834.5953
       3d  -2235.8445  4s   -745.3446  4p   -559.9155  4d   -337.0250  4f    -89.2672

       N       E                     dE             d eps       ncg     rms          rms(c)
DAV:  15    -0.127378266235E+04   -0.13047E-04   -0.82461E-04  7104   0.967E-02    0.678E-02
DAV:  16    -0.127378265506E+04    0.72953E-05   -0.41186E-05  2720   0.336E-02
   1 F= -.12737827E+04 E0= -.12737827E+04  d E =-.281619E-65
```

VASP's list of core levels for the supercell without the hole has it at -89.2672 eV. So the hole adds (-1273.783) − (-905.767) + (-89.267) + 0.325 = -456.957 eV to the level's depth.

A hole in Au4's 4f shell, on a 3×3×2 mesh. The settings with the hole are below, and then the last cycles without it and with it.

```
ENCUT = 450
LREAL = Auto
NBANDS = 241
ISMEAR = 0
SIGMA = 0.03
NELECT = 464.0
METAGGA = R2SCAN
ICORELEVEL = 2
CLNT = 5
CLN = 4
CLL = 3
CLZ = 1

       N       E                     dE             d eps       ncg     rms          rms(c)
DAV:  11    -0.905765832670E+03    0.39382E-04   -0.88168E-04  7198   0.853E-02    0.604E-02
DAV:  12    -0.905765827323E+03    0.53465E-05   -0.12416E-04  2784   0.483E-02
   1 F= -.90576583E+03 E0= -.90576583E+03  d E =-.745379E-29
the core state eigenenergies are
  55-  1s -80957.0959  2s -14323.1507  2p -12389.9670  3s  -3397.0488  3p  -2834.7509
       3d  -2236.0003  4s   -745.4991  4p   -560.0700  4d   -337.1794  4f    -89.4214

       N       E                     dE             d eps       ncg     rms          rms(c)
DAV:  16    -0.127368745365E+04    0.50607E-04   -0.91042E-04  6368   0.764E-02    0.726E-02
DAV:  17    -0.127368745657E+04   -0.29284E-05   -0.10865E-04  3048   0.381E-02
   1 F= -.12736875E+04 E0= -.12736875E+04  d E =-.157768E-79
```

VASP's list of core levels for the supercell without the hole has it at -89.4214 eV. So the hole adds (-1273.687) − (-905.766) + (-89.421) + 0.325 = -457.018 eV to the level's depth.

A hole in Tl1's 4f shell, on a 3×3×2 mesh. The settings with the hole are below, and then the last cycles without it and with it.

```
ENCUT = 450
LREAL = Auto
NBANDS = 243
ISMEAR = 0
SIGMA = 0.03
NELECT = 468.0
METAGGA = R2SCAN
ICORELEVEL = 2
CLNT = 6
CLN = 4
CLL = 3
CLZ = 1

       N       E                     dE             d eps       ncg     rms          rms(c)
DAV:  11    -0.906241746180E+03    0.89008E-04   -0.89853E-04  7032   0.920E-02    0.495E-02
DAV:  12    -0.906241709102E+03    0.37078E-04   -0.18997E-04  3560   0.519E-02
   1 F= -.90624171E+03 E0= -.90624171E+03  d E =-.577098E-36
the core state eigenenergies are
  59-  1s -85807.5852  2s -15315.8950  2p -13179.8167  3s  -3670.9083  3p  -3054.4899
       3d  -2417.9786  4s   -826.1006  4p   -622.9775  4d   -384.7113  4f   -120.9421
       5p    -74.5967

       N       E                     dE             d eps       ncg     rms          rms(c)
DAV:  13    -0.115369672215E+04    0.44905E-04   -0.83139E-04  6240   0.833E-02    0.795E-02
DAV:  14    -0.115369673088E+04   -0.87311E-05   -0.10676E-04  2984   0.522E-02
   1 F= -.11536967E+04 E0= -.11536967E+04  d E =-.191474-108
```

VASP's list of core levels for the supercell without the hole has it at -120.9421 eV. So the hole adds (-1153.697) − (-906.242) + (-120.942) + 0.325 = -368.072 eV to the level's depth.

A hole in Tl2's 4f shell, on a 3×3×2 mesh. The settings with the hole are below, and then the last cycles without it and with it.

```
ENCUT = 450
LREAL = Auto
NBANDS = 243
ISMEAR = 0
SIGMA = 0.03
NELECT = 468.0
METAGGA = R2SCAN
ICORELEVEL = 2
CLNT = 6
CLN = 4
CLL = 3
CLZ = 1

       N       E                     dE             d eps       ncg     rms          rms(c)
DAV:  11    -0.906250441702E+03    0.76821E-04   -0.83524E-04  6732   0.879E-02    0.446E-02
DAV:  12    -0.906250412460E+03    0.29241E-04   -0.13948E-04  3144   0.478E-02
   1 F= -.90625041E+03 E0= -.90625041E+03  d E =-.363452E-33
the core state eigenenergies are
  59-  1s -85807.6327  2s -15315.9422  2p -13179.8639  3s  -3670.9551  3p  -3054.5367
       3d  -2418.0254  4s   -826.1468  4p   -623.0235  4d   -384.7573  4f   -120.9880
       5p    -74.6406

       N       E                     dE             d eps       ncg     rms          rms(c)
DAV:  13    -0.115363089423E+04    0.16351E-05   -0.10976E-03  6392   0.901E-02    0.795E-02
DAV:  14    -0.115363086807E+04    0.26160E-04   -0.22162E-04  3664   0.818E-02
   1 F= -.11536309E+04 E0= -.11536309E+04  d E =-.605017-129
```

VASP's list of core levels for the supercell without the hole has it at -120.9880 eV. So the hole adds (-1153.631) − (-906.250) + (-120.988) + 0.325 = -368.043 eV to the level's depth.

| Site | Depth (eV) | Hole taken from | What it adds (eV) | Sum (eV) |
| --- | --- | --- | --- | --- |
| O1 | 518.108 | O21 | -645.638 | -127.530 |
| O2 | 518.089 | O32 | -645.882 | -127.793 |
| O3 | 518.311 | O12 | -645.882 | -127.571 |
| O4 | 518.709 | O20 | -645.874 | -127.165 |
| O5 | 518.130 | O21 | -645.638 | -127.508 |
| O6 | 518.526 | O12 | -645.882 | -127.356 |
| O7 | 518.201 | O21 | -645.638 | -127.437 |
| O8 | 518.058 | O32 | -645.882 | -127.824 |
| O9 | 518.372 | O21 | -645.638 | -127.266 |
| O10 | 518.788 | O34 | -646.043 | -127.255 |
| O11 | 518.549 | O35 | -645.993 | -127.444 |
| O12 | 518.507 | O12 | -645.882 | -127.375 |
| O13 | 518.083 | O21 | -645.638 | -127.555 |
| O14 | 518.162 | O32 | -645.882 | -127.720 |
| O15 | 518.655 | O35 | -645.993 | -127.338 |
| O16 | 518.983 | O34 | -646.043 | -127.060 |
| O17 | 518.140 | O21 | -645.638 | -127.498 |
| O18 | 518.440 | O18 | -645.972 | -127.532 |
| O19 | 518.132 | O21 | -645.638 | -127.506 |
| O20 | 518.507 | O20 | -645.874 | -127.367 |
| O21 | 518.403 | O21 | -645.638 | -127.235 |
| O22 | 518.871 | O34 | -646.043 | -127.172 |
| O23 | 518.667 | O35 | -645.993 | -127.326 |
| O24 | 518.583 | O12 | -645.882 | -127.299 |
| O25 | 518.034 | O21 | -645.638 | -127.604 |
| O26 | 518.317 | O32 | -645.882 | -127.565 |
| O27 | 518.321 | O35 | -645.993 | -127.672 |
| O28 | 518.823 | O20 | -645.874 | -127.051 |
| O29 | 518.111 | O21 | -645.638 | -127.527 |
| O30 | 518.910 | O30 | -645.996 | -127.086 |
| O31 | 518.252 | O21 | -645.638 | -127.386 |
| O32 | 518.003 | O32 | -645.882 | -127.879 |
| O33 | 518.352 | O21 | -645.638 | -127.286 |
| O34 | 518.998 | O34 | -646.043 | -127.045 |
| O35 | 518.571 | O35 | -645.993 | -127.422 |
| O36 | 518.647 | O12 | -645.882 | -127.235 |
| K1 | 284.472 | K1 | -422.929 | -138.457 |
| K2 | 284.451 | K2 | -422.929 | -138.478 |
| V1 | 514.212 | V1 | -799.928 | -285.716 |
| V2 | 514.550 | V2 | -800.213 | -285.662 |
| V3 | 514.304 | V4 | -800.098 | -285.794 |
| V4 | 514.472 | V4 | -800.098 | -285.626 |
| V5 | 514.542 | V4 | -800.098 | -285.556 |
| V6 | 514.415 | V4 | -800.098 | -285.683 |
| V7 | 514.311 | V4 | -800.098 | -285.787 |
| V8 | 514.598 | V4 | -800.098 | -285.500 |
| V9 | 514.119 | V9 | -800.072 | -285.954 |
| V10 | 514.817 | V10 | -800.440 | -285.623 |
| V11 | 514.430 | V4 | -800.098 | -285.668 |
| V12 | 514.543 | V4 | -800.098 | -285.555 |
| Ag1 | 368.834 | Ag1 | -793.853 | -425.019 |
| Ag2 | 368.862 | Ag1 | -793.853 | -424.992 |
| Ag3 | 368.876 | Ag3 | -793.822 | -424.946 |
| Ag4 | 369.313 | Ag4 | -793.864 | -424.550 |
| Au1 | 90.809 | Au1 | -456.990 | -366.181 |
| Au2 | 91.266 | Au2 | -456.957 | -365.691 |
| Au3 | 91.416 | Au2 | -456.957 | -365.541 |
| Au4 | 91.416 | Au4 | -457.018 | -365.602 |
| Tl1 | 122.950 | Tl1 | -368.072 | -245.122 |
| Tl2 | 122.996 | Tl2 | -368.043 | -245.048 |

### KTlV6Ag2Au2O18, polymorph F1, ordering F1-1

Within 0.02 Å its space group is P1, and its cell of 60 atoms has these vectors in Å, which fix x, y and z: a₁ = (8.5914, 0.0290, 0.0490); a₂ = (-0.3983, 9.8365, 0.0085); a₃ = (-2.6603, -3.9056, 9.5320). Each atom's number in VASP's tables for this cell (a supercell has its own), its site and its fractional coordinates are:

(This output is printed above, under “Field gradients at the nuclei of KTlV6Ag2Au2O18, polymorph F1”.)

(This table is printed above, under “NMR shieldings of KTlV6Ag2Au2O18, polymorph F1”.)

The ground state in r²SCAN, on a 3×3×3 mesh, where the highest filled level is at 3.4542 and the lowest empty one at 5.0586 eV. Its core levels, by atom, are:

```
       N       E                     dE             d eps       ncg     rms          rms(c)
DAV:  12    -0.927555792650E+03   -0.70861E-05   -0.56383E-05  8760   0.588E-02
   1 F= -.92755579E+03 E0= -.92755579E+03  d E =-.117623E-91

the core state eigenenergies are
   1-  1s   -514.6707
   2-  1s   -514.6618
   3-  1s   -514.8364
   4-  1s   -515.2589
   5-  1s   -514.6177
   6-  1s   -514.9526
   7-  1s   -514.6717
   8-  1s   -514.4644
   9-  1s   -514.9216
  10-  1s   -515.3502
  11-  1s   -515.0160
  12-  1s   -514.9863
  13-  1s   -514.6041
  14-  1s   -514.6017
  15-  1s   -514.9961
  16-  1s   -515.8476
  17-  1s   -514.6033
  18-  1s   -515.0325
  19-  1s   -514.6251
  20-  1s   -514.7059
  21-  1s   -514.9996
  22-  1s   -515.3289
  23-  1s   -515.2487
  24-  1s   -515.0306
  25-  1s   -514.5777
  26-  1s   -515.1721
  27-  1s   -514.8821
  28-  1s   -515.2721
  29-  1s   -514.6515
  30-  1s   -515.1218
  31-  1s   -514.6921
  32-  1s   -514.5691
  33-  1s   -514.8382
  34-  1s   -515.5478
  35-  1s   -515.0698
  36-  1s   -515.3114
  37-  1s  -3549.4421  2s   -353.9632  2p   -280.9155
  38-  1s  -3549.5168  2s   -354.0352  2p   -280.9877
  39-  1s  -5403.3520  2s   -609.5518  2p   -510.7097
  40-  1s  -5403.6669  2s   -609.8825  2p   -511.0393
  41-  1s  -5403.4420  2s   -609.6431  2p   -510.8005
  42-  1s  -5403.6185  2s   -609.8416  2p   -510.9975
  43-  1s  -5403.5004  2s   -609.7095  2p   -510.8666
  44-  1s  -5403.6857  2s   -609.9210  2p   -511.0761
  45-  1s  -5403.3710  2s   -609.5882  2p   -510.7440
  46-  1s  -5403.8918  2s   -610.1248  2p   -511.2801
  47-  1s  -5403.3566  2s   -609.5583  2p   -510.7159
  48-  1s  -5403.7595  2s   -609.9758  2p   -511.1325
  49-  1s  -5403.7333  2s   -609.9647  2p   -511.1197
  50-  1s  -5403.5450  2s   -609.7755  2p   -510.9305
  51-  1s -25426.4758  2s  -3759.8784  2p  -3377.5484  3s   -692.6290  3p   -565.7968
       3d   -365.7329
  52-  1s -25426.1043  2s  -3759.4874  2p  -3377.1578  3s   -692.2459  3p   -565.4135
       3d   -365.3478
  53-  1s -25426.1224  2s  -3759.5039  2p  -3377.1744  3s   -692.2622  3p   -565.4298
       3d   -365.3641
  54-  1s -25426.1261  2s  -3759.5046  2p  -3377.1752  3s   -692.2628  3p   -565.4304
       3d   -365.3646
  55-  1s -80955.4394  2s -14321.4926  2p -12388.3087  3s  -3395.3949  3p  -2833.0970
       3d  -2234.3456  4s   -743.8520  4p   -558.4236  4d   -335.5336  4f    -87.7771
  56-  1s -80955.5111  2s -14321.5594  2p -12388.3754  3s  -3395.4638  3p  -2833.1659
       3d  -2234.4139  4s   -743.9239  4p   -558.4956  4d   -335.6056  4f    -87.8496
  57-  1s -80955.0729  2s -14321.1022  2p -12387.9181  3s  -3395.0144  3p  -2832.7166
       3d  -2233.9625  4s   -743.4851  4p   -558.0571  4d   -335.1669  4f    -87.4132
  58-  1s -80955.5442  2s -14321.5967  2p -12388.4127  3s  -3395.4990  3p  -2833.2011
       3d  -2234.4497  4s   -743.9560  4p   -558.5275  4d   -335.6375  4f    -87.8809
  59-  1s -85806.1253  2s -15314.4324  2p -13178.3543  3s  -3669.4417  3p  -3053.0232
       3d  -2416.5124  4s   -824.6279  4p   -621.5040  4d   -383.2374  4f   -119.4676
       5p    -73.1128
  60-  1s -85806.1517  2s -15314.4585  2p -13178.3804  3s  -3669.4676  3p  -3053.0491
       3d  -2416.5383  4s   -824.6535  4p   -621.5297  4d   -383.2629  4f   -119.4931
       5p    -73.1382
```

The ground state in LAK, on a 3×3×3 mesh, where the highest filled level is at 3.6414 and the lowest empty one at 5.3137 eV. Its core levels, by atom, are:

```
       N       E                     dE             d eps       ncg     rms          rms(c)
DAV:  15     0.123615439573E+03    0.30962E-05   -0.79451E-05 10800   0.616E-02
   1 F= 0.12361544E+03 E0= 0.12361544E+03  d E =-.485702-108

the core state eigenenergies are
   1-  1s   -515.1486
   2-  1s   -515.1947
   3-  1s   -515.3266
   4-  1s   -515.7405
   5-  1s   -515.0887
   6-  1s   -515.4856
   7-  1s   -515.1292
   8-  1s   -514.9830
   9-  1s   -515.3918
  10-  1s   -515.7710
  11-  1s   -515.5273
  12-  1s   -515.4473
  13-  1s   -515.0856
  14-  1s   -515.0971
  15-  1s   -515.4910
  16-  1s   -516.2562
  17-  1s   -515.0710
  18-  1s   -515.5406
  19-  1s   -515.0812
  20-  1s   -515.1666
  21-  1s   -515.4615
  22-  1s   -515.7345
  23-  1s   -515.7750
  24-  1s   -515.4977
  25-  1s   -515.0521
  26-  1s   -515.6329
  27-  1s   -515.3664
  28-  1s   -515.7271
  29-  1s   -515.1188
  30-  1s   -515.6141
  31-  1s   -515.1499
  32-  1s   -515.0530
  33-  1s   -515.3023
  34-  1s   -515.9745
  35-  1s   -515.5686
  36-  1s   -515.7813
  37-  1s  -3555.3929  2s   -356.8668  2p   -283.8617
  38-  1s  -3555.4654  2s   -356.9363  2p   -283.9316
  39-  1s  -5412.0842  2s   -613.5657  2p   -515.1582
  40-  1s  -5412.4158  2s   -613.9134  2p   -515.5051
  41-  1s  -5412.1841  2s   -613.6683  2p   -515.2602
  42-  1s  -5412.3695  2s   -613.8741  2p   -515.4651
  43-  1s  -5412.2388  2s   -613.7283  2p   -515.3204
  44-  1s  -5412.4382  2s   -613.9555  2p   -515.5459
  45-  1s  -5412.1184  2s   -613.6162  2p   -515.2070
  46-  1s  -5412.6595  2s   -614.1710  2p   -515.7620
  47-  1s  -5412.0906  2s   -613.5733  2p   -515.1657
  48-  1s  -5412.5072  2s   -614.0069  2p   -515.5985
  49-  1s  -5412.4938  2s   -614.0061  2p   -515.5963
  50-  1s  -5412.2978  2s   -613.8101  2p   -515.4003
  51-  1s -25447.6090  2s  -3771.3895  2p  -3390.1133  3s   -697.1398  3p   -570.3215
       3d   -370.5128
  52-  1s -25447.2349  2s  -3770.9966  2p  -3389.7206  3s   -696.7518  3p   -569.9334
       3d   -370.1237
  53-  1s -25447.2550  2s  -3771.0147  2p  -3389.7388  3s   -696.7700  3p   -569.9516
       3d   -370.1419
  54-  1s -25447.2698  2s  -3771.0265  2p  -3389.7507  3s   -696.7813  3p   -569.9628
       3d   -370.1530
  55-  1s -80989.3898  2s -14342.9054  2p -12411.8042  3s  -3404.9123  3p  -2843.1615
       3d  -2245.7341  4s   -748.3118  4p   -562.8242  4d   -339.9773  4f    -91.5786
  56-  1s -80989.4586  2s -14342.9691  2p -12411.8678  3s  -3404.9787  3p  -2843.2280
       3d  -2245.7999  4s   -748.3817  4p   -562.8941  4d   -340.0471  4f    -91.6492
  57-  1s -80988.9770  2s -14342.4666  2p -12411.3651  3s  -3404.4867  3p  -2842.7363
       3d  -2245.3057  4s   -747.9041  4p   -562.4164  4d   -339.5687  4f    -91.1741
  58-  1s -80989.4735  2s -14342.9882  2p -12411.8869  3s  -3404.9966  3p  -2843.2459
       3d  -2245.8182  4s   -748.3983  4p   -562.9109  4d   -340.0640  4f    -91.6658
  59-  1s -85840.8460  2s -15336.5408  2p -13202.7922  3s  -3679.3725  3p  -3063.5631
       3d  -2428.3822  4s   -829.2871  4p   -626.1024  4d   -387.9074  4f   -123.5829
       5p    -74.4358
  60-  1s -85840.8725  2s -15336.5669  2p -13202.8184  3s  -3679.3983  3p  -3063.5889
       3d  -2428.4080  4s   -829.3125  4p   -626.1277  4d   -387.9326  4f   -123.6081
       5p    -74.4597
```

A level's depth is the highest filled level less its own energy:

| Site | Shell | Depth in r²SCAN (eV) | Depth in LAK (eV) |
| --- | --- | --- | --- |
| O1 | 1s | 518.125 | 518.790 |
| O2 | 1s | 518.116 | 518.836 |
| O3 | 1s | 518.291 | 518.968 |
| O4 | 1s | 518.713 | 519.382 |
| O5 | 1s | 518.072 | 518.730 |
| O6 | 1s | 518.407 | 519.127 |
| O7 | 1s | 518.126 | 518.771 |
| O8 | 1s | 517.919 | 518.624 |
| O9 | 1s | 518.376 | 519.033 |
| O10 | 1s | 518.804 | 519.412 |
| O11 | 1s | 518.470 | 519.169 |
| O12 | 1s | 518.441 | 519.089 |
| O13 | 1s | 518.058 | 518.727 |
| O14 | 1s | 518.056 | 518.738 |
| O15 | 1s | 518.450 | 519.132 |
| O16 | 1s | 519.302 | 519.898 |
| O17 | 1s | 518.058 | 518.712 |
| O18 | 1s | 518.487 | 519.182 |
| O19 | 1s | 518.079 | 518.723 |
| O20 | 1s | 518.160 | 518.808 |
| O21 | 1s | 518.454 | 519.103 |
| O22 | 1s | 518.783 | 519.376 |
| O23 | 1s | 518.703 | 519.416 |
| O24 | 1s | 518.485 | 519.139 |
| O25 | 1s | 518.032 | 518.693 |
| O26 | 1s | 518.626 | 519.274 |
| O27 | 1s | 518.336 | 519.008 |
| O28 | 1s | 518.726 | 519.368 |
| O29 | 1s | 518.106 | 518.760 |
| O30 | 1s | 518.576 | 519.255 |
| O31 | 1s | 518.146 | 518.791 |
| O32 | 1s | 518.023 | 518.694 |
| O33 | 1s | 518.292 | 518.944 |
| O34 | 1s | 519.002 | 519.616 |
| O35 | 1s | 518.524 | 519.210 |
| O36 | 1s | 518.766 | 519.423 |
| K1 | 2p | 284.370 | 287.503 |
| K2 | 2p | 284.442 | 287.573 |
| V1 | 2p | 514.164 | 518.800 |
| V2 | 2p | 514.494 | 519.146 |
| V3 | 2p | 514.255 | 518.902 |
| V4 | 2p | 514.452 | 519.106 |
| V5 | 2p | 514.321 | 518.962 |
| V6 | 2p | 514.530 | 519.187 |
| V7 | 2p | 514.198 | 518.848 |
| V8 | 2p | 514.734 | 519.403 |
| V9 | 2p | 514.170 | 518.807 |
| V10 | 2p | 514.587 | 519.240 |
| V11 | 2p | 514.574 | 519.238 |
| V12 | 2p | 514.385 | 519.042 |
| Ag1 | 3d | 369.187 | 374.154 |
| Ag2 | 3d | 368.802 | 373.765 |
| Ag3 | 3d | 368.818 | 373.783 |
| Ag4 | 3d | 368.819 | 373.794 |
| Au1 | 4f | 91.231 | 95.220 |
| Au2 | 4f | 91.304 | 95.291 |
| Au3 | 4f | 90.867 | 94.816 |
| Au4 | 4f | 91.335 | 95.307 |
| Tl1 | 4f | 122.922 | 127.224 |
| Tl2 | 4f | 122.947 | 127.249 |

Its holes are made in a supercell of 60 atoms, in which a hole's images lie at least 8.6 Å away. The electron leaves the cell, whose charge a uniform background cancels.

The charge's images are screened by the electrons' permittivity, which r²SCAN gives, for independent particles and at zero frequency, as:

```
  frequency dependent      REAL DIELECTRIC FUNCTION (independent particle, no local field effects) density-density
     E(ev)        X           Y           Z
  ------------------------------------------------
    0.000000    6.652663    7.101494    6.512129
```

Only the diagonal is shown and used.

With it, Ewald's sum for a point charge in this supercell gives 0.326 eV, which the images have taken off the hole's energy and is added back.

A hole in O6's 1s shell, on a 3×3×2 mesh. The settings with the hole are below, and then the last cycles without it and with it.

```
ENCUT = 450
LREAL = Auto
NBANDS = 237
ISMEAR = 0
SIGMA = 0.03
METAGGA = R2SCAN
ICORELEVEL = 2
CLNT = 1
CLN = 1
CLL = 0
CLZ = 1
NELECT = 456.0

       N       E                     dE             d eps       ncg     rms          rms(c)
DAV:  10    -0.906453178478E+03    0.10177E-03   -0.16797E-03  6664   0.107E-01    0.564E-02
DAV:  11    -0.906453169787E+03    0.86912E-05   -0.32670E-04  4224   0.603E-02
   1 F= -.90645317E+03 E0= -.90645317E+03  d E =-.289256E-22
the core state eigenenergies are
   1-  1s   -516.5231

       N       E                     dE             d eps       ncg     rms          rms(c)
DAV:  35    -0.103620564431E+04    0.65251E-04   -0.13537E-04  2992   0.362E-02    0.165E-01
DAV:  36    -0.103620561879E+04    0.25516E-04   -0.82134E-05  2776   0.298E-02
   1 F= -.10362056E+04 E0= -.10362056E+04  d E =-.119712E-13
```

VASP's list of core levels for the supercell without the hole has it at -516.5231 eV. So the hole adds (-1036.206) − (-906.453) + (-516.523) + 0.326 = -645.950 eV to the level's depth.

A hole in O8's 1s shell, on a 3×3×2 mesh. The settings with the hole are below, and then the last cycles without it and with it.

```
ENCUT = 450
LREAL = Auto
NBANDS = 237
ISMEAR = 0
SIGMA = 0.03
METAGGA = R2SCAN
ICORELEVEL = 2
CLNT = 1
CLN = 1
CLL = 0
CLZ = 1
NELECT = 456.0

       N       E                     dE             d eps       ncg     rms          rms(c)
DAV:  10    -0.906445922121E+03    0.11058E-03   -0.21995E-03  6464   0.128E-01    0.753E-02
DAV:  11    -0.906445910052E+03    0.12069E-04   -0.55939E-04  5584   0.675E-02
   1 F= -.90644591E+03 E0= -.90644591E+03  d E =-.711208E-22
the core state eigenenergies are
   1-  1s   -516.0152

       N       E                     dE             d eps       ncg     rms          rms(c)
DAV:  27    -0.103655596737E+04    0.66958E-04   -0.26531E-04  4328   0.608E-02    0.320E-02
DAV:  28    -0.103655596031E+04    0.70644E-05   -0.19753E-04  3792   0.434E-02
   1 F= -.10365560E+04 E0= -.10365560E+04  d E =-.224506E-28
```

VASP's list of core levels for the supercell without the hole has it at -516.0152 eV. So the hole adds (-1036.556) − (-906.446) + (-516.015) + 0.326 = -645.800 eV to the level's depth.

A hole in O16's 1s shell, on a 3×3×2 mesh. The settings with the hole are below, and then the last cycles without it and with it.

```
ENCUT = 450
LREAL = Auto
NBANDS = 237
ISMEAR = 0
SIGMA = 0.03
METAGGA = R2SCAN
ICORELEVEL = 2
CLNT = 1
CLN = 1
CLL = 0
CLZ = 1
NELECT = 456.0

       N       E                     dE             d eps       ncg     rms          rms(c)
DAV:  10    -0.906427863075E+03    0.12070E-03   -0.18319E-03  6568   0.116E-01    0.702E-02
DAV:  11    -0.906427849219E+03    0.13856E-04   -0.51630E-04  5440   0.663E-02
   1 F= -.90642785E+03 E0= -.90642785E+03  d E =-.578962E-25
the core state eigenenergies are
   1-  1s   -517.4313

       N       E                     dE             d eps       ncg     rms          rms(c)
DAV:  16    -0.103523108792E+04    0.56039E-04   -0.73128E-04  6256   0.832E-02    0.751E-02
DAV:  17    -0.103523109760E+04   -0.96844E-05   -0.35356E-04  4552   0.590E-02
   1 F= -.10352311E+04 E0= -.10352311E+04  d E =-.167483E-29
```

VASP's list of core levels for the supercell without the hole has it at -517.4313 eV. So the hole adds (-1035.231) − (-906.428) + (-517.431) + 0.326 = -645.909 eV to the level's depth.

A hole in O25's 1s shell, on a 3×3×2 mesh. The settings with the hole are below, and then the last cycles without it and with it.

```
ENCUT = 450
LREAL = Auto
NBANDS = 237
ISMEAR = 0
SIGMA = 0.03
METAGGA = R2SCAN
ICORELEVEL = 2
CLNT = 1
CLN = 1
CLL = 0
CLZ = 1
NELECT = 456.0

       N       E                     dE             d eps       ncg     rms          rms(c)
DAV:  10    -0.906430669675E+03    0.13513E-03   -0.19985E-03  6552   0.119E-01    0.732E-02
DAV:  11    -0.906430653792E+03    0.15883E-04   -0.57083E-04  5704   0.696E-02
   1 F= -.90643065E+03 E0= -.90643065E+03  d E =-.333748E-21
the core state eigenenergies are
   1-  1s   -516.1410

       N       E                     dE             d eps       ncg     rms          rms(c)
DAV:  16    -0.103632573075E+04   -0.45193E-04   -0.41440E-03  6568   0.171E-01    0.127E-01
DAV:  17    -0.103632573834E+04   -0.75852E-05   -0.57656E-04  5392   0.747E-02
   1 F= -.10363257E+04 E0= -.10363257E+04  d E =-.667767E-18
```

VASP's list of core levels for the supercell without the hole has it at -516.1410 eV. So the hole adds (-1036.326) − (-906.431) + (-516.141) + 0.326 = -645.710 eV to the level's depth.

A hole in O26's 1s shell, on a 3×3×2 mesh. The settings with the hole are below, and then the last cycles without it and with it.

```
ENCUT = 450
LREAL = Auto
NBANDS = 237
ISMEAR = 0
SIGMA = 0.03
METAGGA = R2SCAN
ICORELEVEL = 2
CLNT = 1
CLN = 1
CLL = 0
CLZ = 1
NELECT = 456.0

       N       E                     dE             d eps       ncg     rms          rms(c)
DAV:  10    -0.906435538331E+03    0.13534E-03   -0.18836E-03  6472   0.118E-01    0.745E-02
DAV:  11    -0.906435521398E+03    0.16933E-04   -0.57409E-04  5680   0.695E-02
   1 F= -.90643552E+03 E0= -.90643552E+03  d E =-.105112E-21
the core state eigenenergies are
   1-  1s   -516.7398

       N       E                     dE             d eps       ncg     rms          rms(c)
DAV:  21    -0.103591597964E+04    0.12249E-03   -0.12693E-03  6408   0.115E-01    0.920E-02
DAV:  22    -0.103591593800E+04    0.41638E-04   -0.15364E-04  3400   0.531E-02
   1 F= -.10359159E+04 E0= -.10359159E+04  d E =-.666809E-27
```

VASP's list of core levels for the supercell without the hole has it at -516.7398 eV. So the hole adds (-1035.916) − (-906.436) + (-516.740) + 0.326 = -645.894 eV to the level's depth.

A hole in O27's 1s shell, on a 3×3×2 mesh. The settings with the hole are below, and then the last cycles without it and with it.

```
ENCUT = 450
LREAL = Auto
NBANDS = 237
ISMEAR = 0
SIGMA = 0.03
METAGGA = R2SCAN
ICORELEVEL = 2
CLNT = 1
CLN = 1
CLL = 0
CLZ = 1
NELECT = 456.0

       N       E                     dE             d eps       ncg     rms          rms(c)
DAV:  10    -0.906444759817E+03    0.98715E-04   -0.14138E-03  6520   0.101E-01    0.542E-02
DAV:  11    -0.906444739912E+03    0.19905E-04   -0.19964E-04  3336   0.519E-02
   1 F= -.90644474E+03 E0= -.90644474E+03  d E =-.150464E-20
the core state eigenenergies are
   1-  1s   -516.4378

       N       E                     dE             d eps       ncg     rms          rms(c)
DAV:  24    -0.103621038845E+04    0.40307E-03   -0.19975E-03  6576   0.202E-01    0.967E-02
DAV:  25    -0.103621041336E+04   -0.24905E-04   -0.59387E-04  5176   0.634E-02
   1 F= -.10362104E+04 E0= -.10362104E+04  d E =-.413465E-22
```

VASP's list of core levels for the supercell without the hole has it at -516.4378 eV. So the hole adds (-1036.210) − (-906.445) + (-516.438) + 0.326 = -645.878 eV to the level's depth.

A hole in O32's 1s shell, on a 3×3×2 mesh. The settings with the hole are below, and then the last cycles without it and with it.

```
ENCUT = 450
LREAL = Auto
NBANDS = 237
ISMEAR = 0
SIGMA = 0.03
METAGGA = R2SCAN
ICORELEVEL = 2
CLNT = 1
CLN = 1
CLL = 0
CLZ = 1
NELECT = 456.0

       N       E                     dE             d eps       ncg     rms          rms(c)
DAV:  10    -0.906445009252E+03    0.11815E-03   -0.16375E-03  6672   0.106E-01    0.569E-02
DAV:  11    -0.906445007952E+03    0.12994E-05   -0.37533E-04  4528   0.609E-02
   1 F= -.90644501E+03 E0= -.90644501E+03  d E =-.531483E-23
the core state eigenenergies are
   1-  1s   -516.1205

       N       E                     dE             d eps       ncg     rms          rms(c)
DAV:  26    -0.103650511715E+04    0.18941E-03   -0.49921E-04  5656   0.708E-02    0.137E-01
DAV:  27    -0.103650513521E+04   -0.18058E-04   -0.25524E-04  4160   0.586E-02
   1 F= -.10365051E+04 E0= -.10365051E+04  d E =-.700477E-22
```

VASP's list of core levels for the supercell without the hole has it at -516.1205 eV. So the hole adds (-1036.505) − (-906.445) + (-516.120) + 0.326 = -645.855 eV to the level's depth.

A hole in O36's 1s shell, on a 3×3×2 mesh. The settings with the hole are below, and then the last cycles without it and with it.

```
ENCUT = 450
LREAL = Auto
NBANDS = 237
ISMEAR = 0
SIGMA = 0.03
METAGGA = R2SCAN
ICORELEVEL = 2
CLNT = 1
CLN = 1
CLL = 0
CLZ = 1
NELECT = 456.0

       N       E                     dE             d eps       ncg     rms          rms(c)
DAV:  10    -0.906446429575E+03    0.46659E-04   -0.12007E-03  6408   0.922E-02    0.448E-02
DAV:  11    -0.906446422022E+03    0.75526E-05   -0.15084E-04  2912   0.498E-02
   1 F= -.90644642E+03 E0= -.90644642E+03  d E =-.841051E-21
the core state eigenenergies are
   1-  1s   -516.8849

       N       E                     dE             d eps       ncg     rms          rms(c)
DAV:  34    -0.103589035035E+04    0.96771E-03   -0.28511E-03  6592   0.211E-01    0.347E-01
DAV:  35    -0.103589037730E+04   -0.26952E-04   -0.48285E-04  4520   0.582E-02
   1 F= -.10358904E+04 E0= -.10358904E+04  d E =-.109292E-19
```

VASP's list of core levels for the supercell without the hole has it at -516.8849 eV. So the hole adds (-1035.890) − (-906.446) + (-516.885) + 0.326 = -646.003 eV to the level's depth.

A hole in K1's 2p shell, on a 3×3×2 mesh. The settings with the hole are below, and then the last cycles without it and with it.

```
ENCUT = 450
LREAL = Auto
NBANDS = 238
ISMEAR = 0
SIGMA = 0.03
NELECT = 458.0
METAGGA = R2SCAN
ICORELEVEL = 2
CLNT = 2
CLN = 2
CLL = 1
CLZ = 1

       N       E                     dE             d eps       ncg     rms          rms(c)
DAV:  12    -0.909000820893E+03   -0.35577E-04   -0.10309E-03  7048   0.922E-02    0.729E-02
DAV:  13    -0.909000845720E+03   -0.24827E-04   -0.39815E-04  4922   0.681E-02
   1 F= -.90900085E+03 E0= -.90900085E+03  d E =-.258721E-12
the core state eigenenergies are
  37-  1s  -3550.6574  2s   -355.1842  2p   -282.1359

       N       E                     dE             d eps       ncg     rms          rms(c)
DAV:  16    -0.105012785831E+04   -0.88242E-04   -0.12634E-03  5936   0.974E-02    0.161E-01
DAV:  17    -0.105012786853E+04   -0.10227E-04   -0.14007E-04  2920   0.503E-02
   1 F= -.10501279E+04 E0= -.10501279E+04  d E =-.797084E-14
```

VASP's list of core levels for the supercell without the hole has it at -282.1359 eV. So the hole adds (-1050.128) − (-909.001) + (-282.136) + 0.326 = -422.937 eV to the level's depth.

A hole in K2's 2p shell, on a 3×3×2 mesh. The settings with the hole are below, and then the last cycles without it and with it.

```
ENCUT = 450
LREAL = Auto
NBANDS = 238
ISMEAR = 0
SIGMA = 0.03
NELECT = 458.0
METAGGA = R2SCAN
ICORELEVEL = 2
CLNT = 2
CLN = 2
CLL = 1
CLZ = 1

       N       E                     dE             d eps       ncg     rms          rms(c)
DAV:  13    -0.908996553527E+03   -0.49488E-04   -0.73578E-04  6082   0.821E-02    0.642E-02
DAV:  14    -0.908996506785E+03    0.46742E-04   -0.13118E-04  2960   0.595E-02
   1 F= -.90899651E+03 E0= -.90899651E+03  d E =-.522536E-13
the core state eigenenergies are
  37-  1s  -3550.7322  2s   -355.2567  2p   -282.2086

       N       E                     dE             d eps       ncg     rms          rms(c)
DAV:  16    -0.105003810051E+04    0.16840E-04   -0.13899E-03  6720   0.904E-02    0.795E-02
DAV:  17    -0.105003806133E+04    0.39185E-04   -0.10835E-04  2976   0.498E-02
   1 F= -.10500381E+04 E0= -.10500381E+04  d E =-.872905E-33
```

VASP's list of core levels for the supercell without the hole has it at -282.2086 eV. So the hole adds (-1050.038) − (-908.997) + (-282.209) + 0.326 = -422.924 eV to the level's depth.

A hole in V1's 2p shell, on a 3×3×2 mesh. The settings with the hole are below, and then the last cycles without it and with it.

```
ENCUT = 450
LREAL = Auto
NBANDS = 238
ISMEAR = 0
SIGMA = 0.03
NELECT = 458.0
METAGGA = R2SCAN
ICORELEVEL = 2
CLNT = 3
CLN = 2
CLL = 1
CLZ = 1

       N       E                     dE             d eps       ncg     rms          rms(c)
DAV:  11    -0.908698727789E+03    0.12742E-03   -0.13614E-03  7774   0.127E-01    0.859E-02
DAV:  12    -0.908698745270E+03   -0.17481E-04   -0.14852E-04  2940   0.948E-02
   1 F= -.90869875E+03 E0= -.90869875E+03  d E =-.302935E-11
the core state eigenenergies are
  39-  1s  -5404.6552  2s   -610.8779  2p   -512.0326

       N       E                     dE             d eps       ncg     rms          rms(c)
DAV:  15    -0.119693382058E+04   -0.89070E-04   -0.48735E-04  5242   0.707E-02    0.543E-02
DAV:  16    -0.119693380493E+04    0.15646E-04   -0.67988E-05  2518   0.460E-02
   1 F= -.11969338E+04 E0= -.11969338E+04  d E =-.159632E-16
```

VASP's list of core levels for the supercell without the hole has it at -512.0326 eV. So the hole adds (-1196.934) − (-908.699) + (-512.033) + 0.326 = -799.942 eV to the level's depth.

A hole in V4's 2p shell, on a 3×3×2 mesh. The settings with the hole are below, and then the last cycles without it and with it.

```
ENCUT = 450
LREAL = Auto
NBANDS = 238
ISMEAR = 0
SIGMA = 0.03
NELECT = 458.0
METAGGA = R2SCAN
ICORELEVEL = 2
CLNT = 3
CLN = 2
CLL = 1
CLZ = 1

       N       E                     dE             d eps       ncg     rms          rms(c)
DAV:  11    -0.908698015515E+03    0.18236E-03   -0.14141E-03  7714   0.138E-01    0.943E-02
DAV:  12    -0.908698058732E+03   -0.43217E-04   -0.43126E-04  5226   0.100E-01
   1 F= -.90869806E+03 E0= -.90869806E+03  d E =-.939064E-12
the core state eigenenergies are
  39-  1s  -5404.9361  2s   -611.1821  2p   -512.3350

       N       E                     dE             d eps       ncg     rms          rms(c)
DAV:  15    -0.119679052628E+04    0.90014E-04   -0.69101E-04  4692   0.214E-01    0.678E-02
DAV:  16    -0.119679055662E+04   -0.30340E-04   -0.47756E-04  5682   0.607E-02
   1 F= -.11967906E+04 E0= -.11967906E+04  d E =-.246656E-07
```

VASP's list of core levels for the supercell without the hole has it at -512.3350 eV. So the hole adds (-1196.791) − (-908.698) + (-512.335) + 0.326 = -800.102 eV to the level's depth.

A hole in V8's 2p shell, on a 3×3×2 mesh. The settings with the hole are below, and then the last cycles without it and with it.

```
ENCUT = 450
LREAL = Auto
NBANDS = 238
ISMEAR = 0
SIGMA = 0.03
NELECT = 458.0
METAGGA = R2SCAN
ICORELEVEL = 2
CLNT = 3
CLN = 2
CLL = 1
CLZ = 1

       N       E                     dE             d eps       ncg     rms          rms(c)
DAV:  11    -0.908690883446E+03    0.12875E-03   -0.86569E-04  7046   0.865E-02    0.717E-02
DAV:  12    -0.908690860802E+03    0.22643E-04   -0.25776E-04  3638   0.728E-02
   1 F= -.90869086E+03 E0= -.90869086E+03  d E =-.416494E-15
the core state eigenenergies are
  39-  1s  -5405.2062  2s   -611.4607  2p   -512.6130

       N       E                     dE             d eps       ncg     rms          rms(c)
DAV:  14    -0.119672817199E+04   -0.21057E-07   -0.21239E-03  7560   0.154E-01    0.149E-01
DAV:  15    -0.119672818038E+04   -0.83932E-05   -0.49769E-04  4814   0.784E-02
   1 F= -.11967282E+04 E0= -.11967282E+04  d E =-.754430E-12
```

VASP's list of core levels for the supercell without the hole has it at -512.6130 eV. So the hole adds (-1196.728) − (-908.691) + (-512.613) + 0.326 = -800.325 eV to the level's depth.

A hole in V9's 2p shell, on a 3×3×2 mesh. The settings with the hole are below, and then the last cycles without it and with it.

```
ENCUT = 450
LREAL = Auto
NBANDS = 238
ISMEAR = 0
SIGMA = 0.03
NELECT = 458.0
METAGGA = R2SCAN
ICORELEVEL = 2
CLNT = 3
CLN = 2
CLL = 1
CLZ = 1

       N       E                     dE             d eps       ncg     rms          rms(c)
DAV:  11    -0.908696653381E+03    0.64202E-04   -0.13094E-03  7934   0.126E-01    0.897E-02
DAV:  12    -0.908696660109E+03   -0.67284E-05   -0.16766E-04  3062   0.987E-02
   1 F= -.90869666E+03 E0= -.90869666E+03  d E =-.310875E-12
the core state eigenenergies are
  39-  1s  -5404.6614  2s   -610.8856  2p   -512.0401

       N       E                     dE             d eps       ncg     rms          rms(c)
DAV:  15    -0.119702573479E+04   -0.97936E-04   -0.10054E-03  7216   0.114E-01    0.719E-02
DAV:  16    -0.119702569351E+04    0.41283E-04   -0.68926E-05  2562   0.597E-02
   1 F= -.11970257E+04 E0= -.11970257E+04  d E =-.210695E-17
```

VASP's list of core levels for the supercell without the hole has it at -512.0401 eV. So the hole adds (-1197.026) − (-908.697) + (-512.040) + 0.326 = -800.043 eV to the level's depth.

A hole in Ag1's 3d shell, on a 3×3×2 mesh. The settings with the hole are below, and then the last cycles without it and with it.

```
ENCUT = 450
LREAL = Auto
NBANDS = 241
ISMEAR = 0
SIGMA = 0.03
NELECT = 464.0
METAGGA = R2SCAN
ICORELEVEL = 2
CLNT = 4
CLN = 3
CLL = 2
CLZ = 1

       N       E                     dE             d eps       ncg     rms          rms(c)
DAV:  11    -0.904334537276E+03    0.47856E-04   -0.17297E-03  6276   0.112E-01    0.108E-01
DAV:  12    -0.904334567223E+03   -0.29947E-04   -0.48657E-04  5552   0.756E-02
   1 F= -.90433457E+03 E0= -.90433457E+03  d E =-.219993E-22
the core state eigenenergies are
  51-  1s -25427.7817  2s  -3761.2174  2p  -3378.8825  3s   -694.0252  3p   -567.1929
       3d   -367.1246

       N       E                     dE             d eps       ncg     rms          rms(c)
DAV:  13    -0.133144482752E+04   -0.96669E-04   -0.17966E-03  6280   0.105E-01    0.929E-02
DAV:  14    -0.133144485959E+04   -0.32072E-04   -0.38353E-04  4926   0.762E-02
   1 F= -.13314449E+04 E0= -.13314449E+04  d E =-.396174E-16
```

VASP's list of core levels for the supercell without the hole has it at -367.1246 eV. So the hole adds (-1331.445) − (-904.335) + (-367.125) + 0.326 = -793.909 eV to the level's depth.

A hole in Ag2's 3d shell, on a 3×3×2 mesh. The settings with the hole are below, and then the last cycles without it and with it.

```
ENCUT = 450
LREAL = Auto
NBANDS = 241
ISMEAR = 0
SIGMA = 0.03
NELECT = 464.0
METAGGA = R2SCAN
ICORELEVEL = 2
CLNT = 4
CLN = 3
CLL = 2
CLZ = 1

       N       E                     dE             d eps       ncg     rms          rms(c)
DAV:  11    -0.904337857003E+03    0.43988E-04   -0.14000E-03  6696   0.101E-01    0.983E-02
DAV:  12    -0.904337860533E+03   -0.35292E-05   -0.37953E-04  4880   0.649E-02
   1 F= -.90433786E+03 E0= -.90433786E+03  d E =-.183308E-18
the core state eigenenergies are
  51-  1s -25427.4143  2s  -3760.8299  2p  -3378.4955  3s   -693.6445  3p   -566.8121
       3d   -366.7421

       N       E                     dE             d eps       ncg     rms          rms(c)
DAV:  14    -0.133178279357E+04   -0.99329E-05   -0.15891E-03  6600   0.957E-02    0.821E-02
DAV:  15    -0.133178282929E+04   -0.35724E-04   -0.35062E-04  4528   0.674E-02
   1 F= -.13317828E+04 E0= -.13317828E+04  d E =-.184118E-40
```

VASP's list of core levels for the supercell without the hole has it at -366.7421 eV. So the hole adds (-1331.783) − (-904.338) + (-366.742) + 0.326 = -793.861 eV to the level's depth.

A hole in Ag3's 3d shell, on a 3×3×2 mesh. The settings with the hole are below, and then the last cycles without it and with it.

```
ENCUT = 450
LREAL = Auto
NBANDS = 241
ISMEAR = 0
SIGMA = 0.03
NELECT = 464.0
METAGGA = R2SCAN
ICORELEVEL = 2
CLNT = 4
CLN = 3
CLL = 2
CLZ = 1

       N       E                     dE             d eps       ncg     rms          rms(c)
DAV:  11    -0.904337741743E+03    0.31197E-04   -0.16027E-03  6616   0.106E-01    0.102E-01
DAV:  12    -0.904337756093E+03   -0.14349E-04   -0.41006E-04  5088   0.656E-02
   1 F= -.90433776E+03 E0= -.90433776E+03  d E =-.194497E-20
the core state eigenenergies are
  51-  1s -25427.4334  2s  -3760.8473  2p  -3378.5130  3s   -693.6615  3p   -566.8291
       3d   -366.7591

       N       E                     dE             d eps       ncg     rms          rms(c)
DAV:  14    -0.133176835607E+04   -0.21382E-04   -0.11776E-03  6440   0.835E-02    0.824E-02
DAV:  15    -0.133176838171E+04   -0.25645E-04   -0.29172E-04  4160   0.625E-02
   1 F= -.13317684E+04 E0= -.13317684E+04  d E =-.565427E-38
```

VASP's list of core levels for the supercell without the hole has it at -366.7591 eV. So the hole adds (-1331.768) − (-904.338) + (-366.759) + 0.326 = -793.864 eV to the level's depth.

A hole in Au1's 4f shell, on a 3×3×2 mesh. The settings with the hole are below, and then the last cycles without it and with it.

```
ENCUT = 450
LREAL = Auto
NBANDS = 241
ISMEAR = 0
SIGMA = 0.03
NELECT = 464.0
METAGGA = R2SCAN
ICORELEVEL = 2
CLNT = 5
CLN = 4
CLL = 3
CLZ = 1

       N       E                     dE             d eps       ncg     rms          rms(c)
DAV:  11    -0.905736382765E+03    0.22893E-04   -0.74766E-04  6960   0.819E-02    0.593E-02
DAV:  12    -0.905736376743E+03    0.60221E-05   -0.91369E-05  2720   0.451E-02
   1 F= -.90573638E+03 E0= -.90573638E+03  d E =-.121413E-50
the core state eigenenergies are
  55-  1s -80956.9359  2s -14322.9900  2p -12389.8061  3s  -3396.8889  3p  -2834.5910
       3d  -2235.8402  4s   -745.3406  4p   -559.9116  4d   -337.0211  4f    -89.2633

       N       E                     dE             d eps       ncg     rms          rms(c)
DAV:  15    -0.127376921313E+04    0.70617E-04   -0.16728E-04  3096   0.116E-01    0.194E-01
DAV:  16    -0.127376918130E+04    0.31834E-04   -0.38853E-04  5504   0.634E-02
   1 F= -.12737692E+04 E0= -.12737692E+04  d E =-.149753-100
```

VASP's list of core levels for the supercell without the hole has it at -89.2633 eV. So the hole adds (-1273.769) − (-905.736) + (-89.263) + 0.326 = -456.970 eV to the level's depth.

A hole in Au2's 4f shell, on a 3×3×2 mesh. The settings with the hole are below, and then the last cycles without it and with it.

```
ENCUT = 450
LREAL = Auto
NBANDS = 241
ISMEAR = 0
SIGMA = 0.03
NELECT = 464.0
METAGGA = R2SCAN
ICORELEVEL = 2
CLNT = 5
CLN = 4
CLL = 3
CLZ = 1

       N       E                     dE             d eps       ncg     rms          rms(c)
DAV:  11    -0.905736425526E+03    0.90920E-04   -0.93593E-04  7316   0.992E-02    0.676E-02
DAV:  12    -0.905736400127E+03    0.25398E-04   -0.14148E-04  2888   0.520E-02
   1 F= -.90573640E+03 E0= -.90573640E+03  d E =-.184517E-38
the core state eigenenergies are
  55-  1s -80957.0081  2s -14323.0571  2p -12389.8732  3s  -3396.9580  3p  -2834.6601
       3d  -2235.9087  4s   -745.4125  4p   -559.9836  4d   -337.0930  4f    -89.3358

       N       E                     dE             d eps       ncg     rms          rms(c)
DAV:  15    -0.127368361853E+04    0.81061E-04   -0.56916E-04  6096   0.101E-01    0.887E-02
DAV:  16    -0.127368363824E+04   -0.19710E-04   -0.41995E-04  4776   0.609E-02
   1 F= -.12736836E+04 E0= -.12736836E+04  d E =-.744115E-18
```

VASP's list of core levels for the supercell without the hole has it at -89.3358 eV. So the hole adds (-1273.684) − (-905.736) + (-89.336) + 0.326 = -456.957 eV to the level's depth.

A hole in Au3's 4f shell, on a 3×3×2 mesh. The settings with the hole are below, and then the last cycles without it and with it.

```
ENCUT = 450
LREAL = Auto
NBANDS = 241
ISMEAR = 0
SIGMA = 0.03
NELECT = 464.0
METAGGA = R2SCAN
ICORELEVEL = 2
CLNT = 5
CLN = 4
CLL = 3
CLZ = 1

       N       E                     dE             d eps       ncg     rms          rms(c)
DAV:  11    -0.905741171994E+03    0.41085E-05   -0.73480E-04  6648   0.779E-02    0.810E-02
DAV:  12    -0.905741168714E+03    0.32795E-05   -0.13116E-04  2976   0.509E-02
   1 F= -.90574117E+03 E0= -.90574117E+03  d E =-.128928E-43
the core state eigenenergies are
  55-  1s -80956.5596  2s -14322.5898  2p -12389.4058  3s  -3396.4990  3p  -2834.2012
       3d  -2235.4476  4s   -744.9647  4p   -559.5362  4d   -336.6456  4f    -88.8907

       N       E                     dE             d eps       ncg     rms          rms(c)
DAV:  13    -0.127414595712E+04    0.56465E-04   -0.28337E-03  7548   0.150E-01    0.101E-01
DAV:  14    -0.127414591341E+04    0.43712E-04   -0.25914E-04  3840   0.662E-02
   1 F= -.12741459E+04 E0= -.12741459E+04  d E =-.180074E-60
```

VASP's list of core levels for the supercell without the hole has it at -88.8907 eV. So the hole adds (-1274.146) − (-905.741) + (-88.891) + 0.326 = -456.970 eV to the level's depth.

A hole in Au4's 4f shell, on a 3×3×2 mesh. The settings with the hole are below, and then the last cycles without it and with it.

```
ENCUT = 450
LREAL = Auto
NBANDS = 241
ISMEAR = 0
SIGMA = 0.03
NELECT = 464.0
METAGGA = R2SCAN
ICORELEVEL = 2
CLNT = 5
CLN = 4
CLL = 3
CLZ = 1

       N       E                     dE             d eps       ncg     rms          rms(c)
DAV:  11    -0.905735196393E+03    0.13799E-04   -0.84392E-04  7238   0.822E-02    0.598E-02
DAV:  12    -0.905735194781E+03    0.16116E-05   -0.85504E-05  2720   0.423E-02
   1 F= -.90573519E+03 E0= -.90573519E+03  d E =-.874593E-46
the core state eigenenergies are
  55-  1s -80957.0429  2s -14323.0963  2p -12389.9125  3s  -3396.9953  3p  -2834.6973
       3d  -2235.9465  4s   -745.4468  4p   -560.0177  4d   -337.1272  4f    -89.3694

       N       E                     dE             d eps       ncg     rms          rms(c)
DAV:  14    -0.127373148730E+04    0.84650E-04   -0.24764E-03  7736   0.185E-01    0.234E-01
DAV:  15    -0.127373145973E+04    0.27575E-04   -0.36100E-04  4816   0.706E-02
   1 F= -.12737315E+04 E0= -.12737315E+04  d E =-.308989E-15
```

VASP's list of core levels for the supercell without the hole has it at -89.3694 eV. So the hole adds (-1273.731) − (-905.735) + (-89.369) + 0.326 = -457.040 eV to the level's depth.

A hole in Tl1's 4f shell, on a 3×3×2 mesh. The settings with the hole are below, and then the last cycles without it and with it.

```
ENCUT = 450
LREAL = Auto
NBANDS = 243
ISMEAR = 0
SIGMA = 0.03
NELECT = 468.0
METAGGA = R2SCAN
ICORELEVEL = 2
CLNT = 6
CLN = 4
CLL = 3
CLZ = 1

       N       E                     dE             d eps       ncg     rms          rms(c)
DAV:  11    -0.906210686603E+03    0.60805E-04   -0.92987E-04  6732   0.958E-02    0.892E-02
DAV:  12    -0.906210703222E+03   -0.16618E-04   -0.50834E-04  5744   0.727E-02
   1 F= -.90621070E+03 E0= -.90621070E+03  d E =-.961782E-52
the core state eigenenergies are
  59-  1s -85807.5874  2s -15315.8973  2p -13179.8190  3s  -3670.9106  3p  -3054.4921
       3d  -2417.9809  4s   -826.1028  4p   -622.9796  4d   -384.7135  4f   -120.9442
       5p    -74.5982

       N       E                     dE             d eps       ncg     rms          rms(c)
DAV:  13    -0.115366717584E+04    0.82653E-04   -0.12864E-03  6668   0.103E-01    0.758E-02
DAV:  14    -0.115366718150E+04   -0.56599E-05   -0.16500E-04  3160   0.564E-02
   1 F= -.11536672E+04 E0= -.11536672E+04  d E =-.463181E-13
```

VASP's list of core levels for the supercell without the hole has it at -120.9442 eV. So the hole adds (-1153.667) − (-906.211) + (-120.944) + 0.326 = -368.075 eV to the level's depth.

A hole in Tl2's 4f shell, on a 3×3×2 mesh. The settings with the hole are below, and then the last cycles without it and with it.

```
ENCUT = 450
LREAL = Auto
NBANDS = 243
ISMEAR = 0
SIGMA = 0.03
NELECT = 468.0
METAGGA = R2SCAN
ICORELEVEL = 2
CLNT = 6
CLN = 4
CLL = 3
CLZ = 1

       N       E                     dE             d eps       ncg     rms          rms(c)
DAV:  11    -0.906213862834E+03    0.21995E-04   -0.10990E-03  7072   0.100E-01    0.975E-02
DAV:  12    -0.906213895585E+03   -0.32750E-04   -0.37132E-04  4680   0.694E-02
   1 F= -.90621390E+03 E0= -.90621390E+03  d E =-.603752E-51
the core state eigenenergies are
  59-  1s -85807.6133  2s -15315.9229  2p -13179.8446  3s  -3670.9360  3p  -3054.5176
       3d  -2418.0063  4s   -826.1280  4p   -623.0049  4d   -384.7387  4f   -120.9694
       5p    -74.6232

       N       E                     dE             d eps       ncg     rms          rms(c)
DAV:  13    -0.115363215747E+04    0.32948E-04   -0.13872E-03  6456   0.104E-01    0.826E-02
DAV:  14    -0.115363213645E+04    0.21019E-04   -0.21277E-04  3736   0.685E-02
   1 F= -.11536321E+04 E0= -.11536321E+04  d E =-.407108E-16
```

VASP's list of core levels for the supercell without the hole has it at -120.9694 eV. So the hole adds (-1153.632) − (-906.214) + (-120.969) + 0.326 = -368.062 eV to the level's depth.

| Site | Depth (eV) | Hole taken from | What it adds (eV) | Sum (eV) |
| --- | --- | --- | --- | --- |
| O1 | 518.125 | O25 | -645.710 | -127.585 |
| O2 | 518.116 | O8 | -645.800 | -127.684 |
| O3 | 518.291 | O27 | -645.878 | -127.587 |
| O4 | 518.713 | O26 | -645.894 | -127.181 |
| O5 | 518.072 | O25 | -645.710 | -127.638 |
| O6 | 518.407 | O6 | -645.950 | -127.543 |
| O7 | 518.126 | O25 | -645.710 | -127.584 |
| O8 | 517.919 | O8 | -645.800 | -127.881 |
| O9 | 518.376 | O25 | -645.710 | -127.335 |
| O10 | 518.804 | O36 | -646.003 | -127.199 |
| O11 | 518.470 | O27 | -645.878 | -127.408 |
| O12 | 518.441 | O36 | -646.003 | -127.563 |
| O13 | 518.058 | O25 | -645.710 | -127.652 |
| O14 | 518.056 | O32 | -645.855 | -127.799 |
| O15 | 518.450 | O27 | -645.878 | -127.427 |
| O16 | 519.302 | O16 | -645.909 | -126.607 |
| O17 | 518.058 | O25 | -645.710 | -127.653 |
| O18 | 518.487 | O27 | -645.878 | -127.391 |
| O19 | 518.079 | O25 | -645.710 | -127.631 |
| O20 | 518.160 | O32 | -645.855 | -127.695 |
| O21 | 518.454 | O25 | -645.710 | -127.257 |
| O22 | 518.783 | O36 | -646.003 | -127.220 |
| O23 | 518.703 | O27 | -645.878 | -127.175 |
| O24 | 518.485 | O36 | -646.003 | -127.518 |
| O25 | 518.032 | O25 | -645.710 | -127.678 |
| O26 | 518.626 | O26 | -645.894 | -127.268 |
| O27 | 518.336 | O27 | -645.878 | -127.541 |
| O28 | 518.726 | O26 | -645.894 | -127.168 |
| O29 | 518.106 | O25 | -645.710 | -127.605 |
| O30 | 518.576 | O36 | -646.003 | -127.427 |
| O31 | 518.146 | O25 | -645.710 | -127.564 |
| O32 | 518.023 | O32 | -645.855 | -127.832 |
| O33 | 518.292 | O25 | -645.710 | -127.418 |
| O34 | 519.002 | O36 | -646.003 | -127.001 |
| O35 | 518.524 | O27 | -645.878 | -127.354 |
| O36 | 518.766 | O36 | -646.003 | -127.238 |
| K1 | 284.370 | K1 | -422.937 | -138.567 |
| K2 | 284.442 | K2 | -422.924 | -138.483 |
| V1 | 514.164 | V1 | -799.942 | -285.778 |
| V2 | 514.494 | V4 | -800.102 | -285.608 |
| V3 | 514.255 | V1 | -799.942 | -285.687 |
| V4 | 514.452 | V4 | -800.102 | -285.650 |
| V5 | 514.321 | V4 | -800.102 | -285.781 |
| V6 | 514.530 | V4 | -800.102 | -285.571 |
| V7 | 514.198 | V9 | -800.043 | -285.845 |
| V8 | 514.734 | V8 | -800.325 | -285.590 |
| V9 | 514.170 | V9 | -800.043 | -285.873 |
| V10 | 514.587 | V4 | -800.102 | -285.515 |
| V11 | 514.574 | V4 | -800.102 | -285.528 |
| V12 | 514.385 | V4 | -800.102 | -285.717 |
| Ag1 | 369.187 | Ag1 | -793.909 | -424.722 |
| Ag2 | 368.802 | Ag2 | -793.861 | -425.059 |
| Ag3 | 368.818 | Ag3 | -793.864 | -425.046 |
| Ag4 | 368.819 | Ag2 | -793.861 | -425.043 |
| Au1 | 91.231 | Au1 | -456.970 | -365.739 |
| Au2 | 91.304 | Au2 | -456.957 | -365.653 |
| Au3 | 90.867 | Au3 | -456.970 | -366.102 |
| Au4 | 91.335 | Au4 | -457.040 | -365.705 |
| Tl1 | 122.922 | Tl1 | -368.075 | -245.153 |
| Tl2 | 122.947 | Tl2 | -368.062 | -245.115 |

### KV3O8, a competing phase

Within 0.02 Å its space group is P21/m, and its cell of 24 atoms has these vectors in Å, which fix x, y and z: a₁ = (-4.9588, 0.0000, 0.0199); a₂ = (0.8936, 0.0000, -7.4766); a₃ = (0.0000, -8.2723, 0.0000). Each atom's number in VASP's tables for this cell (a supercell has its own), its site and its fractional coordinates are:

(This output is printed above, under “NMR shieldings of KTlV6Ag2Au2O18, polymorph F1”.)

(This table is printed above, under “NMR shieldings of KTlV6Ag2Au2O18, polymorph F1”.)

The ground state in r²SCAN, on a 5×3×3 mesh, where the highest filled level is at 1.9880 and the lowest empty one at 4.3253 eV. Its core levels, by atom, are:

```
       N       E                     dE             d eps       ncg     rms          rms(c)
DAV:  12    -0.270485246145E+03    0.17689E-05   -0.53026E-06  2984   0.437E-02
   1 F= -.27048525E+03 E0= -.27048525E+03  d E =-.194972E-39

the core state eigenenergies are
   1-  1s   -515.1188
   2-  1s   -515.1188
   3-  1s   -515.8440
   4-  1s   -515.0841
   5-  1s   -515.2165
   6-  1s   -515.1188
   7-  1s   -515.8440
   8-  1s   -515.2165
   9-  1s   -515.0841
  10-  1s   -514.9722
  11-  1s   -515.2165
  12-  1s   -515.0841
  13-  1s   -515.0841
  14-  1s   -514.9722
  15-  1s   -515.2165
  16-  1s   -515.1188
  17-  1s  -3549.9698  2s   -354.4704  2p   -281.4248
  18-  1s  -3549.9698  2s   -354.4704  2p   -281.4248
  19-  1s  -5403.7815  2s   -609.9953  2p   -511.1520
  20-  1s  -5403.7815  2s   -609.9953  2p   -511.1520
  21-  1s  -5404.3127  2s   -610.5974  2p   -511.7486
  22-  1s  -5403.7815  2s   -609.9953  2p   -511.1520
  23-  1s  -5404.3127  2s   -610.5974  2p   -511.7486
  24-  1s  -5403.7815  2s   -609.9953  2p   -511.1520
```

The ground state in LAK, on a 5×3×3 mesh, where the highest filled level is at 2.0929 and the lowest empty one at 4.5326 eV. Its core levels, by atom, are:

```
       N       E                     dE             d eps       ncg     rms          rms(c)
DAV:  13    -0.156046908123E+03   -0.24835E-06   -0.37271E-06  2944   0.323E-02
   1 F= -.15604691E+03 E0= -.15604691E+03  d E =-.416586E-35

the core state eigenenergies are
   1-  1s   -515.6542
   2-  1s   -515.6542
   3-  1s   -516.4568
   4-  1s   -515.6358
   5-  1s   -515.8488
   6-  1s   -515.6542
   7-  1s   -516.4568
   8-  1s   -515.8488
   9-  1s   -515.6358
  10-  1s   -515.5007
  11-  1s   -515.8488
  12-  1s   -515.6358
  13-  1s   -515.6358
  14-  1s   -515.5007
  15-  1s   -515.8488
  16-  1s   -515.6542
  17-  1s  -3555.9422  2s   -357.3937  2p   -284.3908
  18-  1s  -3555.9422  2s   -357.3937  2p   -284.3908
  19-  1s  -5412.5819  2s   -614.0760  2p   -515.6678
  20-  1s  -5412.5819  2s   -614.0760  2p   -515.6678
  21-  1s  -5413.1444  2s   -614.7033  2p   -516.2910
  22-  1s  -5412.5819  2s   -614.0760  2p   -515.6678
  23-  1s  -5413.1444  2s   -614.7033  2p   -516.2910
  24-  1s  -5412.5819  2s   -614.0760  2p   -515.6678
```

A level's depth is the highest filled level less its own energy:

| Site | Shell | Depth in r²SCAN (eV) | Depth in LAK (eV) |
| --- | --- | --- | --- |
| O1 | 1s | 517.107 | 517.747 |
| O2 | 1s | 517.832 | 518.550 |
| O3 | 1s | 517.072 | 517.729 |
| O4 | 1s | 517.205 | 517.942 |
| O5 | 1s | 516.960 | 517.594 |
| K1 | 2p | 283.413 | 286.484 |
| V1 | 2p | 513.140 | 517.761 |
| V2 | 2p | 513.737 | 518.384 |

Its holes are made in a supercell of 48 atoms, in which a hole's images lie at least 8.5 Å away. The electron leaves the cell, whose charge a uniform background cancels.

The charge's images are screened by the electrons' permittivity, which r²SCAN gives, for independent particles and at zero frequency, as:

```
  frequency dependent      REAL DIELECTRIC FUNCTION (independent particle, no local field effects) density-density
     E(ev)        X           Y           Z          XY          YZ          ZX
  --------------------------------------------------------------------------------------------------------------
    0.000000    5.874535    5.768623    4.886092    0.000000    0.000000    0.257445
```

With it, Ewald's sum for a point charge in this supercell gives 0.445 eV, which the images have taken off the hole's energy and is added back.

A hole in O1's 1s shell, on a 3×2×2 mesh. The settings with the hole are below, and then the last cycles without it and with it.

```
ENCUT = 450
LREAL = Auto
NBANDS = 184
ISMEAR = 0
SIGMA = 0.03
METAGGA = R2SCAN
ICORELEVEL = 2
CLNT = 1
CLN = 1
CLL = 0
CLZ = 1
NELECT = 352.0

       N       E                     dE             d eps       ncg     rms          rms(c)
DAV:  11    -0.502995605387E+03    0.88538E-04   -0.27708E-04  2824   0.698E-02    0.635E-02
DAV:  12    -0.502995558368E+03    0.47019E-04   -0.12000E-04  1928   0.396E-02
   1 F= -.50299556E+03 E0= -.50299556E+03  d E =-.140880E-27
the core state eigenenergies are
   1-  1s   -517.9212

       N       E                     dE             d eps       ncg     rms          rms(c)
DAV:  15    -0.631174935340E+03    0.12322E-04   -0.65750E-04  3536   0.882E-02    0.429E-02
DAV:  16    -0.631174941881E+03   -0.65408E-05   -0.18302E-04  2192   0.556E-02
   1 F= -.63117494E+03 E0= -.63117494E+03  d E =-.163553E-24
```

VASP's list of core levels for the supercell without the hole has it at -517.9212 eV. So the hole adds (-631.175) − (-502.996) + (-517.921) + 0.445 = -645.656 eV to the level's depth.

A hole in O2's 1s shell, on a 3×2×2 mesh. The settings with the hole are below, and then the last cycles without it and with it.

```
ENCUT = 450
LREAL = Auto
NBANDS = 184
ISMEAR = 0
SIGMA = 0.03
METAGGA = R2SCAN
ICORELEVEL = 2
CLNT = 1
CLN = 1
CLL = 0
CLZ = 1
NELECT = 352.0

       N       E                     dE             d eps       ncg     rms          rms(c)
DAV:  12    -0.503031678922E+03    0.62129E-04   -0.10718E-04  1608   0.419E-02    0.611E-02
DAV:  13    -0.503031661854E+03    0.17068E-04   -0.27822E-04  2464   0.404E-02
   1 F= -.50303166E+03 E0= -.50303166E+03  d E =-.125872E-27
the core state eigenenergies are
   1-  1s   -518.6509

       N       E                     dE             d eps       ncg     rms          rms(c)
DAV:  31    -0.630588581139E+03    0.52315E-03   -0.11306E-03  3256   0.106E-01    0.513E-01
DAV:  32    -0.630588549161E+03    0.31979E-04   -0.26577E-04  2616   0.655E-02
   1 F= -.63058855E+03 E0= -.63058855E+03  d E =-.144133E-27
```

VASP's list of core levels for the supercell without the hole has it at -518.6509 eV. So the hole adds (-630.589) − (-503.032) + (-518.651) + 0.445 = -645.763 eV to the level's depth.

A hole in O4's 1s shell, on a 3×2×2 mesh. The settings with the hole are below, and then the last cycles without it and with it.

```
ENCUT = 450
LREAL = Auto
NBANDS = 184
ISMEAR = 0
SIGMA = 0.03
METAGGA = R2SCAN
ICORELEVEL = 2
CLNT = 1
CLN = 1
CLL = 0
CLZ = 1
NELECT = 352.0

       N       E                     dE             d eps       ncg     rms          rms(c)
DAV:  12    -0.503027237811E+03    0.61936E-04   -0.10983E-04  1816   0.422E-02    0.597E-02
DAV:  13    -0.503027218494E+03    0.19316E-04   -0.17219E-04  2280   0.379E-02
   1 F= -.50302722E+03 E0= -.50302722E+03  d E =-.382812E-27
the core state eigenenergies are
   1-  1s   -518.0209

       N       E                     dE             d eps       ncg     rms          rms(c)
DAV:  21    -0.631170180914E+03    0.93350E-04   -0.38265E-04  3424   0.686E-02    0.614E-02
DAV:  22    -0.631170169605E+03    0.11310E-04   -0.73684E-05  1888   0.339E-02
   1 F= -.63117017E+03 E0= -.63117017E+03  d E =-.191321E-16
```

VASP's list of core levels for the supercell without the hole has it at -518.0209 eV. So the hole adds (-631.170) − (-503.027) + (-518.021) + 0.445 = -645.719 eV to the level's depth.

A hole in O5's 1s shell, on a 3×2×2 mesh. The settings with the hole are below, and then the last cycles without it and with it.

```
ENCUT = 450
LREAL = Auto
NBANDS = 184
ISMEAR = 0
SIGMA = 0.03
METAGGA = R2SCAN
ICORELEVEL = 2
CLNT = 1
CLN = 1
CLL = 0
CLZ = 1
NELECT = 352.0

       N       E                     dE             d eps       ncg     rms          rms(c)
DAV:  12    -0.503006301683E+03    0.81897E-04   -0.19416E-04  2088   0.471E-02    0.579E-02
DAV:  13    -0.503006280549E+03    0.21135E-04   -0.15447E-04  1896   0.372E-02
   1 F= -.50300628E+03 E0= -.50300628E+03  d E =-.100307E-24
the core state eigenenergies are
   1-  1s   -517.7672

       N       E                     dE             d eps       ncg     rms          rms(c)
DAV:  16    -0.631296658742E+03    0.59115E-04   -0.44338E-04  2832   0.755E-02    0.360E-02
DAV:  17    -0.631296641738E+03    0.17004E-04   -0.79742E-05  1560   0.362E-02
   1 F= -.63129664E+03 E0= -.63129664E+03  d E =-.172479E-14
```

VASP's list of core levels for the supercell without the hole has it at -517.7672 eV. So the hole adds (-631.297) − (-503.006) + (-517.767) + 0.445 = -645.613 eV to the level's depth.

A hole in K1's 2p shell, on a 3×2×2 mesh. The settings with the hole are below, and then the last cycles without it and with it.

```
ENCUT = 450
LREAL = Auto
NBANDS = 185
ISMEAR = 0
SIGMA = 0.03
NELECT = 354.0
METAGGA = R2SCAN
ICORELEVEL = 2
CLNT = 2
CLN = 2
CLL = 1
CLZ = 1

       N       E                     dE             d eps       ncg     rms          rms(c)
DAV:  12    -0.505530774201E+03    0.65673E-04   -0.32423E-04  2752   0.544E-02    0.464E-02
DAV:  13    -0.505530777694E+03   -0.34927E-05   -0.22427E-04  2312   0.506E-02
   1 F= -.50553078E+03 E0= -.50553078E+03  d E =-.210221E-12
the core state eigenenergies are
  33-  1s  -3552.3564  2s   -356.8635  2p   -283.8172

       N       E                     dE             d eps       ncg     rms          rms(c)
DAV:  16    -0.644821378393E+03   -0.52998E-04   -0.12956E-03  3056   0.995E-02    0.693E-02
DAV:  17    -0.644821387772E+03   -0.93787E-05   -0.20055E-04  2216   0.577E-02
   1 F= -.64482139E+03 E0= -.64482139E+03  d E =-.242349E-12
```

VASP's list of core levels for the supercell without the hole has it at -283.8172 eV. So the hole adds (-644.821) − (-505.531) + (-283.817) + 0.445 = -422.663 eV to the level's depth.

A hole in V1's 2p shell, on a 3×2×2 mesh. The settings with the hole are below, and then the last cycles without it and with it.

```
ENCUT = 450
LREAL = Auto
NBANDS = 185
ISMEAR = 0
SIGMA = 0.03
NELECT = 354.0
METAGGA = R2SCAN
ICORELEVEL = 2
CLNT = 3
CLN = 2
CLL = 1
CLZ = 1

       N       E                     dE             d eps       ncg     rms          rms(c)
DAV:  10    -0.505270165059E+03    0.87870E-04   -0.37404E-04  3176   0.782E-02    0.394E-02
DAV:  11    -0.505270155023E+03    0.10036E-04   -0.28592E-04  3016   0.621E-02
   1 F= -.50527016E+03 E0= -.50527016E+03  d E =-.920091E-42
the core state eigenenergies are
  37-  1s  -5406.3081  2s   -612.5450  2p   -513.6985

       N       E                     dE             d eps       ncg     rms          rms(c)
DAV:  16    -0.791761908317E+03    0.92239E-04   -0.10469E-03  4232   0.120E-01    0.671E-02
DAV:  17    -0.791761881059E+03    0.27257E-04   -0.17268E-04  2392   0.751E-02
   1 F= -.79176188E+03 E0= -.79176188E+03  d E =-.732341E-24
```

VASP's list of core levels for the supercell without the hole has it at -513.6985 eV. So the hole adds (-791.762) − (-505.270) + (-513.698) + 0.445 = -799.745 eV to the level's depth.

A hole in V2's 2p shell, on a 3×2×2 mesh. The settings with the hole are below, and then the last cycles without it and with it.

```
ENCUT = 450
LREAL = Auto
NBANDS = 185
ISMEAR = 0
SIGMA = 0.03
NELECT = 354.0
METAGGA = R2SCAN
ICORELEVEL = 2
CLNT = 3
CLN = 2
CLL = 1
CLZ = 1

       N       E                     dE             d eps       ncg     rms          rms(c)
DAV:  10    -0.505271262414E+03    0.10930E-03   -0.52418E-04  3008   0.941E-02    0.426E-02
DAV:  11    -0.505271253780E+03    0.86348E-05   -0.27558E-04  2384   0.654E-02
   1 F= -.50527125E+03 E0= -.50527125E+03  d E =-.798693E-41
the core state eigenenergies are
  37-  1s  -5406.8420  2s   -613.1483  2p   -514.2964

       N       E                     dE             d eps       ncg     rms          rms(c)
DAV:  14    -0.791260317565E+03    0.15037E-03   -0.15450E-03  3920   0.135E-01    0.112E-01
DAV:  15    -0.791260275708E+03    0.41857E-04   -0.46685E-04  3296   0.974E-02
   1 F= -.79126028E+03 E0= -.79126028E+03  d E =-.482278E-33
```

VASP's list of core levels for the supercell without the hole has it at -514.2964 eV. So the hole adds (-791.260) − (-505.271) + (-514.296) + 0.445 = -799.841 eV to the level's depth.

| Site | Depth (eV) | Hole taken from | What it adds (eV) | Sum (eV) |
| --- | --- | --- | --- | --- |
| O1 | 517.107 | O1 | -645.656 | -128.549 |
| O2 | 517.832 | O2 | -645.763 | -127.931 |
| O3 | 517.072 | O5 | -645.613 | -128.541 |
| O4 | 517.205 | O4 | -645.719 | -128.515 |
| O5 | 516.960 | O5 | -645.613 | -128.653 |
| K1 | 283.413 | K1 | -422.663 | -139.250 |
| V1 | 513.140 | V1 | -799.745 | -286.605 |
| V2 | 513.737 | V2 | -799.841 | -286.104 |

### VAgO3, a competing phase

Within 0.02 Å its space group is Cm, and its cell of 20 atoms has these vectors in Å, which fix x, y and z: a₁ = (0.0000, 3.5578, 0.0000); a₂ = (-2.0028, 0.0000, 7.6825); a₃ = (8.9348, -1.7789, 0.0100). Each atom's number in VASP's tables for this cell (a supercell has its own), its site and its fractional coordinates are:

(This output is printed above, under “NMR shieldings of KTlV6Ag2Au2O18, polymorph F1”.)

(This table is printed above, under “NMR shieldings of KTlV6Ag2Au2O18, polymorph F1”.)

The ground state in r²SCAN, on a 7×3×3 mesh, where the highest filled level is at 4.2324 and the lowest empty one at 5.9181 eV. Its core levels, by atom, are:

```
       N       E                     dE             d eps       ncg     rms          rms(c)
DAV:  10    -0.250808967889E+03    0.36704E-05   -0.24594E-05  7424   0.690E-02
   1 F= -.25080897E+03 E0= -.25080897E+03  d E =-.854546E-69

the core state eigenenergies are
   1-  1s   -513.9297
   2-  1s   -514.1906
   3-  1s   -514.4018
   4-  1s   -514.3377
   5-  1s   -513.9637
   6-  1s   -514.2863
   7-  1s   -514.0112
   8-  1s   -514.0540
   9-  1s   -514.0820
  10-  1s   -514.4020
  11-  1s   -514.3497
  12-  1s   -514.4980
  13-  1s  -5402.7441  2s   -608.9464  2p   -510.1037
  14-  1s  -5402.8556  2s   -609.0741  2p   -510.2301
  15-  1s  -5402.8253  2s   -609.0335  2p   -510.1902
  16-  1s  -5402.8859  2s   -609.1008  2p   -510.2573
  17-  1s -25425.2780  2s  -3758.6591  2p  -3376.3296  3s   -691.4185  3p   -564.5862
       3d   -364.5203
  18-  1s -25425.3446  2s  -3758.7289  2p  -3376.3988  3s   -691.4962  3p   -564.6638
       3d   -364.5972
  19-  1s -25425.6246  2s  -3759.0148  2p  -3376.6850  3s   -691.7716  3p   -564.9393
       3d   -364.8741
  20-  1s -25425.6170  2s  -3759.0069  2p  -3376.6771  3s   -691.7645  3p   -564.9322
       3d   -364.8669
```

The ground state in LAK, on a 7×3×3 mesh, where the highest filled level is at 4.4148 and the lowest empty one at 6.2120 eV. Its core levels, by atom, are:

```
       N       E                     dE             d eps       ncg     rms          rms(c)
DAV:  12     0.875776920993E+01    0.19208E-05   -0.84775E-06  6104   0.525E-02
   1 F= 0.87577692E+01 E0= 0.87577692E+01  d E =-.594432E-25

the core state eigenenergies are
   1-  1s   -514.3683
   2-  1s   -514.6030
   3-  1s   -514.8348
   4-  1s   -514.7517
   5-  1s   -514.3966
   6-  1s   -514.7011
   7-  1s   -514.4514
   8-  1s   -514.5131
   9-  1s   -514.5148
  10-  1s   -514.7994
  11-  1s   -514.7377
  12-  1s   -514.9305
  13-  1s  -5411.4658  2s   -612.9507  2p   -514.5428
  14-  1s  -5411.5746  2s   -613.0735  2p   -514.6646
  15-  1s  -5411.5489  2s   -613.0399  2p   -514.6314
  16-  1s  -5411.6046  2s   -613.1014  2p   -514.6930
  17-  1s -25446.4033  2s  -3770.1643  2p  -3388.8883  3s   -695.9193  3p   -569.1009
       3d   -369.2912
  18-  1s -25446.4407  2s  -3770.2026  2p  -3388.9259  3s   -695.9688  3p   -569.1503
       3d   -369.3396
  19-  1s -25446.7319  2s  -3770.5000  2p  -3389.2238  3s   -696.2559  3p   -569.4375
       3d   -369.6279
  20-  1s -25446.7261  2s  -3770.4943  2p  -3389.2180  3s   -696.2509  3p   -569.4325
       3d   -369.6229
```

A level's depth is the highest filled level less its own energy:

| Site | Shell | Depth in r²SCAN (eV) | Depth in LAK (eV) |
| --- | --- | --- | --- |
| O1 | 1s | 518.162 | 518.783 |
| O2 | 1s | 518.423 | 519.018 |
| O3 | 1s | 518.634 | 519.250 |
| O4 | 1s | 518.570 | 519.167 |
| O5 | 1s | 518.196 | 518.811 |
| O6 | 1s | 518.519 | 519.116 |
| O7 | 1s | 518.244 | 518.866 |
| O8 | 1s | 518.286 | 518.928 |
| O9 | 1s | 518.314 | 518.930 |
| O10 | 1s | 518.634 | 519.214 |
| O11 | 1s | 518.582 | 519.153 |
| O12 | 1s | 518.730 | 519.345 |
| V1 | 2p | 514.336 | 518.958 |
| V2 | 2p | 514.462 | 519.079 |
| V3 | 2p | 514.423 | 519.046 |
| V4 | 2p | 514.490 | 519.108 |
| Ag1 | 3d | 368.753 | 373.706 |
| Ag2 | 3d | 368.830 | 373.754 |
| Ag3 | 3d | 369.106 | 374.043 |
| Ag4 | 3d | 369.099 | 374.038 |

Its holes are made in a supercell of 60 atoms, in which a hole's images lie at least 8.7 Å away. The electron leaves the cell, whose charge a uniform background cancels.

The charge's images are screened by the electrons' permittivity, which r²SCAN gives, for independent particles and at zero frequency, as:

```
  frequency dependent      REAL DIELECTRIC FUNCTION (independent particle, no local field effects) density-density
     E(ev)        X           Y           Z
  ------------------------------------------------
    0.000000    8.148962    6.834558    7.551196
```

Only the diagonal is shown and used.

With it, Ewald's sum for a point charge in this supercell gives 0.302 eV, which the images have taken off the hole's energy and is added back.

A hole in O1's 1s shell, on a 3×3×2 mesh. The settings with the hole are below, and then the last cycles without it and with it.

```
ENCUT = 450
LREAL = Auto
NBANDS = 249
ISMEAR = 0
SIGMA = 0.03
METAGGA = R2SCAN
ICORELEVEL = 2
CLNT = 1
CLN = 1
CLL = 0
CLZ = 1
NELECT = 480.0

       N       E                     dE             d eps       ncg     rms          rms(c)
DAV:  11    -0.750093018001E+03    0.14604E-03   -0.80598E-04  6296   0.890E-02    0.451E-02
DAV:  12    -0.750093005568E+03    0.12433E-04   -0.21640E-04  3784   0.496E-02
   1 F= -.75009301E+03 E0= -.75009301E+03  d E =-.360520E-24
the core state eigenenergies are
   1-  1s   -515.1346

       N       E                     dE             d eps       ncg     rms          rms(c)
DAV:  18    -0.881084179031E+03    0.21814E-04   -0.65646E-04  5944   0.926E-02    0.526E-02
DAV:  19    -0.881084175220E+03    0.38108E-05   -0.10037E-04  2800   0.385E-02
   1 F= -.88108418E+03 E0= -.88108418E+03  d E =-.212821E-30
```

VASP's list of core levels for the supercell without the hole has it at -515.1346 eV. So the hole adds (-881.084) − (-750.093) + (-515.135) + 0.302 = -645.824 eV to the level's depth.

A hole in O6's 1s shell, on a 3×3×2 mesh. The settings with the hole are below, and then the last cycles without it and with it.

```
ENCUT = 450
LREAL = Auto
NBANDS = 249
ISMEAR = 0
SIGMA = 0.03
METAGGA = R2SCAN
ICORELEVEL = 2
CLNT = 1
CLN = 1
CLL = 0
CLZ = 1
NELECT = 480.0

       N       E                     dE             d eps       ncg     rms          rms(c)
DAV:  11    -0.750107115778E+03    0.10521E-03   -0.58367E-04  5976   0.761E-02    0.445E-02
DAV:  12    -0.750107100799E+03    0.14979E-04   -0.17735E-04  3360   0.426E-02
   1 F= -.75010710E+03 E0= -.75010710E+03  d E =-.486856E-31
the core state eigenenergies are
   1-  1s   -515.5029

       N       E                     dE             d eps       ncg     rms          rms(c)
DAV:  21    -0.880971416427E+03    0.18806E-03   -0.90795E-04  6776   0.105E-01    0.143E-01
DAV:  22    -0.880971411313E+03    0.51144E-05   -0.26729E-04  4032   0.481E-02
   1 F= -.88097141E+03 E0= -.88097141E+03  d E =-.591098E-25
```

VASP's list of core levels for the supercell without the hole has it at -515.5029 eV. So the hole adds (-880.971) − (-750.107) + (-515.503) + 0.302 = -646.066 eV to the level's depth.

A hole in O8's 1s shell, on a 3×3×2 mesh. The settings with the hole are below, and then the last cycles without it and with it.

```
ENCUT = 450
LREAL = Auto
NBANDS = 249
ISMEAR = 0
SIGMA = 0.03
METAGGA = R2SCAN
ICORELEVEL = 2
CLNT = 1
CLN = 1
CLL = 0
CLZ = 1
NELECT = 480.0

       N       E                     dE             d eps       ncg     rms          rms(c)
DAV:  11    -0.750104084107E+03    0.14978E-03   -0.66166E-04  6312   0.847E-02    0.476E-02
DAV:  12    -0.750104074984E+03    0.91227E-05   -0.25509E-04  4088   0.504E-02
   1 F= -.75010407E+03 E0= -.75010407E+03  d E =-.643465E-36
the core state eigenenergies are
   1-  1s   -515.2653

       N       E                     dE             d eps       ncg     rms          rms(c)
DAV:  20    -0.881050933346E+03    0.29623E-04   -0.75067E-04  6936   0.124E-01    0.643E-02
DAV:  21    -0.881050965292E+03   -0.31947E-04   -0.53986E-04  5776   0.722E-02
   1 F= -.88105097E+03 E0= -.88105097E+03  d E =-.628569E-15
```

VASP's list of core levels for the supercell without the hole has it at -515.2653 eV. So the hole adds (-881.051) − (-750.104) + (-515.265) + 0.302 = -645.911 eV to the level's depth.

A hole in O12's 1s shell, on a 3×3×2 mesh. The settings with the hole are below, and then the last cycles without it and with it.

```
ENCUT = 450
LREAL = Auto
NBANDS = 249
ISMEAR = 0
SIGMA = 0.03
METAGGA = R2SCAN
ICORELEVEL = 2
CLNT = 1
CLN = 1
CLL = 0
CLZ = 1
NELECT = 480.0

       N       E                     dE             d eps       ncg     rms          rms(c)
DAV:  10    -0.750106484374E+03    0.74804E-04   -0.10808E-03  6724   0.110E-01    0.624E-02
DAV:  11    -0.750106462888E+03    0.21487E-04   -0.30462E-04  4520   0.622E-02
   1 F= -.75010646E+03 E0= -.75010646E+03  d E =-.503328E-30
the core state eigenenergies are
   1-  1s   -515.7105

       N       E                     dE             d eps       ncg     rms          rms(c)
DAV:  18    -0.880668790032E+03    0.64264E-04   -0.59130E-04  5352   0.936E-02    0.793E-02
DAV:  19    -0.880668760433E+03    0.29599E-04   -0.19003E-04  3776   0.458E-02
   1 F= -.88066876E+03 E0= -.88066876E+03  d E =-.305810E-18
```

VASP's list of core levels for the supercell without the hole has it at -515.7105 eV. So the hole adds (-880.669) − (-750.106) + (-515.711) + 0.302 = -645.971 eV to the level's depth.

A hole in V1's 2p shell, on a 3×3×2 mesh. The settings with the hole are below, and then the last cycles without it and with it.

```
ENCUT = 450
LREAL = Auto
NBANDS = 250
ISMEAR = 0
SIGMA = 0.03
NELECT = 482.0
METAGGA = R2SCAN
ICORELEVEL = 2
CLNT = 2
CLN = 2
CLL = 1
CLZ = 1

       N       E                     dE             d eps       ncg     rms          rms(c)
DAV:  12    -0.752352517454E+03    0.63036E-04   -0.44341E-04  4864   0.731E-02    0.319E-02
DAV:  13    -0.752352508731E+03    0.87229E-05   -0.98572E-05  2816   0.603E-02
   1 F= -.75235251E+03 E0= -.75235251E+03  d E =-.134543E-23
the core state eigenenergies are
  37-  1s  -5403.6893  2s   -609.9143  2p   -511.0686

       N       E                     dE             d eps       ncg     rms          rms(c)
DAV:  17    -0.104186000759E+04   -0.26073E-04   -0.85236E-04  6872   0.106E-01    0.391E-02
DAV:  18    -0.104185999150E+04    0.16092E-04   -0.48901E-05  2768   0.343E-02
   1 F= -.10418600E+04 E0= -.10418600E+04  d E =-.716117E-22
```

VASP's list of core levels for the supercell without the hole has it at -511.0686 eV. So the hole adds (-1041.860) − (-752.353) + (-511.069) + 0.302 = -800.275 eV to the level's depth.

A hole in V4's 2p shell, on a 3×3×2 mesh. The settings with the hole are below, and then the last cycles without it and with it.

```
ENCUT = 450
LREAL = Auto
NBANDS = 250
ISMEAR = 0
SIGMA = 0.03
NELECT = 482.0
METAGGA = R2SCAN
ICORELEVEL = 2
CLNT = 2
CLN = 2
CLL = 1
CLZ = 1

       N       E                     dE             d eps       ncg     rms          rms(c)
DAV:  10    -0.752338104813E+03    0.26274E-04   -0.13813E-03  8208   0.133E-01    0.631E-02
DAV:  11    -0.752338075954E+03    0.28859E-04   -0.18444E-04  3456   0.702E-02
   1 F= -.75233808E+03 E0= -.75233808E+03  d E =-.277623E-28
the core state eigenenergies are
  37-  1s  -5403.8334  2s   -610.0698  2p   -511.2233

       N       E                     dE             d eps       ncg     rms          rms(c)
DAV:  16    -0.104187421052E+04    0.12012E-03   -0.44108E-04  5104   0.169E-01    0.741E-02
DAV:  17    -0.104187417405E+04    0.36466E-04   -0.29612E-04  4120   0.596E-02
   1 F= -.10418742E+04 E0= -.10418742E+04  d E =-.596854E-36
```

VASP's list of core levels for the supercell without the hole has it at -511.2233 eV. So the hole adds (-1041.874) − (-752.338) + (-511.223) + 0.302 = -800.458 eV to the level's depth.

A hole in Ag1's 3d shell, on a 3×3×2 mesh. The settings with the hole are below, and then the last cycles without it and with it.

```
ENCUT = 450
LREAL = Auto
NBANDS = 253
ISMEAR = 0
SIGMA = 0.03
NELECT = 488.0
METAGGA = R2SCAN
ICORELEVEL = 2
CLNT = 3
CLN = 3
CLL = 2
CLZ = 1

       N       E                     dE             d eps       ncg     rms          rms(c)
DAV:  11    -0.748003778252E+03    0.25227E-03   -0.16687E-03  7720   0.119E-01    0.796E-02
DAV:  12    -0.748003748644E+03    0.29608E-04   -0.36313E-04  4744   0.652E-02
   1 F= -.74800375E+03 E0= -.74800375E+03  d E =-.970137E-18
the core state eigenenergies are
  49-  1s -25426.2305  2s  -3759.6450  2p  -3377.3106  3s   -692.4619  3p   -565.6294
       3d   -365.5591

       N       E                     dE             d eps       ncg     rms          rms(c)
DAV:  14    -0.117652843166E+04   -0.24850E-04   -0.11185E-03  6632   0.812E-02    0.548E-02
DAV:  15    -0.117652841503E+04    0.16623E-04   -0.14791E-04  3208   0.546E-02
   1 F= -.11765284E+04 E0= -.11765284E+04  d E =-.151662E-12
```

VASP's list of core levels for the supercell without the hole has it at -365.5591 eV. So the hole adds (-1176.528) − (-748.004) + (-365.559) + 0.302 = -793.782 eV to the level's depth.

A hole in Ag2's 3d shell, on a 3×3×2 mesh. The settings with the hole are below, and then the last cycles without it and with it.

```
ENCUT = 450
LREAL = Auto
NBANDS = 253
ISMEAR = 0
SIGMA = 0.03
NELECT = 488.0
METAGGA = R2SCAN
ICORELEVEL = 2
CLNT = 3
CLN = 3
CLL = 2
CLZ = 1

       N       E                     dE             d eps       ncg     rms          rms(c)
DAV:  11    -0.748001352339E+03    0.24135E-03   -0.13996E-03  7392   0.111E-01    0.786E-02
DAV:  12    -0.748001312250E+03    0.40089E-04   -0.27831E-04  4376   0.633E-02
   1 F= -.74800131E+03 E0= -.74800131E+03  d E =-.374687E-13
the core state eigenenergies are
  49-  1s -25426.3081  2s  -3759.7250  2p  -3377.3901  3s   -692.5484  3p   -565.7159
       3d   -365.6451

       N       E                     dE             d eps       ncg     rms          rms(c)
DAV:  13    -0.117659281307E+04    0.20864E-03   -0.30979E-03  6696   0.143E-01    0.940E-02
DAV:  14    -0.117659279360E+04    0.19476E-04   -0.58079E-04  5252   0.772E-02
   1 F= -.11765928E+04 E0= -.11765928E+04  d E =-.130492E-20
```

VASP's list of core levels for the supercell without the hole has it at -365.6451 eV. So the hole adds (-1176.593) − (-748.001) + (-365.645) + 0.302 = -793.935 eV to the level's depth.

A hole in Ag3's 3d shell, on a 3×3×2 mesh. The settings with the hole are below, and then the last cycles without it and with it.

```
ENCUT = 450
LREAL = Auto
NBANDS = 253
ISMEAR = 0
SIGMA = 0.03
NELECT = 488.0
METAGGA = R2SCAN
ICORELEVEL = 2
CLNT = 3
CLN = 3
CLL = 2
CLZ = 1

       N       E                     dE             d eps       ncg     rms          rms(c)
DAV:  11    -0.747999407402E+03    0.20326E-03   -0.10561E-03  6834   0.930E-02    0.764E-02
DAV:  12    -0.747999366134E+03    0.41268E-04   -0.34104E-04  4896   0.644E-02
   1 F= -.74799937E+03 E0= -.74799937E+03  d E =-.551117E-14
the core state eigenenergies are
  49-  1s -25426.5866  2s  -3760.0097  2p  -3377.6750  3s   -692.8231  3p   -565.9907
       3d   -365.9212

       N       E                     dE             d eps       ncg     rms          rms(c)
DAV:  14    -0.117629627847E+04    0.12153E-04   -0.10378E-03  6354   0.781E-02    0.705E-02
DAV:  15    -0.117629625874E+04    0.19731E-04   -0.14947E-04  3208   0.489E-02
   1 F= -.11762963E+04 E0= -.11762963E+04  d E =-.113108E-36
```

VASP's list of core levels for the supercell without the hole has it at -365.9212 eV. So the hole adds (-1176.296) − (-747.999) + (-365.921) + 0.302 = -793.917 eV to the level's depth.

A hole in Ag4's 3d shell, on a 3×3×2 mesh. The settings with the hole are below, and then the last cycles without it and with it.

```
ENCUT = 450
LREAL = Auto
NBANDS = 253
ISMEAR = 0
SIGMA = 0.03
NELECT = 488.0
METAGGA = R2SCAN
ICORELEVEL = 2
CLNT = 3
CLN = 3
CLL = 2
CLZ = 1

       N       E                     dE             d eps       ncg     rms          rms(c)
DAV:  11    -0.747999824299E+03    0.20389E-03   -0.10907E-03  6914   0.942E-02    0.740E-02
DAV:  12    -0.747999786756E+03    0.37543E-04   -0.20854E-04  3824   0.579E-02
   1 F= -.74799979E+03 E0= -.74799979E+03  d E =-.229658E-32
the core state eigenenergies are
  49-  1s -25426.5786  2s  -3760.0015  2p  -3377.6668  3s   -692.8160  3p   -565.9836
       3d   -365.9140

       N       E                     dE             d eps       ncg     rms          rms(c)
DAV:  14    -0.117629697105E+04    0.39868E-04   -0.10573E-03  6230   0.785E-02    0.652E-02
DAV:  15    -0.117629695959E+04    0.11456E-04   -0.15509E-04  3208   0.509E-02
   1 F= -.11762970E+04 E0= -.11762970E+04  d E =-.551523E-35
```

VASP's list of core levels for the supercell without the hole has it at -365.9140 eV. So the hole adds (-1176.297) − (-748.000) + (-365.914) + 0.302 = -793.910 eV to the level's depth.

| Site | Depth (eV) | Hole taken from | What it adds (eV) | Sum (eV) |
| --- | --- | --- | --- | --- |
| O1 | 518.162 | O1 | -645.824 | -127.662 |
| O2 | 518.423 | O6 | -646.066 | -127.643 |
| O3 | 518.634 | O12 | -645.971 | -127.337 |
| O4 | 518.570 | O12 | -645.971 | -127.401 |
| O5 | 518.196 | O1 | -645.824 | -127.628 |
| O6 | 518.519 | O6 | -646.066 | -127.547 |
| O7 | 518.244 | O1 | -645.824 | -127.581 |
| O8 | 518.286 | O8 | -645.911 | -127.624 |
| O9 | 518.314 | O1 | -645.824 | -127.510 |
| O10 | 518.634 | O12 | -645.971 | -127.337 |
| O11 | 518.582 | O12 | -645.971 | -127.389 |
| O12 | 518.730 | O12 | -645.971 | -127.241 |
| V1 | 514.336 | V1 | -800.275 | -285.938 |
| V2 | 514.462 | V4 | -800.458 | -285.995 |
| V3 | 514.423 | V4 | -800.458 | -286.035 |
| V4 | 514.490 | V4 | -800.458 | -285.968 |
| Ag1 | 368.753 | Ag1 | -793.782 | -425.029 |
| Ag2 | 368.830 | Ag2 | -793.935 | -425.105 |
| Ag3 | 369.106 | Ag3 | -793.917 | -424.810 |
| Ag4 | 369.099 | Ag4 | -793.910 | -424.810 |

### V3AgO8, a competing phase

Within 0.02 Å its space group is P-1, and its cell of 24 atoms has these vectors in Å, which fix x, y and z: a₁ = (3.5547, -0.0012, -0.0025); a₂ = (0.0180, 7.0766, 0.0231); a₃ = (0.0073, 3.5032, 11.5766). Each atom's number in VASP's tables for this cell (a supercell has its own), its site and its fractional coordinates are:

(This output is printed above, under “Field gradients at the nuclei of KTlV6Ag2Au2O18, polymorph F1”.)

(This table is printed above, under “Field gradients at the nuclei of KTlV6Ag2Au2O18, polymorph F1”.)

The ground state in r²SCAN, on a 7×4×2 mesh, where the highest filled level is at 3.5205 and the lowest empty one at 4.3190 eV. Its core levels, by atom, are:

```
       N       E                     dE             d eps       ncg     rms          rms(c)
DAV:  14    -0.285032483814E+03    0.25735E-05   -0.41718E-05  8016   0.804E-02
   1 F= -.28503248E+03 E0= -.28503248E+03  d E =-.182285E-24

the core state eigenenergies are
   1-  1s   -515.4816
   2-  1s   -515.2953
   3-  1s   -514.7470
   4-  1s   -515.1279
   5-  1s   -515.0039
   6-  1s   -514.7797
   7-  1s   -514.9061
   8-  1s   -514.9127
   9-  1s   -514.9127
  10-  1s   -515.0039
  11-  1s   -514.9061
  12-  1s   -514.7797
  13-  1s   -515.1279
  14-  1s   -514.7470
  15-  1s   -515.2953
  16-  1s   -515.4816
  17-  1s  -5403.7382  2s   -609.9558  2p   -511.1122
  18-  1s  -5404.0083  2s   -610.2598  2p   -511.4138
  19-  1s  -5403.5498  2s   -609.7670  2p   -510.9232
  20-  1s  -5403.5498  2s   -609.7670  2p   -510.9232
  21-  1s  -5403.7382  2s   -609.9558  2p   -511.1122
  22-  1s  -5404.0083  2s   -610.2598  2p   -511.4138
  23-  1s -25425.9219  2s  -3759.3066  2p  -3376.9764  3s   -692.0737  3p   -565.2414
       3d   -365.1749
  24-  1s -25425.9219  2s  -3759.3066  2p  -3376.9764  3s   -692.0737  3p   -565.2414
       3d   -365.1749
```

The ground state in LAK, on a 7×4×2 mesh, where the highest filled level is at 3.6730 and the lowest empty one at 4.5680 eV. Its core levels, by atom, are:

```
       N       E                     dE             d eps       ncg     rms          rms(c)
DAV:  14    -0.908443268043E+02    0.30687E-05   -0.35220E-05  7032   0.611E-02
   1 F= -.90844327E+02 E0= -.90844327E+02  d E =-.378122E-37

the core state eigenenergies are
   1-  1s   -516.0196
   2-  1s   -515.8154
   3-  1s   -515.2368
   4-  1s   -515.6418
   5-  1s   -515.4917
   6-  1s   -515.2504
   7-  1s   -515.3846
   8-  1s   -515.4413
   9-  1s   -515.4413
  10-  1s   -515.4917
  11-  1s   -515.3846
  12-  1s   -515.2504
  13-  1s   -515.6418
  14-  1s   -515.2368
  15-  1s   -515.8154
  16-  1s   -516.0196
  17-  1s  -5412.5057  2s   -614.0037  2p   -515.5954
  18-  1s  -5412.7913  2s   -614.3204  2p   -515.9104
  19-  1s  -5412.3047  2s   -613.8033  2p   -515.3947
  20-  1s  -5412.3047  2s   -613.8033  2p   -515.3947
  21-  1s  -5412.5057  2s   -614.0037  2p   -515.5954
  22-  1s  -5412.7913  2s   -614.3204  2p   -515.9104
  23-  1s -25447.0429  2s  -3770.8068  2p  -3389.5302  3s   -696.5708  3p   -569.7524
       3d   -369.9421
  24-  1s -25447.0429  2s  -3770.8068  2p  -3389.5302  3s   -696.5708  3p   -569.7524
       3d   -369.9421
```

A level's depth is the highest filled level less its own energy:

| Site | Shell | Depth in r²SCAN (eV) | Depth in LAK (eV) |
| --- | --- | --- | --- |
| O1 | 1s | 519.002 | 519.693 |
| O2 | 1s | 518.816 | 519.488 |
| O3 | 1s | 518.267 | 518.910 |
| O4 | 1s | 518.648 | 519.315 |
| O5 | 1s | 518.524 | 519.165 |
| O6 | 1s | 518.300 | 518.923 |
| O7 | 1s | 518.427 | 519.058 |
| O8 | 1s | 518.433 | 519.114 |
| V1 | 2p | 514.633 | 519.268 |
| V2 | 2p | 514.934 | 519.583 |
| V3 | 2p | 514.444 | 519.068 |
| Ag1 | 3d | 368.695 | 373.615 |

Its holes are made in a supercell of 96 atoms, in which a hole's images lie at least 10.0 Å away. The electron leaves the cell, whose charge a uniform background cancels.

The charge's images are screened by the electrons' permittivity, which r²SCAN gives, for independent particles and at zero frequency, as:

```
  frequency dependent      REAL DIELECTRIC FUNCTION (independent particle, no local field effects) density-density
     E(ev)        X           Y           Z          XY          YZ          ZX
  --------------------------------------------------------------------------------------------------------------
    0.000000    6.933547    6.862643    8.545359    0.159414   -0.262509    0.011860
```

With it, Ewald's sum for a point charge in this supercell gives 0.263 eV, which the images have taken off the hole's energy and is added back.

A hole in O1's 1s shell, on a 2×3×2 mesh. The settings with the hole are below, and then the last cycles without it and with it.

```
ENCUT = 450
LREAL = Auto
NBANDS = 383
ISMEAR = 0
SIGMA = 0.03
METAGGA = R2SCAN
ICORELEVEL = 2
CLNT = 1
CLN = 1
CLL = 0
CLZ = 1
NELECT = 736.0

       N       E                     dE             d eps       ncg     rms          rms(c)
DAV:  12    -0.110173596516E+04   -0.15794E-04   -0.41107E-03  8256   0.129E-01    0.860E-02
DAV:  13    -0.110173594498E+04    0.20185E-04   -0.58719E-04  5840   0.703E-02
   1 F= -.11017359E+04 E0= -.11017359E+04  d E =-.130584E-11
the core state eigenenergies are
   1-  1s   -517.1897

       N       E                     dE             d eps       ncg     rms          rms(c)
DAV:  37    -0.123079742571E+04   -0.14900E-03   -0.65432E-04  5448   0.755E-02    0.194E-01
DAV:  38    -0.123079738897E+04    0.36743E-04   -0.14298E-04  3656   0.381E-02
   1 F= -.12307974E+04 E0= -.12307974E+04  d E =-.478471E-12
```

VASP's list of core levels for the supercell without the hole has it at -517.1897 eV. So the hole adds (-1230.797) − (-1101.736) + (-517.190) + 0.263 = -645.988 eV to the level's depth.

A hole in O3's 1s shell, on a 2×3×2 mesh. The settings with the hole are below, and then the last cycles without it and with it.

```
ENCUT = 450
LREAL = Auto
NBANDS = 383
ISMEAR = 0
SIGMA = 0.03
METAGGA = R2SCAN
ICORELEVEL = 2
CLNT = 1
CLN = 1
CLL = 0
CLZ = 1
NELECT = 736.0

       N       E                     dE             d eps       ncg     rms          rms(c)
DAV:  12    -0.110171393589E+04    0.15113E-03   -0.33857E-03  8040   0.118E-01    0.780E-02
DAV:  13    -0.110171392786E+04    0.80365E-05   -0.69843E-04  6512   0.711E-02
   1 F= -.11017139E+04 E0= -.11017139E+04  d E =-.969971E-15
the core state eigenenergies are
   1-  1s   -516.4478

       N       E                     dE             d eps       ncg     rms          rms(c)
DAV:  17    -0.123124937821E+04    0.12842E-03   -0.15191E-03  8496   0.962E-02    0.719E-02
DAV:  18    -0.123124940885E+04   -0.30636E-04   -0.79727E-04  6872   0.641E-02
   1 F= -.12312494E+04 E0= -.12312494E+04  d E =-.105830E-26
```

VASP's list of core levels for the supercell without the hole has it at -516.4478 eV. So the hole adds (-1231.249) − (-1101.714) + (-516.448) + 0.263 = -645.720 eV to the level's depth.

A hole in O5's 1s shell, on a 2×3×2 mesh. The settings with the hole are below, and then the last cycles without it and with it.

```
ENCUT = 450
LREAL = Auto
NBANDS = 383
ISMEAR = 0
SIGMA = 0.03
METAGGA = R2SCAN
ICORELEVEL = 2
CLNT = 1
CLN = 1
CLL = 0
CLZ = 1
NELECT = 736.0

       N       E                     dE             d eps       ncg     rms          rms(c)
DAV:  12    -0.110171415775E+04    0.10704E-03   -0.33853E-03  8120   0.117E-01    0.830E-02
DAV:  13    -0.110171414916E+04    0.85848E-05   -0.68651E-04  6552   0.679E-02
   1 F= -.11017141E+04 E0= -.11017141E+04  d E =-.177756E-11
the core state eigenenergies are
   1-  1s   -516.7058

       N       E                     dE             d eps       ncg     rms          rms(c)
DAV:  19    -0.123122839928E+04    0.22708E-03   -0.19674E-03  7192   0.816E-02    0.894E-02
DAV:  20    -0.123122840420E+04   -0.49184E-05   -0.20452E-04  3656   0.441E-02
   1 F= -.12312284E+04 E0= -.12312284E+04  d E =-.735110E-14
```

VASP's list of core levels for the supercell without the hole has it at -516.7058 eV. So the hole adds (-1231.228) − (-1101.714) + (-516.706) + 0.263 = -645.957 eV to the level's depth.

A hole in O7's 1s shell, on a 2×3×2 mesh. The settings with the hole are below, and then the last cycles without it and with it.

```
ENCUT = 450
LREAL = Auto
NBANDS = 383
ISMEAR = 0
SIGMA = 0.03
METAGGA = R2SCAN
ICORELEVEL = 2
CLNT = 1
CLN = 1
CLL = 0
CLZ = 1
NELECT = 736.0

       N       E                     dE             d eps       ncg     rms          rms(c)
DAV:  12    -0.110172294697E+04    0.94746E-04   -0.30187E-03  8008   0.109E-01    0.778E-02
DAV:  13    -0.110172293943E+04    0.75417E-05   -0.62648E-04  6280   0.637E-02
   1 F= -.11017229E+04 E0= -.11017229E+04  d E =-.400549E-13
the core state eigenenergies are
   1-  1s   -516.6129

       N       E                     dE             d eps       ncg     rms          rms(c)
DAV:  19    -0.123133220846E+04    0.15578E-03   -0.13733E-03  7736   0.777E-02    0.109E-01
DAV:  20    -0.123133217602E+04    0.32438E-04   -0.31267E-04  4368   0.423E-02
   1 F= -.12313322E+04 E0= -.12313322E+04  d E =-.136826E-28
```

VASP's list of core levels for the supercell without the hole has it at -516.6129 eV. So the hole adds (-1231.332) − (-1101.723) + (-516.613) + 0.263 = -645.959 eV to the level's depth.

A hole in V2's 2p shell, on a 2×3×2 mesh. The hole pulls an empty level down to the valence top or below it, and the gap, which is negative if an empty level of one spin lies under a filled one of the other, goes from 0.78 to 0.02 eV. Electrons flow into that level, and the charge may spread. The settings with the hole are below, and then the last cycles without it and with it.

```
ENCUT = 450
LREAL = Auto
NBANDS = 384
ISMEAR = 0
SIGMA = 0.03
NELECT = 738.0
METAGGA = R2SCAN
ICORELEVEL = 2
CLNT = 2
CLN = 2
CLL = 1
CLZ = 1

       N       E                     dE             d eps       ncg     rms          rms(c)
DAV:  11    -0.110397421253E+04    0.31995E-03   -0.28131E-03  9848   0.156E-01    0.938E-02
DAV:  12    -0.110397414958E+04    0.62948E-04   -0.32639E-04  4424   0.611E-02
   1 F= -.11039741E+04 E0= -.11039741E+04  d E =-.161595E-26
the core state eigenenergies are
  65-  1s  -5405.4647  2s   -611.7391  2p   -512.8899

       N       E                     dE             d eps       ncg     rms          rms(c)
DAV:  21    -0.139176104462E+04   -0.19068E-03   -0.36472E-04  4856   0.723E-02    0.129E-01
DAV:  22    -0.139176100980E+04    0.34824E-04   -0.93219E-05  3456   0.495E-02
   1 F= -.13917610E+04 E0= -.13917530E+04  d E =-.160571E-01
```

VASP's list of core levels for the supercell without the hole has it at -512.8899 eV. So the hole adds (-1391.753) − (-1103.974) + (-512.890) + 0.263 = -800.405 eV to the level's depth.

A hole in V3's 2p shell, on a 2×3×2 mesh. The settings with the hole are below, and then the last cycles without it and with it.

```
ENCUT = 450
LREAL = Auto
NBANDS = 384
ISMEAR = 0
SIGMA = 0.03
NELECT = 738.0
METAGGA = R2SCAN
ICORELEVEL = 2
CLNT = 2
CLN = 2
CLL = 1
CLZ = 1

       N       E                     dE             d eps       ncg     rms          rms(c)
DAV:  12    -0.110397566537E+04   -0.13508E-04   -0.20884E-03  9408   0.998E-02    0.666E-02
DAV:  13    -0.110397567474E+04   -0.93724E-05   -0.13627E-04  3416   0.464E-02
   1 F= -.11039757E+04 E0= -.11039757E+04  d E =-.105540E-23
the core state eigenenergies are
  65-  1s  -5405.0141  2s   -611.2537  2p   -512.4069

       N       E                     dE             d eps       ncg     rms          rms(c)
DAV:  17    -0.139210747649E+04    0.87205E-06   -0.14696E-03  8552   0.881E-02    0.583E-02
DAV:  18    -0.139210748336E+04   -0.68621E-05   -0.14547E-04  3408   0.581E-02
   1 F= -.13921075E+04 E0= -.13921075E+04  d E =-.248533E-06
```

VASP's list of core levels for the supercell without the hole has it at -512.4069 eV. So the hole adds (-1392.107) − (-1103.976) + (-512.407) + 0.263 = -800.275 eV to the level's depth.

A hole in Ag1's 3d shell, on a 2×3×2 mesh. The settings with the hole are below, and then the last cycles without it and with it.

```
ENCUT = 450
LREAL = Auto
NBANDS = 387
ISMEAR = 0
SIGMA = 0.03
NELECT = 744.0
METAGGA = R2SCAN
ICORELEVEL = 2
CLNT = 3
CLN = 3
CLL = 2
CLZ = 1

       N       E                     dE             d eps       ncg     rms          rms(c)
DAV:  11    -0.109962136663E+04    0.15241E-03   -0.10648E-03  7536   0.916E-02    0.763E-02
DAV:  12    -0.109962134361E+04    0.23023E-04   -0.28296E-04  4176   0.502E-02
   1 F= -.10996213E+04 E0= -.10996213E+04  d E =-.288124E-46
the core state eigenenergies are
  89-  1s -25427.3639  2s  -3760.7807  2p  -3378.4459  3s   -693.6030  3p   -566.7706
       3d   -366.6999

       N       E                     dE             d eps       ncg     rms          rms(c)
DAV:  14    -0.152721056611E+04   -0.63314E-04   -0.18483E-03  7896   0.960E-02    0.754E-02
DAV:  15    -0.152721053984E+04    0.26271E-04   -0.17853E-04  3744   0.510E-02
   1 F= -.15272105E+04 E0= -.15272105E+04  d E =-.947242E-15
```

VASP's list of core levels for the supercell without the hole has it at -366.6999 eV. So the hole adds (-1527.211) − (-1099.621) + (-366.700) + 0.263 = -794.026 eV to the level's depth.

| Site | Depth (eV) | Hole taken from | What it adds (eV) | Sum (eV) |
| --- | --- | --- | --- | --- |
| O1 | 519.002 | O1 | -645.988 | -126.986 |
| O2 | 518.816 | O1 | -645.988 | -127.172 |
| O3 | 518.267 | O3 | -645.720 | -127.452 |
| O4 | 518.648 | O1 | -645.988 | -127.339 |
| O5 | 518.524 | O5 | -645.957 | -127.432 |
| O6 | 518.300 | O3 | -645.720 | -127.420 |
| O7 | 518.427 | O7 | -645.959 | -127.532 |
| O8 | 518.433 | O7 | -645.959 | -127.526 |
| V1 | 514.633 | V3 | -800.275 | -285.643 |
| V2 | 514.934 | V2 | -800.405 | -285.471 |
| V3 | 514.444 | V3 | -800.275 | -285.832 |
| Ag1 | 368.695 | Ag1 | -794.026 | -425.330 |

### Tl2O3, a competing phase

Within 0.02 Å its space group is Ia-3, and its cell of 40 atoms has these vectors in Å, which fix x, y and z: a₁ = (-5.2871, 5.2871, 5.2871); a₂ = (5.2871, -5.2871, 5.2871); a₃ = (5.2871, 5.2871, -5.2871). Each atom's number in VASP's tables for this cell (a supercell has its own), its site and its fractional coordinates are:

(This output is printed above, under “Field gradients at the nuclei of KTlV6Ag2Au2O18, polymorph F1”.)

(This table is printed above, under “Field gradients at the nuclei of KTlV6Ag2Au2O18, polymorph F1”.)

The ground state in r²SCAN, on a 5×5×5 mesh, where the Fermi level is at 2.0703 eV. Its core levels, by atom, are:

```
       N       E                     dE             d eps       ncg     rms          rms(c)
DAV:   8    -0.102507219807E+04    0.80430E-06   -0.60690E-06  3072   0.280E-02
   1 F= -.10250722E+04 E0= -.10250702E+04  d E =-.405936E-02

the core state eigenenergies are
   1-  1s   -515.5902
   2-  1s   -515.5902
   3-  1s   -515.5902
   4-  1s   -515.5902
   5-  1s   -515.5902
   6-  1s   -515.5902
   7-  1s   -515.5902
   8-  1s   -515.5902
   9-  1s   -515.5902
  10-  1s   -515.5902
  11-  1s   -515.5902
  12-  1s   -515.5902
  13-  1s   -515.5902
  14-  1s   -515.5902
  15-  1s   -515.5902
  16-  1s   -515.5902
  17-  1s   -515.5902
  18-  1s   -515.5902
  19-  1s   -515.5902
  20-  1s   -515.5902
  21-  1s   -515.5902
  22-  1s   -515.5902
  23-  1s   -515.5902
  24-  1s   -515.5902
  25-  1s -85806.8388  2s -15315.1017  2p -13179.0199  3s  -3670.1700  3p  -3053.7524
       3d  -2417.2314  4s   -825.4330  4p   -622.3139  4d   -384.0499  4f   -120.2902
       5p    -74.1139
  26-  1s -85806.8388  2s -15315.1017  2p -13179.0199  3s  -3670.1700  3p  -3053.7524
       3d  -2417.2314  4s   -825.4330  4p   -622.3139  4d   -384.0499  4f   -120.2902
       5p    -74.1139
  27-  1s -85806.8388  2s -15315.1017  2p -13179.0199  3s  -3670.1700  3p  -3053.7524
       3d  -2417.2314  4s   -825.4330  4p   -622.3139  4d   -384.0499  4f   -120.2902
       5p    -74.1139
  28-  1s -85806.8388  2s -15315.1017  2p -13179.0199  3s  -3670.1700  3p  -3053.7524
       3d  -2417.2314  4s   -825.4329  4p   -622.3138  4d   -384.0499  4f   -120.2902
       5p    -74.1139
  29-  1s -85806.9121  2s -15315.1755  2p -13179.0939  3s  -3670.2400  3p  -3053.8223
       3d  -2417.3020  4s   -825.4973  4p   -622.3776  4d   -384.1132  4f   -120.3528
       5p    -74.1609
  30-  1s -85806.9121  2s -15315.1755  2p -13179.0939  3s  -3670.2400  3p  -3053.8223
       3d  -2417.3020  4s   -825.4973  4p   -622.3776  4d   -384.1132  4f   -120.3528
       5p    -74.1609
  31-  1s -85806.9121  2s -15315.1755  2p -13179.0938  3s  -3670.2400  3p  -3053.8223
       3d  -2417.3020  4s   -825.4973  4p   -622.3776  4d   -384.1132  4f   -120.3528
       5p    -74.1609
  32-  1s -85806.9121  2s -15315.1755  2p -13179.0938  3s  -3670.2400  3p  -3053.8223
       3d  -2417.3020  4s   -825.4973  4p   -622.3776  4d   -384.1132  4f   -120.3528
       5p    -74.1609
  33-  1s -85806.9121  2s -15315.1755  2p -13179.0939  3s  -3670.2400  3p  -3053.8223
       3d  -2417.3020  4s   -825.4973  4p   -622.3776  4d   -384.1132  4f   -120.3528
       5p    -74.1609
  34-  1s -85806.9121  2s -15315.1755  2p -13179.0938  3s  -3670.2400  3p  -3053.8223
       3d  -2417.3020  4s   -825.4973  4p   -622.3776  4d   -384.1132  4f   -120.3528
       5p    -74.1609
  35-  1s -85806.9121  2s -15315.1755  2p -13179.0939  3s  -3670.2400  3p  -3053.8223
       3d  -2417.3020  4s   -825.4973  4p   -622.3776  4d   -384.1132  4f   -120.3528
       5p    -74.1609
  36-  1s -85806.9121  2s -15315.1755  2p -13179.0939  3s  -3670.2400  3p  -3053.8223
       3d  -2417.3020  4s   -825.4973  4p   -622.3776  4d   -384.1132  4f   -120.3528
       5p    -74.1609
  37-  1s -85806.9121  2s -15315.1755  2p -13179.0938  3s  -3670.2400  3p  -3053.8223
       3d  -2417.3020  4s   -825.4973  4p   -622.3776  4d   -384.1132  4f   -120.3528
       5p    -74.1609
  38-  1s -85806.9121  2s -15315.1755  2p -13179.0938  3s  -3670.2400  3p  -3053.8223
       3d  -2417.3020  4s   -825.4973  4p   -622.3776  4d   -384.1132  4f   -120.3528
       5p    -74.1609
  39-  1s -85806.9121  2s -15315.1755  2p -13179.0939  3s  -3670.2400  3p  -3053.8223
       3d  -2417.3020  4s   -825.4973  4p   -622.3776  4d   -384.1132  4f   -120.3528
       5p    -74.1609
  40-  1s -85806.9121  2s -15315.1755  2p -13179.0938  3s  -3670.2400  3p  -3053.8223
       3d  -2417.3020  4s   -825.4973  4p   -622.3776  4d   -384.1132  4f   -120.3528
       5p    -74.1609
```

The ground state in LAK, on a 5×5×5 mesh, where the Fermi level is at 2.2838 eV. Its core levels, by atom, are:

```
       N       E                     dE             d eps       ncg     rms          rms(c)
DAV:   9     0.748488156026E+03    0.43519E-05   -0.35009E-05  4256   0.280E-02
   1 F= 0.74848816E+03 E0= 0.74848967E+03  d E =-.302714E-02

the core state eigenenergies are
   1-  1s   -515.9000
   2-  1s   -515.9000
   3-  1s   -515.8999
   4-  1s   -515.8999
   5-  1s   -515.8999
   6-  1s   -515.9000
   7-  1s   -515.9000
   8-  1s   -515.9000
   9-  1s   -515.8999
  10-  1s   -515.8999
  11-  1s   -515.8999
  12-  1s   -515.9000
  13-  1s   -515.9000
  14-  1s   -515.9000
  15-  1s   -515.8999
  16-  1s   -515.8999
  17-  1s   -515.8999
  18-  1s   -515.9000
  19-  1s   -515.9000
  20-  1s   -515.9000
  21-  1s   -515.8999
  22-  1s   -515.8999
  23-  1s   -515.8999
  24-  1s   -515.9000
  25-  1s -85841.4378  2s -15337.0911  2p -13203.3381  3s  -3680.0000  3p  -3064.1921
       3d  -2428.9990  4s   -830.0192  4p   -626.8386  4d   -388.6465  4f   -124.3404
       5p    -75.5154
  26-  1s -85841.4378  2s -15337.0911  2p -13203.3381  3s  -3680.0000  3p  -3064.1921
       3d  -2428.9990  4s   -830.0192  4p   -626.8386  4d   -388.6465  4f   -124.3404
       5p    -75.5153
  27-  1s -85841.4379  2s -15337.0912  2p -13203.3382  3s  -3680.0001  3p  -3064.1922
       3d  -2428.9991  4s   -830.0194  4p   -626.8388  4d   -388.6466  4f   -124.3405
       5p    -75.5155
  28-  1s -85841.4378  2s -15337.0911  2p -13203.3381  3s  -3680.0000  3p  -3064.1921
       3d  -2428.9990  4s   -830.0192  4p   -626.8386  4d   -388.6465  4f   -124.3404
       5p    -75.5153
  29-  1s -85841.5115  2s -15337.1652  2p -13203.4124  3s  -3680.0701  3p  -3064.2621
       3d  -2429.0696  4s   -830.0832  4p   -626.9021  4d   -388.7096  4f   -124.4025
       5p    -75.5590
  30-  1s -85841.5115  2s -15337.1652  2p -13203.4124  3s  -3680.0701  3p  -3064.2621
       3d  -2429.0696  4s   -830.0832  4p   -626.9021  4d   -388.7096  4f   -124.4025
       5p    -75.5590
  31-  1s -85841.5115  2s -15337.1652  2p -13203.4124  3s  -3680.0700  3p  -3064.2621
       3d  -2429.0696  4s   -830.0832  4p   -626.9021  4d   -388.7096  4f   -124.4025
       5p    -75.5590
  32-  1s -85841.5115  2s -15337.1652  2p -13203.4124  3s  -3680.0700  3p  -3064.2621
       3d  -2429.0696  4s   -830.0832  4p   -626.9021  4d   -388.7096  4f   -124.4025
       5p    -75.5590
  33-  1s -85841.5115  2s -15337.1653  2p -13203.4124  3s  -3680.0701  3p  -3064.2621
       3d  -2429.0696  4s   -830.0833  4p   -626.9021  4d   -388.7096  4f   -124.4026
       5p    -75.5590
  34-  1s -85841.5115  2s -15337.1652  2p -13203.4124  3s  -3680.0700  3p  -3064.2621
       3d  -2429.0696  4s   -830.0832  4p   -626.9021  4d   -388.7096  4f   -124.4025
       5p    -75.5590
  35-  1s -85841.5115  2s -15337.1652  2p -13203.4124  3s  -3680.0701  3p  -3064.2621
       3d  -2429.0696  4s   -830.0832  4p   -626.9021  4d   -388.7096  4f   -124.4025
       5p    -75.5590
  36-  1s -85841.5115  2s -15337.1652  2p -13203.4124  3s  -3680.0701  3p  -3064.2621
       3d  -2429.0696  4s   -830.0832  4p   -626.9021  4d   -388.7096  4f   -124.4025
       5p    -75.5590
  37-  1s -85841.5115  2s -15337.1652  2p -13203.4124  3s  -3680.0700  3p  -3064.2621
       3d  -2429.0696  4s   -830.0832  4p   -626.9021  4d   -388.7096  4f   -124.4025
       5p    -75.5590
  38-  1s -85841.5115  2s -15337.1652  2p -13203.4124  3s  -3680.0700  3p  -3064.2621
       3d  -2429.0696  4s   -830.0832  4p   -626.9021  4d   -388.7096  4f   -124.4025
       5p    -75.5590
  39-  1s -85841.5115  2s -15337.1653  2p -13203.4124  3s  -3680.0701  3p  -3064.2621
       3d  -2429.0696  4s   -830.0833  4p   -626.9021  4d   -388.7096  4f   -124.4026
       5p    -75.5590
  40-  1s -85841.5115  2s -15337.1652  2p -13203.4124  3s  -3680.0700  3p  -3064.2621
       3d  -2429.0696  4s   -830.0832  4p   -626.9021  4d   -388.7096  4f   -124.4025
       5p    -75.5590
```

A level's depth is the Fermi level less its own energy:

| Site | Shell | Depth in r²SCAN (eV) | Depth in LAK (eV) |
| --- | --- | --- | --- |
| O1 | 1s | 517.660 | 518.184 |
| Tl1 | 4f | 122.360 | 126.624 |
| Tl2 | 4f | 122.423 | 126.686 |

Its holes are made in a supercell of 40 atoms, in which a hole's images lie at least 9.2 Å away. It has no gap, so the electron stays in the cell, at the Fermi level.

A hole in O1's 1s shell, on a 4×4×4 mesh. The settings with the hole are below, and then the last cycles without it and with it.

```
ENCUT = 450
LREAL = Auto
NBANDS = 114
ISMEAR = 0
SIGMA = 0.1
METAGGA = R2SCAN
ICORELEVEL = 2
CLNT = 1
CLN = 1
CLL = 0
CLZ = 1
NELECT = 193.0

       N       E                     dE             d eps       ncg     rms          rms(c)
DAV:   6    -0.102341397561E+04    0.10258E-03   -0.16034E-04  8340   0.653E-02    0.313E-02
DAV:   7    -0.102341396820E+04    0.74120E-05   -0.15186E-04  7030   0.386E-02
   1 F= -.10234140E+04 E0= -.10234113E+04  d E =-.543383E-02
the core state eigenenergies are
   1-  1s   -514.9720

       N       E                     dE             d eps       ncg     rms          rms(c)
DAV:  15    -0.115175648537E+04    0.10470E-03   -0.39223E-04 10020   0.926E-02    0.190E-02
DAV:  16    -0.115175650473E+04   -0.19362E-04   -0.15502E-04  6850   0.392E-02
   1 F= -.11517565E+04 E0= -.11517462E+04  d E =-.206222E-01
```

VASP's list of core levels for the supercell without the hole has it at -514.9720 eV, and that run has its Fermi level at 2.6107 eV. So the hole adds (-1151.746) − (-1023.411) + (-514.972) − (2.611) = -645.918 eV to the level's depth.

A hole in Tl2's 4f shell, on a 4×4×4 mesh. The settings with the hole are below, and then the last cycles without it and with it.

```
ENCUT = 450
LREAL = Auto
NBANDS = 120
ISMEAR = 0
SIGMA = 0.1
NELECT = 205.0
METAGGA = R2SCAN
ICORELEVEL = 2
CLNT = 2
CLN = 4
CLL = 3
CLZ = 1

       N       E                     dE             d eps       ncg     rms          rms(c)
DAV:   5    -0.102353382308E+04    0.15576E-03   -0.17681E-03  8224   0.177E-01    0.452E-02
DAV:   6    -0.102353381599E+04    0.70888E-05   -0.24848E-04  6768   0.758E-02
   1 F= -.10235338E+04 E0= -.10235311E+04  d E =-.542429E-02
the core state eigenenergies are
  25-  1s -85806.3149  2s -15314.5814  2p -13178.4995  3s  -3669.6497  3p  -3053.2321
       3d  -2416.7113  4s   -824.9127  4p   -621.7937  4d   -383.5298  4f   -119.7699
       5p    -73.5838

       N       E                     dE             d eps       ncg     rms          rms(c)
DAV:  10    -0.126929702666E+04    0.11855E-03   -0.51957E-04  7192   0.887E-02    0.652E-02
DAV:  11    -0.126929701094E+04    0.15716E-04   -0.98988E-05  4376   0.933E-02
   1 F= -.12692970E+04 E0= -.12692865E+04  d E =-.211076E-01
```

VASP's list of core levels for the supercell without the hole has it at -119.7699 eV, and that run has its Fermi level at 2.5300 eV. So the hole adds (-1269.286) − (-1023.531) + (-119.770) − (2.530) = -368.055 eV to the level's depth.

| Site | Depth (eV) | Hole taken from | What it adds (eV) | Sum (eV) |
| --- | --- | --- | --- | --- |
| O1 | 517.660 | O1 | -645.918 | -128.257 |
| Tl1 | 122.360 | Tl2 | -368.055 | -245.695 |
| Tl2 | 122.423 | Tl2 | -368.055 | -245.632 |

### Au, a competing phase

Within 0.02 Å its space group is Fm-3m, and its cell of 1 atom has these vectors in Å, which fix x, y and z: a₁ = (0.0000, 2.0514, 2.0514); a₂ = (2.0514, 0.0000, 2.0514); a₃ = (2.0514, 2.0514, 0.0000). Each atom's number in VASP's tables for this cell (a supercell has its own), its site and its fractional coordinates are:

```
  1 Au1   0.50000 0.50000 0.50000
```

| Site | Atoms in the cell | Neighbours (within 1.2 times either atom's nearest, as they are or scaled by covalent radii, with no atom but hydrogen between; a cation among anions lists only those) |
| --- | --- | --- |
| Au1 | 1 | 12 Au at 2.90 Å |

The ground state in r²SCAN, on a 14×14×14 mesh, where the Fermi level is at 8.3817 eV. Its core levels, by atom, are:

```
       N       E                     dE             d eps       ncg     rms          rms(c)
DAV:   7    -0.498839658713E+02   -0.59089E-07   -0.11054E-08  2432   0.263E-03
   1 F= -.49883966E+02 E0= -.49883359E+02  d E =-.121470E-02

the core state eigenenergies are
   1-  1s -80951.9610  2s -14318.0118  2p -12384.8276  3s  -3391.9137  3p  -2829.6157
       3d  -2230.8646  4s   -740.3646  4p   -554.9352  4d   -332.0445  4f    -84.2882
```

The ground state in LAK, on a 14×14×14 mesh, where the Fermi level is at 8.8516 eV. Its core levels, by atom, are:

```
       N       E                     dE             d eps       ncg     rms          rms(c)
DAV:   7     0.565352377776E+02    0.10686E-06   -0.29416E-07  4275   0.188E-02
   1 F= 0.56535238E+02 E0= 0.56536059E+02  d E =-.164323E-02

the core state eigenenergies are
   1-  1s -80985.6348  2s -14339.1474  2p -12408.0455  3s  -3401.1644  3p  -2839.4138
       3d  -2241.9850  4s   -744.5748  4p   -559.0876  4d   -336.2407  4f    -87.8443
```

A level's depth is the Fermi level less its own energy:

| Site | Shell | Depth in r²SCAN (eV) | Depth in LAK (eV) |
| --- | --- | --- | --- |
| Au1 | 4f | 92.670 | 96.696 |

Its holes are made in a supercell of 27 atoms, in which a hole's images lie at least 8.7 Å away. It has no gap, so the electron stays in the cell, at the Fermi level.

A hole in Au1's 4f shell, on a 5×5×5 mesh. The settings with the hole are below, and then the last cycles without it and with it.

```
ENCUT = 450
LREAL = Auto
NBANDS = 165
ISMEAR = 0
SIGMA = 0.1
NELECT = 306.0
METAGGA = R2SCAN
ICORELEVEL = 2
CLNT = 1
CLN = 4
CLL = 3
CLZ = 1

       N       E                     dE             d eps       ncg     rms          rms(c)
DAV:   8    -0.136531378374E+04    0.30035E-04   -0.31191E-04  7676   0.184E-01    0.269E-02
DAV:   9    -0.136531380800E+04   -0.24262E-04   -0.22831E-04  6147   0.397E-02
   1 F= -.13653138E+04 E0= -.13652997E+04  d E =-.281264E-01
the core state eigenenergies are
   1-  1s -80951.3494  2s -14317.4011  2p -12384.2170  3s  -3391.3001  3p  -2829.0020
       3d  -2230.2515  4s   -739.7462  4p   -554.3163  4d   -331.4251  4f    -83.6677

       N       E                     dE             d eps       ncg     rms          rms(c)
DAV:   9    -0.173013749478E+04   -0.39438E-04   -0.13851E-03 10802   0.214E-01    0.527E-01
DAV:  10    -0.173013749936E+04   -0.45795E-05   -0.13648E-04  5215   0.905E-02
   1 F= -.17301375E+04 E0= -.17301057E+04  d E =-.635654E-01
```

VASP's list of core levels for the supercell without the hole has it at -83.6677 eV, and that run has its Fermi level at 9.2103 eV. So the hole adds (-1730.106) − (-1365.300) + (-83.668) − (9.210) = -457.684 eV to the level's depth.

| Site | Depth (eV) | Hole taken from | What it adds (eV) | Sum (eV) |
| --- | --- | --- | --- | --- |
| Au1 | 92.670 | Au1 | -457.684 | -365.014 |

### Shifts

The mean of O's sums in KV3O8, weighted by atoms, is -128.474 eV. So O1's line lies at -127.530 − (-128.474) = +0.94 eV from it. The column without the hole is the same difference of the depths alone, and the error bar is how much that changes in LAK.

| Element | Reference | Mean of its sums (eV) |
| --- | --- | --- |
| O | KV3O8 | -128.474 |
| K | KV3O8 | -139.250 |
| V | KV3O8 | -286.438 |
| Ag | VAgO3 | -424.939 |
| Au | Au | -365.014 |
| Tl | Tl2O3 | -245.648 |

| Line | Phase | Site | Atoms | Reference | Shift (eV) | That shell's level, without the hole (eV) | Own hole |
| --- | --- | --- | --- | --- | --- | --- | --- |
| O 1s | F1-3 | O1 | 1 | KV3O8 | +0.94 ± <0.01 | +0.91 | no |
| O 1s | F1-3 | O2 | 1 | KV3O8 | +0.68 ± 0.05 | +0.89 | no |
| O 1s | F1-3 | O3 | 1 | KV3O8 | +0.90 ± 0.01 | +1.12 | no |
| O 1s | F1-3 | O4 | 1 | KV3O8 | +1.31 ± <0.01 | +1.51 | no |
| O 1s | F1-3 | O5 | 1 | KV3O8 | +0.97 ± 0.01 | +0.93 | no |
| O 1s | F1-3 | O6 | 1 | KV3O8 | +1.12 ± 0.06 | +1.33 | no |
| O 1s | F1-3 | O7 | 1 | KV3O8 | +1.04 ± 0.02 | +1.01 | no |
| O 1s | F1-3 | O8 | 1 | KV3O8 | +0.65 ± 0.05 | +0.86 | no |
| O 1s | F1-3 | O9 | 1 | KV3O8 | +1.21 ± 0.01 | +1.18 | no |
| O 1s | F1-3 | O10 | 1 | KV3O8 | +1.22 ± 0.07 | +1.59 | no |
| O 1s | F1-3 | O11 | 1 | KV3O8 | +1.03 ± 0.03 | +1.35 | no |
| O 1s | F1-3 | O12 | 1 | KV3O8 | +1.10 ± 0.01 | +1.31 | yes |
| O 1s | F1-3 | O13 | 1 | KV3O8 | +0.92 ± <0.01 | +0.89 | no |
| O 1s | F1-3 | O14 | 1 | KV3O8 | +0.75 ± 0.02 | +0.97 | no |
| O 1s | F1-3 | O15 | 1 | KV3O8 | +1.14 ± 0.02 | +1.46 | no |
| O 1s | F1-3 | O16 | 1 | KV3O8 | +1.41 ± 0.05 | +1.79 | no |
| O 1s | F1-3 | O17 | 1 | KV3O8 | +0.98 ± 0.02 | +0.94 | no |
| O 1s | F1-3 | O18 | 1 | KV3O8 | +0.94 ± 0.02 | +1.25 | yes |
| O 1s | F1-3 | O19 | 1 | KV3O8 | +0.97 ± 0.03 | +0.94 | no |
| O 1s | F1-3 | O20 | 1 | KV3O8 | +1.11 ± 0.03 | +1.31 | yes |
| O 1s | F1-3 | O21 | 1 | KV3O8 | +1.24 ± 0.02 | +1.21 | yes |
| O 1s | F1-3 | O22 | 1 | KV3O8 | +1.30 ± 0.07 | +1.68 | no |
| O 1s | F1-3 | O23 | 1 | KV3O8 | +1.15 ± 0.04 | +1.47 | no |
| O 1s | F1-3 | O24 | 1 | KV3O8 | +1.18 ± 0.01 | +1.39 | no |
| O 1s | F1-3 | O25 | 1 | KV3O8 | +0.87 ± <0.01 | +0.84 | no |
| O 1s | F1-3 | O26 | 1 | KV3O8 | +0.91 ± 0.01 | +1.12 | no |
| O 1s | F1-3 | O27 | 1 | KV3O8 | +0.80 ± <0.01 | +1.13 | no |
| O 1s | F1-3 | O28 | 1 | KV3O8 | +1.42 ± 0.02 | +1.63 | no |
| O 1s | F1-3 | O29 | 1 | KV3O8 | +0.95 ± 0.01 | +0.92 | no |
| O 1s | F1-3 | O30 | 1 | KV3O8 | +1.39 ± 0.01 | +1.72 | yes |
| O 1s | F1-3 | O31 | 1 | KV3O8 | +1.09 ± 0.03 | +1.06 | no |
| O 1s | F1-3 | O32 | 1 | KV3O8 | +0.59 ± <0.01 | +0.81 | yes |
| O 1s | F1-3 | O33 | 1 | KV3O8 | +1.19 ± 0.02 | +1.16 | no |
| O 1s | F1-3 | O34 | 1 | KV3O8 | +1.43 ± 0.05 | +1.80 | yes |
| O 1s | F1-3 | O35 | 1 | KV3O8 | +1.05 ± 0.03 | +1.38 | yes |
| O 1s | F1-3 | O36 | 1 | KV3O8 | +1.24 ± 0.01 | +1.45 | no |
| O 1s | F1-1 | O1 | 1 | KV3O8 | +0.89 ± 0.01 | +0.93 | no |
| O 1s | F1-1 | O2 | 1 | KV3O8 | +0.79 ± 0.04 | +0.92 | no |
| O 1s | F1-1 | O3 | 1 | KV3O8 | +0.89 ± <0.01 | +1.10 | no |
| O 1s | F1-1 | O4 | 1 | KV3O8 | +1.29 ± 0.01 | +1.52 | no |
| O 1s | F1-1 | O5 | 1 | KV3O8 | +0.84 ± 0.02 | +0.88 | no |
| O 1s | F1-1 | O6 | 1 | KV3O8 | +0.93 ± 0.04 | +1.21 | yes |
| O 1s | F1-1 | O7 | 1 | KV3O8 | +0.89 ± 0.03 | +0.93 | no |
| O 1s | F1-1 | O8 | 1 | KV3O8 | +0.59 ± 0.03 | +0.72 | yes |
| O 1s | F1-1 | O9 | 1 | KV3O8 | +1.14 ± 0.02 | +1.18 | no |
| O 1s | F1-1 | O10 | 1 | KV3O8 | +1.28 ± 0.07 | +1.61 | no |
| O 1s | F1-1 | O11 | 1 | KV3O8 | +1.07 ± 0.02 | +1.28 | no |
| O 1s | F1-1 | O12 | 1 | KV3O8 | +0.91 ± 0.03 | +1.25 | no |
| O 1s | F1-1 | O13 | 1 | KV3O8 | +0.82 ± 0.01 | +0.86 | no |
| O 1s | F1-1 | O14 | 1 | KV3O8 | +0.68 ± 0.01 | +0.86 | no |
| O 1s | F1-1 | O15 | 1 | KV3O8 | +1.05 ± <0.01 | +1.26 | no |
| O 1s | F1-1 | O16 | 1 | KV3O8 | +1.87 ± 0.08 | +2.11 | yes |
| O 1s | F1-1 | O17 | 1 | KV3O8 | +0.82 ± 0.02 | +0.86 | no |
| O 1s | F1-1 | O18 | 1 | KV3O8 | +1.08 ± 0.02 | +1.29 | no |
| O 1s | F1-1 | O19 | 1 | KV3O8 | +0.84 ± 0.03 | +0.88 | no |
| O 1s | F1-1 | O20 | 1 | KV3O8 | +0.78 ± 0.03 | +0.97 | no |
| O 1s | F1-1 | O21 | 1 | KV3O8 | +1.22 ± 0.03 | +1.26 | no |
| O 1s | F1-1 | O22 | 1 | KV3O8 | +1.25 ± 0.08 | +1.59 | no |
| O 1s | F1-1 | O23 | 1 | KV3O8 | +1.30 ± 0.04 | +1.51 | no |
| O 1s | F1-1 | O24 | 1 | KV3O8 | +0.96 ± 0.02 | +1.29 | no |
| O 1s | F1-1 | O25 | 1 | KV3O8 | +0.80 ± 0.02 | +0.84 | yes |
| O 1s | F1-1 | O26 | 1 | KV3O8 | +1.21 ± 0.03 | +1.43 | yes |
| O 1s | F1-1 | O27 | 1 | KV3O8 | +0.93 ± 0.01 | +1.14 | yes |
| O 1s | F1-1 | O28 | 1 | KV3O8 | +1.31 ± 0.04 | +1.53 | no |
| O 1s | F1-1 | O29 | 1 | KV3O8 | +0.87 ± 0.02 | +0.91 | no |
| O 1s | F1-1 | O30 | 1 | KV3O8 | +1.05 ± <0.01 | +1.38 | no |
| O 1s | F1-1 | O31 | 1 | KV3O8 | +0.91 ± 0.03 | +0.95 | no |
| O 1s | F1-1 | O32 | 1 | KV3O8 | +0.64 ± 0.01 | +0.83 | yes |
| O 1s | F1-1 | O33 | 1 | KV3O8 | +1.06 ± 0.03 | +1.10 | no |
| O 1s | F1-1 | O34 | 1 | KV3O8 | +1.47 ± 0.06 | +1.81 | no |
| O 1s | F1-1 | O35 | 1 | KV3O8 | +1.12 ± 0.01 | +1.33 | no |
| O 1s | F1-1 | O36 | 1 | KV3O8 | +1.24 ± 0.02 | +1.57 | yes |
| O 1s | KV3O8 | O1 | 4 | KV3O8 | -0.07 ± 0.04 | -0.09 | yes |
| O 1s | KV3O8 | O2 | 2 | KV3O8 | +0.54 ± 0.04 | +0.64 | yes |
| O 1s | KV3O8 | O3 | 4 | KV3O8 | -0.07 ± 0.02 | -0.12 | no |
| O 1s | KV3O8 | O4 | 4 | KV3O8 | -0.04 ± 0.06 | +0.01 | yes |
| O 1s | KV3O8 | O5 | 2 | KV3O8 | -0.18 ± 0.04 | -0.23 | yes |
| O 1s | VAgO3 | O1 | 1 | KV3O8 | +0.81 ± 0.06 | +0.97 | yes |
| O 1s | VAgO3 | O2 | 1 | KV3O8 | +0.83 ± 0.08 | +1.23 | no |
| O 1s | VAgO3 | O3 | 1 | KV3O8 | +1.14 ± 0.06 | +1.44 | no |
| O 1s | VAgO3 | O4 | 1 | KV3O8 | +1.07 ± 0.08 | +1.38 | no |
| O 1s | VAgO3 | O5 | 1 | KV3O8 | +0.85 ± 0.06 | +1.00 | no |
| O 1s | VAgO3 | O6 | 1 | KV3O8 | +0.93 ± 0.08 | +1.32 | yes |
| O 1s | VAgO3 | O7 | 1 | KV3O8 | +0.89 ± 0.05 | +1.05 | no |
| O 1s | VAgO3 | O8 | 1 | KV3O8 | +0.85 ± 0.04 | +1.09 | yes |
| O 1s | VAgO3 | O9 | 1 | KV3O8 | +0.96 ± 0.06 | +1.12 | no |
| O 1s | VAgO3 | O10 | 1 | KV3O8 | +1.14 ± 0.10 | +1.44 | no |
| O 1s | VAgO3 | O11 | 1 | KV3O8 | +1.08 ± 0.11 | +1.39 | no |
| O 1s | VAgO3 | O12 | 1 | KV3O8 | +1.23 ± 0.06 | +1.54 | yes |
| O 1s | V3AgO8 | O1 | 2 | KV3O8 | +1.49 ± 0.01 | +1.81 | yes |
| O 1s | V3AgO8 | O2 | 2 | KV3O8 | +1.30 ± <0.01 | +1.62 | no |
| O 1s | V3AgO8 | O3 | 2 | KV3O8 | +1.02 ± 0.04 | +1.07 | yes |
| O 1s | V3AgO8 | O4 | 2 | KV3O8 | +1.13 ± 0.01 | +1.45 | no |
| O 1s | V3AgO8 | O5 | 2 | KV3O8 | +1.04 ± 0.04 | +1.33 | yes |
| O 1s | V3AgO8 | O6 | 2 | KV3O8 | +1.05 ± 0.05 | +1.11 | no |
| O 1s | V3AgO8 | O7 | 2 | KV3O8 | +0.94 ± 0.05 | +1.23 | yes |
| O 1s | V3AgO8 | O8 | 2 | KV3O8 | +0.95 ± <0.01 | +1.24 | no |
| O 1s | Tl2O3 | O1 | 24 | KV3O8 | +0.22 ± 0.15 | +0.47 | yes |
| K 2p | F1-3 | K1 | 1 | KV3O8 | +0.79 ± 0.08 | +1.06 | yes |
| K 2p | F1-3 | K2 | 1 | KV3O8 | +0.77 ± 0.07 | +1.04 | yes |
| K 2p | F1-1 | K1 | 1 | KV3O8 | +0.68 ± 0.06 | +0.96 | yes |
| K 2p | F1-1 | K2 | 1 | KV3O8 | +0.77 ± 0.06 | +1.03 | yes |
| V 2p | F1-3 | V1 | 1 | KV3O8 | +0.72 ± 0.02 | +0.87 | yes |
| V 2p | F1-3 | V2 | 1 | KV3O8 | +0.78 ± 0.04 | +1.21 | yes |
| V 2p | F1-3 | V3 | 1 | KV3O8 | +0.64 ± 0.04 | +0.96 | no |
| V 2p | F1-3 | V4 | 1 | KV3O8 | +0.81 ± 0.04 | +1.13 | yes |
| V 2p | F1-3 | V5 | 1 | KV3O8 | +0.88 ± 0.03 | +1.20 | no |
| V 2p | F1-3 | V6 | 1 | KV3O8 | +0.76 ± 0.03 | +1.08 | no |
| V 2p | F1-3 | V7 | 1 | KV3O8 | +0.65 ± 0.04 | +0.97 | no |
| V 2p | F1-3 | V8 | 1 | KV3O8 | +0.94 ± 0.04 | +1.26 | no |
| V 2p | F1-3 | V9 | 1 | KV3O8 | +0.48 ± 0.01 | +0.78 | yes |
| V 2p | F1-3 | V10 | 1 | KV3O8 | +0.82 ± 0.04 | +1.48 | yes |
| V 2p | F1-3 | V11 | 1 | KV3O8 | +0.77 ± 0.04 | +1.09 | no |
| V 2p | F1-3 | V12 | 1 | KV3O8 | +0.88 ± 0.04 | +1.20 | no |
| V 2p | F1-1 | V1 | 1 | KV3O8 | +0.66 ± 0.01 | +0.83 | yes |
| V 2p | F1-1 | V2 | 1 | KV3O8 | +0.83 ± 0.02 | +1.15 | no |
| V 2p | F1-1 | V3 | 1 | KV3O8 | +0.75 ± 0.02 | +0.92 | no |
| V 2p | F1-1 | V4 | 1 | KV3O8 | +0.79 ± 0.03 | +1.11 | yes |
| V 2p | F1-1 | V5 | 1 | KV3O8 | +0.66 ± 0.01 | +0.98 | no |
| V 2p | F1-1 | V6 | 1 | KV3O8 | +0.87 ± 0.03 | +1.19 | no |
| V 2p | F1-1 | V7 | 1 | KV3O8 | +0.59 ± 0.02 | +0.86 | no |
| V 2p | F1-1 | V8 | 1 | KV3O8 | +0.85 ± 0.04 | +1.40 | yes |
| V 2p | F1-1 | V9 | 1 | KV3O8 | +0.56 ± 0.01 | +0.83 | yes |
| V 2p | F1-1 | V10 | 1 | KV3O8 | +0.92 ± 0.02 | +1.25 | no |
| V 2p | F1-1 | V11 | 1 | KV3O8 | +0.91 ± 0.03 | +1.24 | no |
| V 2p | F1-1 | V12 | 1 | KV3O8 | +0.72 ± 0.03 | +1.05 | no |
| V 2p | KV3O8 | V1 | 4 | KV3O8 | -0.17 ± 0.01 | -0.20 | yes |
| V 2p | KV3O8 | V2 | 2 | KV3O8 | +0.33 ± 0.02 | +0.40 | yes |
| V 2p | VAgO3 | V1 | 1 | KV3O8 | +0.50 ± 0.01 | +1.00 | yes |
| V 2p | VAgO3 | V2 | 1 | KV3O8 | +0.44 ± 0.01 | +1.12 | no |
| V 2p | VAgO3 | V3 | 1 | KV3O8 | +0.40 ± 0.01 | +1.08 | no |
| V 2p | VAgO3 | V4 | 1 | KV3O8 | +0.47 ± 0.01 | +1.15 | yes |
| V 2p | V3AgO8 | V1 | 2 | KV3O8 | +0.80 ± 0.27 | +1.29 | no |
| V 2p | V3AgO8 | V2 | 2 | KV3O8 | +0.97 ± 0.28 | +1.60 | yes |
| V 2p | V3AgO8 | V3 | 2 | KV3O8 | +0.61 ± 0.27 | +1.10 | yes |
| Ag 3d | F1-3 | Ag1 | 1 | VAgO3 | -0.08 ± 0.04 | -0.11 | yes |
| Ag 3d | F1-3 | Ag2 | 1 | VAgO3 | -0.05 ± 0.04 | -0.09 | no |
| Ag 3d | F1-3 | Ag3 | 1 | VAgO3 | -0.01 ± 0.05 | -0.07 | yes |
| Ag 3d | F1-3 | Ag4 | 1 | VAgO3 | +0.39 ± 0.06 | +0.37 | yes |
| Ag 3d | F1-1 | Ag1 | 1 | VAgO3 | +0.22 ± 0.03 | +0.24 | yes |
| Ag 3d | F1-1 | Ag2 | 1 | VAgO3 | -0.12 ± 0.02 | -0.15 | yes |
| Ag 3d | F1-1 | Ag3 | 1 | VAgO3 | -0.11 ± 0.03 | -0.13 | yes |
| Ag 3d | F1-1 | Ag4 | 1 | VAgO3 | -0.10 ± 0.04 | -0.13 | no |
| Ag 3d | VAgO3 | Ag1 | 1 | VAgO3 | -0.09 ± 0.02 | -0.19 | yes |
| Ag 3d | VAgO3 | Ag2 | 1 | VAgO3 | -0.17 ± 0.01 | -0.12 | yes |
| Ag 3d | VAgO3 | Ag3 | 1 | VAgO3 | +0.13 ± <0.01 | +0.16 | yes |
| Ag 3d | VAgO3 | Ag4 | 1 | VAgO3 | +0.13 ± <0.01 | +0.15 | yes |
| Ag 3d | V3AgO8 | Ag1 | 2 | VAgO3 | -0.39 ± 0.02 | -0.25 | yes |
| Au 4f | F1-3 | Au1 | 1 | Au | -1.17 ± 0.06 | -1.86 | yes |
| Au 4f | F1-3 | Au2 | 1 | Au | -0.68 ± 0.02 | -1.40 | yes |
| Au 4f | F1-3 | Au3 | 1 | Au | -0.53 ± 0.03 | -1.25 | no |
| Au 4f | F1-3 | Au4 | 1 | Au | -0.59 ± 0.03 | -1.25 | yes |
| Au 4f | F1-1 | Au1 | 1 | Au | -0.73 ± 0.04 | -1.44 | yes |
| Au 4f | F1-1 | Au2 | 1 | Au | -0.64 ± 0.04 | -1.37 | yes |
| Au 4f | F1-1 | Au3 | 1 | Au | -1.09 ± 0.08 | -1.80 | yes |
| Au 4f | F1-1 | Au4 | 1 | Au | -0.69 ± 0.05 | -1.33 | yes |
| Tl 4f | F1-3 | Tl1 | 1 | Tl2O3 | +0.53 ± 0.05 | +0.54 | yes |
| Tl 4f | F1-3 | Tl2 | 1 | Tl2O3 | +0.60 ± 0.05 | +0.59 | yes |
| Tl 4f | F1-1 | Tl1 | 1 | Tl2O3 | +0.49 ± 0.04 | +0.51 | yes |
| Tl 4f | F1-1 | Tl2 | 1 | Tl2O3 | +0.53 ± 0.04 | +0.54 | yes |
| Tl 4f | Tl2O3 | Tl1 | 4 | Tl2O3 | -0.05 ± <0.01 | -0.05 | no |
| Tl 4f | Tl2O3 | Tl2 | 12 | Tl2O3 | +0.02 ± <0.01 | +0.02 | yes |

Where a hole closes the gap in one of two crystals that are compared, that crystal's correction for images is added to the ± of that line's shifts and spacings, and where it does in both, the difference between their corrections is.

The spacing of two elements' lines needs no valence top, and no correction for images while both holes stay compact, so its change from a competing phase is the surer mark. Its error bar is how much the same change, taken from the depths alone, differs in LAK.

| Lines | Phase | Competing phase | Difference of the mean sums (eV) | The same in the competing phase (eV) | Change (eV) |
| --- | --- | --- | --- | --- | --- |
| K 2p − O 1s | F1-3 | KV3O8 | -11.054 | -10.776 | -0.28 ± 0.08 |
| K 2p − O 1s | F1-1 | KV3O8 | -11.072 | -10.776 | -0.30 ± 0.08 |
| V 2p − O 1s | F1-3 | KV3O8 | -158.263 | -157.964 | -0.30 ± 0.04 |
| V 2p − O 1s | F1-3 | VAgO3 | -158.263 | -158.493 | +0.23 ± 0.02 |
| V 2p − O 1s | F1-3 | V3AgO8 | -158.263 | -158.291 | +0.03 ± 0.27 |
| V 2p − O 1s | F1-1 | KV3O8 | -158.226 | -157.964 | -0.26 ± 0.04 |
| V 2p − O 1s | F1-1 | VAgO3 | -158.226 | -158.493 | +0.27 ± 0.02 |
| V 2p − O 1s | F1-1 | V3AgO8 | -158.226 | -158.291 | +0.07 ± 0.27 |
| Ag 3d − O 1s | F1-3 | VAgO3 | -297.463 | -297.447 | -0.02 ± 0.02 |
| Ag 3d − O 1s | F1-3 | V3AgO8 | -297.463 | -297.973 | +0.51 ± 0.05 |
| Ag 3d − O 1s | F1-1 | VAgO3 | -297.514 | -297.447 | -0.07 ± 0.03 |
| Ag 3d − O 1s | F1-1 | V3AgO8 | -297.514 | -297.973 | +0.46 ± 0.04 |
| Tl 4f − O 1s | F1-3 | Tl2O3 | -117.671 | -117.391 | -0.28 ± 0.10 |
| Tl 4f − O 1s | F1-1 | Tl2O3 | -117.681 | -117.391 | -0.29 ± 0.10 |
| V 2p − K 2p | F1-3 | KV3O8 | -147.210 | -147.188 | -0.02 ± 0.04 |
| V 2p − K 2p | F1-1 | KV3O8 | -147.154 | -147.188 | +0.03 ± 0.04 |
| Ag 3d − V 2p | F1-3 | VAgO3 | -139.200 | -138.955 | -0.25 ± <0.01 |
| Ag 3d − V 2p | F1-3 | V3AgO8 | -139.200 | -139.682 | +0.48 ± 0.30 |
| Ag 3d − V 2p | F1-1 | VAgO3 | -139.289 | -138.955 | -0.33 ± <0.01 |
| Ag 3d − V 2p | F1-1 | V3AgO8 | -139.289 | -139.682 | +0.39 ± 0.30 |

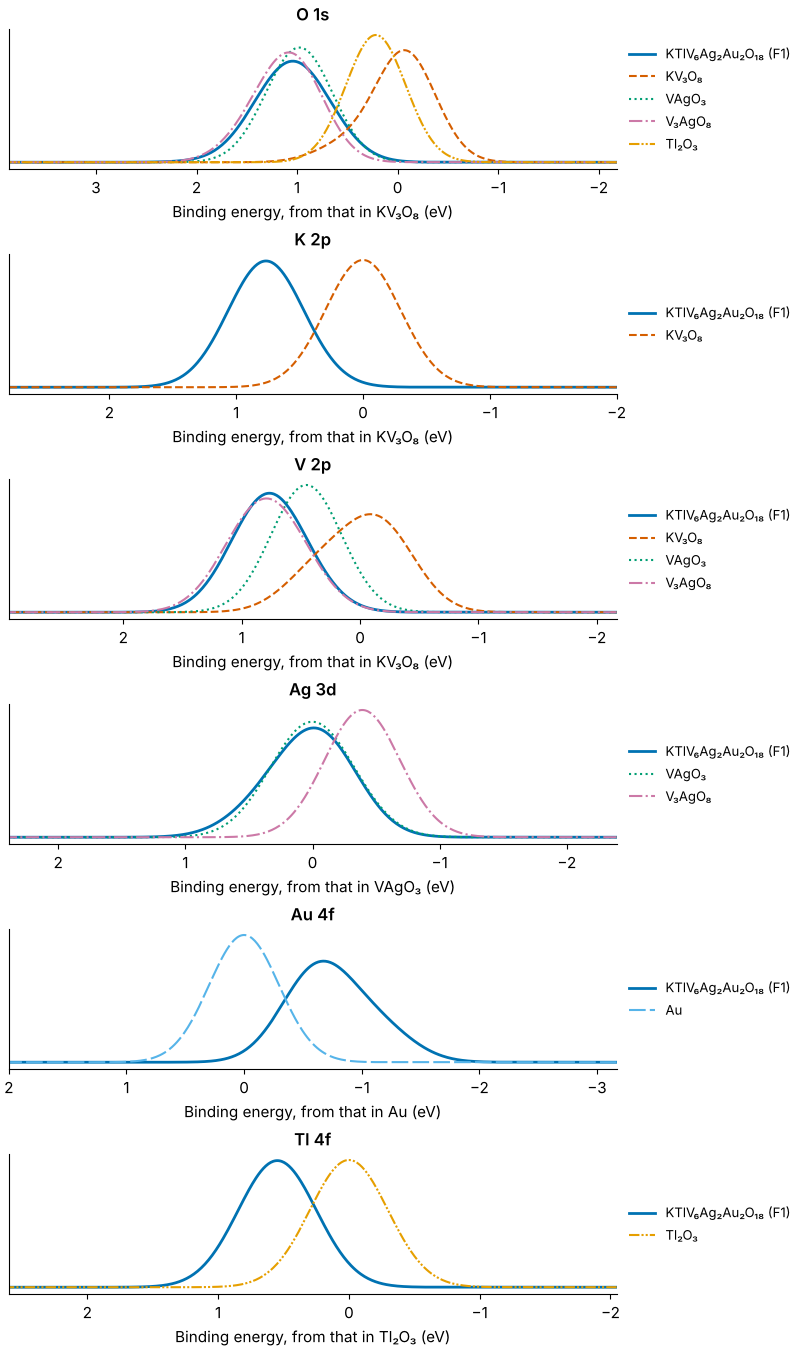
The core-level photoemission lines of KTlV6Ag2Au2O18 (F1) and of its competing phases, with a core hole, in r²SCAN. Each crystal's energies are counted from its own valence top, or Fermi level if it has no gap, so unless both are metals, an offset between two crystals' lines includes the difference between those zeros. Each panel's zero is the mean line of the phase that its axis names. Lines are drawn 0.7 eV wide, without spin–orbit partners or satellites.

### Wall times

Each is the whole time from the start to the converged result. Like runs can differ several times over from one machine to another.

```
VASP, r²SCAN, core levels, KTlV6Ag2Au2O18 (F1-3), 60 atoms, 500 eV, 3×3×3 k-points: 44.2 min on 16 virtual CPU cores (AMD EPYC)
VASP, LAK, core levels, KTlV6Ag2Au2O18 (F1-3), 60 atoms, 500 eV, 3×3×3 k-points: 74.8 min on 16 virtual CPU cores (Intel(R) Xeon(R) Processor)
VASP, r²SCAN, permittivity, KTlV6Ag2Au2O18 (F1-3), 60 atoms, 450 eV, 4×3×3 k-points: 79.4 min on 60 virtual CPU cores (Intel(R) Xeon(R) Processor)
VASP, r²SCAN, ground state, a hole in O12's 1s and its K edge, KTlV6Ag2Au2O18 (F1-3), 60 atoms, 450 eV, 3×3×2 k-points, then 688 bands on 3×3×3: 29.3 min on 16 virtual CPU cores (AMD EPYC)
VASP, r²SCAN, ground state, a hole in O18's 1s and its K edge, KTlV6Ag2Au2O18 (F1-3), 60 atoms, 450 eV, 3×3×2 k-points, then 688 bands on 3×3×3: 13.1 min on 16 virtual CPU cores (AMD EPYC)
VASP, r²SCAN, ground state, a hole in O20's 1s and its K edge, KTlV6Ag2Au2O18 (F1-3), 60 atoms, 450 eV, 3×3×2 k-points, then 688 bands on 3×3×3: 30.7 min on 16 virtual CPU cores (Intel(R) Xeon(R) Processor)
VASP, r²SCAN, ground state, a hole in O21's 1s and its K edge, KTlV6Ag2Au2O18 (F1-3), 60 atoms, 450 eV, 3×3×2 k-points, then 688 bands on 3×3×3: 21.5 min on 16 virtual CPU cores (AMD EPYC)
VASP, r²SCAN, ground state, a hole in O30's 1s and its K edge, KTlV6Ag2Au2O18 (F1-3), 60 atoms, 450 eV, 3×3×2 k-points, then 688 bands on 3×3×3: 31.6 min on 16 virtual CPU cores (Intel(R) Xeon(R) Processor)
VASP, r²SCAN, ground state, a hole in O32's 1s and its K edge, KTlV6Ag2Au2O18 (F1-3), 60 atoms, 450 eV, 3×3×2 k-points, then 688 bands on 3×3×3: 23.6 min on 16 virtual CPU cores (AMD EPYC)
VASP, r²SCAN, ground state, a hole in O34's 1s and its K edge, KTlV6Ag2Au2O18 (F1-3), 60 atoms, 450 eV, 3×3×2 k-points, then 688 bands on 3×3×3: 46.3 min on 16 virtual CPU cores (Intel(R) Xeon(R) Processor)
VASP, r²SCAN, ground state, a hole in O35's 1s and its K edge, KTlV6Ag2Au2O18 (F1-3), 60 atoms, 450 eV, 3×3×2 k-points, then 688 bands on 3×3×3: 28.4 min on 16 virtual CPU cores (Intel(R) Xeon(R) Processor)
VASP, r²SCAN, ground state and a hole in K1's 2p, KTlV6Ag2Au2O18 (F1-3), 60 atoms, 450 eV, 3×3×2 k-points: 18.4 min on 16 virtual CPU cores (AMD EPYC)
VASP, r²SCAN, ground state and a hole in K2's 2p, KTlV6Ag2Au2O18 (F1-3), 60 atoms, 450 eV, 3×3×2 k-points: 13.1 min on 16 virtual CPU cores (Intel(R) Xeon(R) Processor)
VASP, r²SCAN, ground state and a hole in V1's 2p, KTlV6Ag2Au2O18 (F1-3), 60 atoms, 450 eV, 3×3×2 k-points: 12.1 min on 16 virtual CPU cores (Intel(R) Xeon(R) Processor)
VASP, r²SCAN, ground state and a hole in V2's 2p, KTlV6Ag2Au2O18 (F1-3), 60 atoms, 450 eV, 3×3×2 k-points: 14.7 min on 16 virtual CPU cores (AMD EPYC)
VASP, r²SCAN, ground state and a hole in V4's 2p, KTlV6Ag2Au2O18 (F1-3), 60 atoms, 450 eV, 3×3×2 k-points: 8.7 min on 16 virtual CPU cores (AMD EPYC)
VASP, r²SCAN, ground state and a hole in V9's 2p, KTlV6Ag2Au2O18 (F1-3), 60 atoms, 450 eV, 3×3×2 k-points: 15.8 min on 16 virtual CPU cores (AMD EPYC)
VASP, r²SCAN, ground state and a hole in V10's 2p, KTlV6Ag2Au2O18 (F1-3), 60 atoms, 450 eV, 3×3×2 k-points: 15.9 min on 16 virtual CPU cores (Intel(R) Xeon(R) Processor @ 2.80GHz)
VASP, r²SCAN, ground state and a hole in Ag1's 3d, KTlV6Ag2Au2O18 (F1-3), 60 atoms, 450 eV, 3×3×2 k-points: 13.8 min on 16 virtual CPU cores (Intel(R) Xeon(R) Processor)
VASP, r²SCAN, ground state and a hole in Ag3's 3d, KTlV6Ag2Au2O18 (F1-3), 60 atoms, 450 eV, 3×3×2 k-points: 13.7 min on 16 virtual CPU cores (Intel(R) Xeon(R) Processor)
VASP, r²SCAN, ground state and a hole in Ag4's 3d, KTlV6Ag2Au2O18 (F1-3), 60 atoms, 450 eV, 3×3×2 k-points: 13.9 min on 16 virtual CPU cores (AMD EPYC)
VASP, r²SCAN, ground state and a hole in Au1's 4f, KTlV6Ag2Au2O18 (F1-3), 60 atoms, 450 eV, 3×3×2 k-points: 16.1 min on 16 virtual CPU cores (Intel(R) Xeon(R) Processor)
VASP, r²SCAN, ground state and a hole in Au2's 4f, KTlV6Ag2Au2O18 (F1-3), 60 atoms, 450 eV, 3×3×2 k-points: 13.7 min on 16 virtual CPU cores (AMD EPYC)
VASP, r²SCAN, ground state and a hole in Au4's 4f, KTlV6Ag2Au2O18 (F1-3), 60 atoms, 450 eV, 3×3×2 k-points: 16.5 min on 16 virtual CPU cores (Intel(R) Xeon(R) Processor)
VASP, r²SCAN, ground state and a hole in Tl1's 4f, KTlV6Ag2Au2O18 (F1-3), 60 atoms, 450 eV, 3×3×2 k-points: 15.1 min on 16 virtual CPU cores (AMD EPYC)
VASP, r²SCAN, ground state and a hole in Tl2's 4f, KTlV6Ag2Au2O18 (F1-3), 60 atoms, 450 eV, 3×3×2 k-points: 12.9 min on 16 virtual CPU cores (AMD EPYC)
VASP, r²SCAN, core levels, KTlV6Ag2Au2O18 (F1-1), 60 atoms, 500 eV, 3×3×3 k-points: 41.8 min on 16 virtual CPU cores (Intel(R) Xeon(R) Processor)
VASP, LAK, core levels, KTlV6Ag2Au2O18 (F1-1), 60 atoms, 500 eV, 3×3×3 k-points: 48.5 min on 16 virtual CPU cores (AMD EPYC)
VASP, r²SCAN, permittivity, KTlV6Ag2Au2O18 (F1-1), 60 atoms, 450 eV, 4×3×3 k-points: 10.2 min on 60 virtual CPU cores (AMD EPYC)
VASP, r²SCAN, ground state, a hole in O6's 1s and its K edge, KTlV6Ag2Au2O18 (F1-1), 60 atoms, 450 eV, 3×3×2 k-points, then 688 bands on 3×3×3: 33.3 min on 16 virtual CPU cores (AMD EPYC)
VASP, r²SCAN, ground state, a hole in O8's 1s and its K edge, KTlV6Ag2Au2O18 (F1-1), 60 atoms, 450 eV, 3×3×2 k-points, then 688 bands on 3×3×3: 26.9 min on 16 virtual CPU cores (AMD EPYC)
VASP, r²SCAN, ground state, a hole in O16's 1s and its K edge, KTlV6Ag2Au2O18 (F1-1), 60 atoms, 450 eV, 3×3×2 k-points, then 688 bands on 3×3×3: 19.9 min on 16 virtual CPU cores (AMD EPYC)
VASP, r²SCAN, ground state, a hole in O25's 1s and its K edge, KTlV6Ag2Au2O18 (F1-1), 60 atoms, 450 eV, 3×3×2 k-points, then 688 bands on 3×3×3: 24.6 min on 16 virtual CPU cores (AMD EPYC)
VASP, r²SCAN, ground state, a hole in O26's 1s and its K edge, KTlV6Ag2Au2O18 (F1-1), 60 atoms, 450 eV, 3×3×2 k-points, then 688 bands on 3×3×3: 21.4 min on 16 virtual CPU cores (Intel(R) Xeon(R) Processor)
VASP, r²SCAN, ground state, a hole in O27's 1s and its K edge, KTlV6Ag2Au2O18 (F1-1), 60 atoms, 450 eV, 3×3×2 k-points, then 688 bands on 3×3×3: 64.3 min on 16 virtual CPU cores (Intel(R) Xeon(R) Processor)
VASP, r²SCAN, ground state, a hole in O32's 1s and its K edge, KTlV6Ag2Au2O18 (F1-1), 60 atoms, 450 eV, 3×3×2 k-points, then 688 bands on 3×3×3: 26.6 min on 16 virtual CPU cores (AMD EPYC)
VASP, r²SCAN, ground state, a hole in O36's 1s and its K edge, KTlV6Ag2Au2O18 (F1-1), 60 atoms, 450 eV, 3×3×2 k-points, then 688 bands on 3×3×3: 46.0 min on 16 virtual CPU cores (Intel(R) Xeon(R) Processor)
VASP, r²SCAN, ground state and a hole in K1's 2p, KTlV6Ag2Au2O18 (F1-1), 60 atoms, 450 eV, 3×3×2 k-points: 17.4 min on 16 virtual CPU cores (Intel(R) Xeon(R) Processor)
VASP, r²SCAN, ground state and a hole in K2's 2p, KTlV6Ag2Au2O18 (F1-1), 60 atoms, 450 eV, 3×3×2 k-points: 21.9 min on 16 virtual CPU cores (Intel(R) Xeon(R) Processor)
VASP, r²SCAN, ground state and a hole in V1's 2p, KTlV6Ag2Au2O18 (F1-1), 60 atoms, 450 eV, 3×3×2 k-points: 14.2 min on 16 virtual CPU cores (AMD EPYC)
VASP, r²SCAN, ground state and a hole in V4's 2p, KTlV6Ag2Au2O18 (F1-1), 60 atoms, 450 eV, 3×3×2 k-points: 8.7 min on 16 virtual CPU cores (AMD EPYC)
VASP, r²SCAN, ground state and a hole in V8's 2p, KTlV6Ag2Au2O18 (F1-1), 60 atoms, 450 eV, 3×3×2 k-points: 21.3 min on 16 virtual CPU cores (AMD EPYC)
VASP, r²SCAN, ground state and a hole in V9's 2p, KTlV6Ag2Au2O18 (F1-1), 60 atoms, 450 eV, 3×3×2 k-points: 17.0 min on 16 virtual CPU cores (Intel(R) Xeon(R) Processor @ 2.80GHz)
VASP, r²SCAN, ground state and a hole in Ag1's 3d, KTlV6Ag2Au2O18 (F1-1), 60 atoms, 450 eV, 3×3×2 k-points: 16.6 min on 16 virtual CPU cores (AMD EPYC)
VASP, r²SCAN, ground state and a hole in Ag2's 3d, KTlV6Ag2Au2O18 (F1-1), 60 atoms, 450 eV, 3×3×2 k-points: 12.6 min on 16 virtual CPU cores (Intel(R) Xeon(R) Processor)
VASP, r²SCAN, ground state and a hole in Ag3's 3d, KTlV6Ag2Au2O18 (F1-1), 60 atoms, 450 eV, 3×3×2 k-points: 22.5 min on 16 virtual CPU cores (Intel(R) Xeon(R) Processor)
VASP, r²SCAN, ground state and a hole in Au1's 4f, KTlV6Ag2Au2O18 (F1-1), 60 atoms, 450 eV, 3×3×2 k-points: 23.1 min on 16 virtual CPU cores (Intel(R) Xeon(R) Processor)
VASP, r²SCAN, ground state and a hole in Au2's 4f, KTlV6Ag2Au2O18 (F1-1), 60 atoms, 450 eV, 3×3×2 k-points: 15.1 min on 16 virtual CPU cores (AMD EPYC)
VASP, r²SCAN, ground state and a hole in Au3's 4f, KTlV6Ag2Au2O18 (F1-1), 60 atoms, 450 eV, 3×3×2 k-points: 22.6 min on 16 virtual CPU cores (Intel(R) Xeon(R) Processor)
VASP, r²SCAN, ground state and a hole in Au4's 4f, KTlV6Ag2Au2O18 (F1-1), 60 atoms, 450 eV, 3×3×2 k-points: 10.5 min on 16 virtual CPU cores (AMD EPYC)
VASP, r²SCAN, ground state and a hole in Tl1's 4f, KTlV6Ag2Au2O18 (F1-1), 60 atoms, 450 eV, 3×3×2 k-points: 16.0 min on 16 virtual CPU cores (AMD EPYC)
VASP, r²SCAN, ground state and a hole in Tl2's 4f, KTlV6Ag2Au2O18 (F1-1), 60 atoms, 450 eV, 3×3×2 k-points: 11.7 min on 16 virtual CPU cores (Intel(R) Xeon(R) Processor)
VASP, r²SCAN, core levels, KV3O8, 24 atoms, 500 eV, 5×3×3 k-points: 3.6 min on 16 virtual CPU cores (AMD EPYC)
VASP, LAK, core levels, KV3O8, 24 atoms, 500 eV, 5×3×3 k-points: 1.9 min on 16 virtual CPU cores (AMD EPYC)
VASP, r²SCAN, permittivity, KV3O8, 24 atoms, 450 eV, 6×4×4 k-points: 11.8 min on 16 virtual CPU cores (AMD EPYC)
VASP, r²SCAN, ground state, a hole in O1's 1s and its K edge, KV3O8, 48 atoms, 450 eV, 3×2×2 k-points, then 528 bands on 4×4×3: 17.6 min on 16 virtual CPU cores (AMD EPYC)
VASP, r²SCAN, ground state, a hole in O2's 1s and its K edge, KV3O8, 48 atoms, 450 eV, 3×2×2 k-points, then 528 bands on 4×4×3: 20.0 min on 16 virtual CPU cores (AMD EPYC)
VASP, r²SCAN, ground state, a hole in O4's 1s and its K edge, KV3O8, 48 atoms, 450 eV, 3×2×2 k-points, then 528 bands on 4×4×3: 16.1 min on 16 virtual CPU cores (Intel(R) Xeon(R) Processor)
VASP, r²SCAN, ground state, a hole in O5's 1s and its K edge, KV3O8, 48 atoms, 450 eV, 3×2×2 k-points, then 528 bands on 4×4×3: 17.6 min on 16 virtual CPU cores (Intel(R) Xeon(R) Processor @ 2.80GHz)
VASP, r²SCAN, ground state and a hole in K1's 2p, KV3O8, 48 atoms, 450 eV, 3×2×2 k-points: 8.9 min on 16 virtual CPU cores (AMD EPYC)
VASP, r²SCAN, ground state and a hole in V1's 2p, KV3O8, 48 atoms, 450 eV, 3×2×2 k-points: 9.4 min on 16 virtual CPU cores (AMD EPYC)
VASP, r²SCAN, ground state and a hole in V2's 2p, KV3O8, 48 atoms, 450 eV, 3×2×2 k-points: 3.9 min on 16 virtual CPU cores (AMD EPYC)
VASP, r²SCAN, core levels, VAgO3, 20 atoms, 500 eV, 7×3×3 k-points: 3.3 min on 16 virtual CPU cores (AMD EPYC)
VASP, LAK, core levels, VAgO3, 20 atoms, 500 eV, 7×3×3 k-points: 6.1 min on 16 virtual CPU cores (Intel(R) Xeon(R) Processor)
VASP, r²SCAN, permittivity, VAgO3, 20 atoms, 450 eV, 8×4×3 k-points: 5.9 min on 16 virtual CPU cores (AMD EPYC)
VASP, r²SCAN, ground state, a hole in O1's 1s and its K edge, VAgO3, 60 atoms, 450 eV, 3×3×2 k-points, then 656 bands on 4×3×3: 19.8 min on 16 virtual CPU cores (Intel(R) Xeon(R) Processor)
VASP, r²SCAN, ground state, a hole in O6's 1s and its K edge, VAgO3, 60 atoms, 450 eV, 3×3×2 k-points, then 656 bands on 4×3×3: 56.8 min on 16 virtual CPU cores (AMD EPYC)
VASP, r²SCAN, ground state, a hole in O8's 1s and its K edge, VAgO3, 60 atoms, 450 eV, 3×3×2 k-points, then 656 bands on 4×3×3: 23.7 min on 16 virtual CPU cores (AMD EPYC)
VASP, r²SCAN, ground state, a hole in O12's 1s and its K edge, VAgO3, 60 atoms, 450 eV, 3×3×2 k-points, then 656 bands on 4×3×3: 24.8 min on 16 virtual CPU cores (Intel(R) Xeon(R) Processor)
VASP, r²SCAN, ground state and a hole in V1's 2p, VAgO3, 60 atoms, 450 eV, 3×3×2 k-points: 17.5 min on 16 virtual CPU cores (Intel(R) Xeon(R) Processor)
VASP, r²SCAN, ground state and a hole in V4's 2p, VAgO3, 60 atoms, 450 eV, 3×3×2 k-points: 12.5 min on 16 virtual CPU cores (Intel(R) Xeon(R) Processor)
VASP, r²SCAN, ground state and a hole in Ag1's 3d, VAgO3, 60 atoms, 450 eV, 3×3×2 k-points: 12.5 min on 16 virtual CPU cores (AMD EPYC)
VASP, r²SCAN, ground state and a hole in Ag2's 3d, VAgO3, 60 atoms, 450 eV, 3×3×2 k-points: 23.0 min on 16 virtual CPU cores (Intel(R) Xeon(R) Processor)
VASP, r²SCAN, ground state and a hole in Ag3's 3d, VAgO3, 60 atoms, 450 eV, 3×3×2 k-points: 17.4 min on 16 virtual CPU cores (AMD EPYC)
VASP, r²SCAN, ground state and a hole in Ag4's 3d, VAgO3, 60 atoms, 450 eV, 3×3×2 k-points: 36.4 min on 16 virtual CPU cores (Intel(R) Xeon(R) Processor)
VASP, r²SCAN, core levels, V3AgO8, 24 atoms, 500 eV, 7×4×2 k-points: 7.3 min on 16 virtual CPU cores (AMD EPYC)
VASP, LAK, core levels, V3AgO8, 24 atoms, 500 eV, 7×4×2 k-points: 7.7 min on 16 virtual CPU cores (AMD EPYC)
VASP, r²SCAN, permittivity, V3AgO8, 24 atoms, 450 eV, 9×5×3 k-points: 27.8 min on 16 virtual CPU cores (AMD EPYC)
VASP, r²SCAN, ground state, a hole in O1's 1s and its K edge, V3AgO8, 96 atoms, 450 eV, 2×3×2 k-points, then 1024 bands on 3×3×2: 66.0 min on 16 virtual CPU cores (AMD EPYC)
VASP, r²SCAN, ground state, a hole in O3's 1s and its K edge, V3AgO8, 96 atoms, 450 eV, 2×3×2 k-points, then 1024 bands on 3×3×2: 49.3 min on 16 virtual CPU cores (AMD EPYC)
VASP, r²SCAN, ground state, a hole in O5's 1s and its K edge, V3AgO8, 96 atoms, 450 eV, 2×3×2 k-points, then 1024 bands on 3×3×2: 54.7 min on 16 virtual CPU cores (AMD EPYC)
VASP, r²SCAN, ground state, a hole in O7's 1s and its K edge, V3AgO8, 96 atoms, 450 eV, 2×3×2 k-points, then 1024 bands on 3×3×2: 48.6 min on 16 virtual CPU cores (AMD EPYC)
VASP, r²SCAN, ground state and a hole in V2's 2p, V3AgO8, 96 atoms, 450 eV, 2×3×2 k-points: 30.8 min on 16 virtual CPU cores (AMD EPYC)
VASP, r²SCAN, ground state and a hole in V3's 2p, V3AgO8, 96 atoms, 450 eV, 2×3×2 k-points: 38.5 min on 16 virtual CPU cores (AMD EPYC)
VASP, r²SCAN, ground state and a hole in Ag1's 3d, V3AgO8, 96 atoms, 450 eV, 2×3×2 k-points: 31.0 min on 16 virtual CPU cores (AMD EPYC)
VASP, r²SCAN, core levels, Tl2O3, 40 atoms, 500 eV, 5×5×5 k-points: 7.8 min on 16 virtual CPU cores (Intel(R) Xeon(R) Processor)
VASP, LAK, core levels, Tl2O3, 40 atoms, 500 eV, 5×5×5 k-points: 13.9 min on 16 virtual CPU cores (Intel(R) Xeon(R) Processor @ 2.80GHz)
VASP, r²SCAN, ground state, a hole in O1's 1s and its K edge, Tl2O3, 40 atoms, 450 eV, 4×4×4 k-points, then 480 bands on 5×5×5: 21.2 min on 60 virtual CPU cores (AMD EPYC)
VASP, r²SCAN, ground state and a hole in Tl2's 4f, Tl2O3, 40 atoms, 450 eV, 4×4×4 k-points: 7.6 min on 16 virtual CPU cores (AMD EPYC)
VASP, r²SCAN, core levels, Au, 1 atoms, 500 eV, 14×14×14 k-points: 0.20 min on 16 virtual CPU cores (Intel(R) Xeon(R) Processor)
VASP, LAK, core levels, Au, 1 atoms, 500 eV, 14×14×14 k-points: 0.25 min on 16 virtual CPU cores (Intel(R) Xeon(R) Processor @ 2.80GHz)
VASP, r²SCAN, ground state and a hole in Au1's 4f, Au, 27 atoms, 450 eV, 5×5×5 k-points: 7.5 min on 16 virtual CPU cores (Intel(R) Xeon(R) Processor)
```

Further known sources of error: a numerical error that none of the above covers.

## Valence photoemission of KTlV6Ag2Au2O18, polymorph F1

An X-ray ejects a valence electron from close to a nucleus, where its orbital is much as in the free atom. So the spectrum is the density of filled states, with each element's s, p, d and f parts weighted by that atomic shell's cross-section: I(E) = Σ (σ/s) × D(E), with s the share that is explained below. The weights fall at different rates as the photons harden, so two photon energies tell the orbitals apart.

The states are from r²SCAN, at a cutoff of 500 eV, on the structure that r²SCAN+rVV10 relaxed, and are repeated in LAK, a meta-GGA of another design, for an error bar. Their energies are Kohn–Sham levels, which put localised bands at too small a binding energy. Spin–orbit splitting, satellites, lifetimes and the angle of emission are left out. Spectra are broadened to 0.6 eV at half height.

A cross-section is for a whole electron, while D(E) counts only the part of each state that lies inside the atoms' spheres. So each cross-section is divided by the share of the free atom's orbital that lies inside the same sphere. That is rough where the share is small, as for a cation's empty outer shells.

Nothing bound by more than 34 eV is shown.

Orderings of polymorph F1: F1-3, P1, 60 atoms, standing for orderings with 68% of the polymorph's weight at 300 K; F1-1, P1, 60 atoms, standing for orderings with 32% of the polymorph's weight at 300 K. Taken as metals: Tl2O3, Au.

For reference, KV3O8, VAgO3, V3AgO8, Tl2O3 and Au are relaxed in the same way and put through the same calculation. They made up the lowest mixture of competing phases at 0 K in the learned potential of the structure search. DFT may favour another mixture, so a sample that split could hold other phases, with other spectra.

The cross-sections are calculated for free atoms in their ground configurations, in the Hartree–Fock–Slater model, without relativity. For each electron of a shell l they are σ = (4π²αω/3)[l R(l − 1)² + (l + 1) R(l + 1)²]/(2l + 1), with R the radial dipole integral to the continuum. Each orbital is given the cross-section of the element's outermost shell of that kind. Where the filled s or p shell beneath is in the valence too, states within 6 eV of that deep band's peak are given the deep shell's cross-section instead. A d or f part with no such shell in the valence is mostly the neighbours' tails, and gets no weight.

| Shell | Level in the free atom (eV) | Barns per electron at 1.5 keV | Barns per electron at 6 keV | Radius set for the sphere (Å) | Share inside it |
| --- | --- | --- | --- | --- | --- |
| O 2s | -29.2 | 934 | 18.3 | 0.85 | 0.85 |
| O 2p | -14.2 | 63.5 | 0.31 | 0.85 | 0.778 |
| K 4s | -4.2 | 92.7 | 3.65 | 1.45 | 0.0918 |
| K 3s | -40.2 | 1890 | 75.2 | 1.45 | 0.992 |
| K 4p | -2.7 | 19.1 | 0.226 | 1.45 | 0.0236 |
| K 3p | -23.6 | 799 | 9.34 | 1.45 | 0.975 |
| V 4s | -6.6 | 262 | 11.9 | 1.45 | 0.361 |
| V 4p | -3.5 | 66.4 | 1 | 1.45 | 0.122 |
| V 3d | -9.8 | 137 | 0.454 | 1.45 | 0.957 |
| Ag 5s | -6.4 | 271 | 18.3 | 1.45 | 0.375 |
| Ag 4d | -12.7 | 2100 | 24.3 | 1.45 | 0.969 |
| Au 6s | -6.5 | 273 | 21.2 | 1.36 | 0.304 |
| Au 5d | -12.6 | 2590 | 94.9 | 1.36 | 0.938 |
| Tl 6s | -10.0 | 470 | 36.6 | 1.45 | 0.576 |
| Tl 5d | -24.0 | 3410 | 132 | 1.45 | 0.985 |
| Au 6p | -3.3 | 84.4 | 5.98 | 1.36 | 0.0732 |
| Ag 5p | -3.3 | 85 | 3.48 | 1.45 | 0.101 |
| Tl 6p | -4.6 | 237 | 17.1 | 1.45 | 0.273 |

### KTlV6Ag2Au2O18, polymorph F1, ordering F1-3

In r²SCAN, on a 4×3×3 mesh, the highest filled level is at 3.4835 eV. The settings and the last cycles are below, and then, as a sample of VASP's projections, those of the highest filled band at the first k-point. The atoms are 36 O, 2 K, 12 V, 4 Ag, 4 Au, 2 Tl, in that order.

```
ENCUT = 500
ISMEAR = 0
SIGMA = 0.03
METAGGA = R2SCAN
LORBIT = 1
RWIGS = 0.85 1.45 1.45 1.45 1.36 1.45

       N       E                     dE             d eps       ncg     rms          rms(c)
DAV:   9    -0.927587434578E+03   -0.10531E-03   -0.18191E-03 19576   0.291E-01    0.120E-01
DAV:  10    -0.927587477592E+03   -0.43014E-04   -0.57526E-04 17112   0.199E-01
   1 F= -.92758748E+03 E0= -.92758748E+03  d E =-.175709E-93

band   286 # energy    3.48347348 # occ.  2.00000000
ion      s     py     pz     px    dxy    dyz    dz2    dxz  x2-y2  fy3x2   fxyz   fyz2    fz3   fxz2   fzx2    fx3    tot
    1  0.000  0.000  0.000  0.000  0.000  0.000  0.000  0.000  0.000  0.000  0.000  0.000  0.000  0.000  0.000  0.000  0.001
    2  0.000  0.001  0.000  0.000  0.000  0.000  0.000  0.000  0.000  0.000  0.000  0.000  0.000  0.000  0.000  0.000  0.001
    3  0.000  0.000  0.003  0.000  0.000  0.000  0.000  0.000  0.000  0.000  0.000  0.000  0.000  0.000  0.000  0.000  0.003
    4  0.000  0.000  0.001  0.000  0.000  0.000  0.000  0.000  0.000  0.000  0.000  0.000  0.000  0.000  0.000  0.000  0.001
    5  0.000  0.001  0.000  0.001  0.000  0.000  0.000  0.000  0.000  0.000  0.000  0.000  0.000  0.000  0.000  0.000  0.002
    6  0.000  0.000  0.001  0.000  0.000  0.000  0.000  0.000  0.000  0.000  0.000  0.000  0.000  0.000  0.000  0.000  0.001
    7  0.000  0.001  0.000  0.002  0.000  0.000  0.000  0.000  0.000  0.000  0.000  0.000  0.000  0.000  0.000  0.000  0.003
    8  0.000  0.000  0.000  0.000  0.000  0.000  0.000  0.000  0.000  0.000  0.000  0.000  0.000  0.000  0.000  0.000  0.000
    9  0.000  0.000  0.000  0.000  0.000  0.000  0.000  0.000  0.000  0.000  0.000  0.000  0.000  0.000  0.000  0.000  0.001
   10  0.000  0.000  0.004  0.000  0.000  0.000  0.000  0.000  0.000  0.000  0.000  0.000  0.000  0.000  0.000  0.000  0.004
   11  0.000  0.000  0.000  0.000  0.000  0.000  0.000  0.000  0.000  0.000  0.000  0.000  0.000  0.000  0.000  0.000  0.001
   12  0.000  0.000  0.000  0.000  0.000  0.000  0.000  0.000  0.000  0.000  0.000  0.000  0.000  0.000  0.000  0.000  0.001
   13  0.000  0.000  0.000  0.000  0.000  0.000  0.000  0.000  0.000  0.000  0.000  0.000  0.000  0.000  0.000  0.000  0.000
   14  0.000  0.000  0.000  0.000  0.000  0.000  0.000  0.000  0.000  0.000  0.000  0.000  0.000  0.000  0.000  0.000  0.000
   15  0.000  0.001  0.001  0.008  0.000  0.000  0.000  0.000  0.000  0.000  0.000  0.000  0.000  0.000  0.000  0.000  0.009
   16  0.001  0.008  0.001  0.002  0.000  0.000  0.000  0.000  0.000  0.000  0.000  0.000  0.000  0.000  0.000  0.000  0.012
   17  0.000  0.003  0.002  0.002  0.000  0.000  0.000  0.000  0.000  0.000  0.000  0.000  0.000  0.000  0.000  0.000  0.006
   18  0.003  0.000  0.011  0.014  0.000  0.000  0.000  0.000  0.000  0.000  0.000  0.000  0.000  0.000  0.000  0.000  0.029
   19  0.000  0.002  0.000  0.000  0.000  0.000  0.000  0.000  0.000  0.000  0.000  0.000  0.000  0.000  0.000  0.000  0.003
   20  0.001  0.006  0.006  0.009  0.000  0.000  0.000  0.000  0.000  0.000  0.000  0.000  0.000  0.000  0.000  0.000  0.022
   21  0.000  0.000  0.001  0.000  0.000  0.000  0.000  0.000  0.000  0.000  0.000  0.000  0.000  0.000  0.000  0.000  0.001
   22  0.000  0.001  0.002  0.000  0.000  0.000  0.000  0.000  0.000  0.000  0.000  0.000  0.000  0.000  0.000  0.000  0.002
   23  0.000  0.001  0.000  0.000  0.000  0.000  0.000  0.000  0.000  0.000  0.000  0.000  0.000  0.000  0.000  0.000  0.001
   24  0.000  0.000  0.000  0.000  0.000  0.000  0.000  0.000  0.000  0.000  0.000  0.000  0.000  0.000  0.000  0.000  0.000
   25  0.000  0.001  0.001  0.001  0.000  0.000  0.000  0.000  0.000  0.000  0.000  0.000  0.000  0.000  0.000  0.000  0.003
   26  0.001  0.003  0.006  0.002  0.000  0.000  0.000  0.000  0.000  0.000  0.000  0.000  0.000  0.000  0.000  0.000  0.012
   27  0.000  0.000  0.004  0.003  0.000  0.000  0.000  0.000  0.000  0.000  0.000  0.000  0.000  0.000  0.000  0.000  0.007
   28  0.000  0.001  0.001  0.000  0.000  0.000  0.000  0.000  0.000  0.000  0.000  0.000  0.000  0.000  0.000  0.000  0.001
   29  0.000  0.000  0.001  0.000  0.000  0.000  0.000  0.000  0.000  0.000  0.000  0.000  0.000  0.000  0.000  0.000  0.001
   30  0.001  0.011  0.003  0.005  0.000  0.000  0.000  0.000  0.000  0.000  0.000  0.000  0.000  0.000  0.000  0.000  0.020
   31  0.000  0.002  0.003  0.004  0.000  0.000  0.000  0.000  0.000  0.000  0.000  0.000  0.000  0.000  0.000  0.000  0.010
   32  0.002  0.002  0.025  0.031  0.000  0.000  0.000  0.000  0.000  0.000  0.000  0.000  0.000  0.000  0.000  0.000  0.060
   33  0.000  0.000  0.000  0.001  0.000  0.000  0.000  0.000  0.000  0.000  0.000  0.000  0.000  0.000  0.000  0.000  0.002
   34  0.000  0.000  0.001  0.001  0.000  0.000  0.000  0.000  0.000  0.000  0.000  0.000  0.000  0.000  0.000  0.000  0.002
   35  0.000  0.000  0.000  0.000  0.000  0.000  0.000  0.000  0.000  0.000  0.000  0.000  0.000  0.000  0.000  0.000  0.001
   36  0.000  0.002  0.000  0.003  0.000  0.000  0.000  0.000  0.000  0.000  0.000  0.000  0.000  0.000  0.000  0.000  0.005
   37  0.000  0.000  0.000  0.000  0.000  0.000  0.000  0.000  0.000  0.000  0.000  0.000  0.000  0.000  0.000  0.000  0.000
   38  0.000  0.000  0.000  0.000  0.000  0.000  0.000  0.000  0.000  0.000  0.000  0.000  0.000  0.000  0.000  0.000  0.000
   39  0.000  0.000  0.000  0.000  0.000  0.001  0.000  0.000  0.000  0.000  0.000  0.000  0.000  0.000  0.000  0.000  0.003
   40  0.000  0.000  0.001  0.000  0.000  0.001  0.000  0.000  0.000  0.000  0.000  0.000  0.000  0.000  0.000  0.000  0.003
   41  0.000  0.000  0.000  0.000  0.000  0.000  0.001  0.000  0.000  0.000  0.000  0.000  0.000  0.000  0.000  0.000  0.002
   42  0.000  0.000  0.000  0.000  0.000  0.000  0.000  0.000  0.000  0.000  0.000  0.000  0.000  0.000  0.000  0.000  0.001
   43  0.000  0.001  0.000  0.001  0.007  0.000  0.010  0.003  0.000  0.000  0.001  0.000  0.000  0.000  0.000  0.000  0.024
   44  0.001  0.000  0.002  0.000  0.000  0.001  0.001  0.029  0.000  0.000  0.000  0.000  0.000  0.000  0.001  0.000  0.035
   45  0.000  0.000  0.000  0.000  0.000  0.000  0.000  0.000  0.000  0.000  0.000  0.000  0.000  0.000  0.000  0.000  0.001
   46  0.000  0.001  0.000  0.000  0.002  0.000  0.001  0.000  0.003  0.000  0.000  0.000  0.000  0.000  0.000  0.000  0.009
   47  0.000  0.000  0.002  0.000  0.000  0.003  0.009  0.013  0.003  0.000  0.000  0.000  0.000  0.001  0.000  0.001  0.033
   48  0.000  0.002  0.000  0.002  0.000  0.001  0.002  0.000  0.007  0.000  0.000  0.000  0.000  0.000  0.000  0.000  0.016
   49  0.000  0.000  0.000  0.000  0.005  0.000  0.002  0.002  0.000  0.000  0.000  0.000  0.000  0.000  0.000  0.000  0.010
   50  0.000  0.000  0.000  0.000  0.000  0.000  0.000  0.000  0.000  0.000  0.000  0.000  0.000  0.000  0.000  0.000  0.001
   51  0.000  0.000  0.000  0.000  0.001  0.001  0.000  0.003  0.000  0.000  0.000  0.000  0.000  0.000  0.000  0.000  0.006
   52  0.000  0.000  0.000  0.000  0.003  0.002  0.000  0.003  0.003  0.000  0.000  0.000  0.000  0.000  0.000  0.000  0.011
   53  0.000  0.000  0.000  0.000  0.001  0.001  0.000  0.001  0.003  0.000  0.000  0.000  0.000  0.000  0.000  0.000  0.007
   54  0.000  0.001  0.000  0.000  0.026  0.048  0.001  0.003  0.000  0.000  0.000  0.000  0.000  0.000  0.000  0.000  0.079
   55  0.060  0.000  0.000  0.000  0.026  0.094  0.001  0.168  0.034  0.000  0.000  0.000  0.000  0.000  0.000  0.000  0.383
   56  0.003  0.000  0.000  0.000  0.003  0.001  0.001  0.001  0.000  0.000  0.000  0.000  0.000  0.000  0.000  0.000  0.009
   57  0.001  0.000  0.000  0.000  0.002  0.000  0.000  0.001  0.002  0.000  0.000  0.000  0.000  0.000  0.000  0.000  0.008
   58  0.001  0.000  0.000  0.000  0.002  0.000  0.002  0.000  0.000  0.000  0.000  0.000  0.000  0.000  0.000  0.000  0.006
   59  0.000  0.000  0.000  0.000  0.000  0.000  0.000  0.000  0.000  0.000  0.000  0.000  0.000  0.000  0.000  0.000  0.000
   60  0.002  0.000  0.000  0.000  0.000  0.000  0.000  0.000  0.000  0.000  0.000  0.000  0.000  0.000  0.000  0.000  0.002
tot    0.078  0.054  0.085  0.095  0.079  0.154  0.034  0.229  0.059  0.001  0.002  0.001  0.001  0.002  0.002  0.002  0.877
```

In LAK, on a 4×3×3 mesh, the highest filled level is at 3.6825 eV. The settings and the last cycles are below, and then, as a sample of VASP's projections, those of the highest filled band at the first k-point. The atoms are 36 O, 2 K, 12 V, 4 Ag, 4 Au, 2 Tl, in that order.

```
ENCUT = 500
ISMEAR = 0
SIGMA = 0.03
METAGGA = LAK
LORBIT = 1
RWIGS = 0.85 1.45 1.45 1.45 1.36 1.45

       N       E                     dE             d eps       ncg     rms          rms(c)
DAV:  18     0.123536081800E+03   -0.95326E-04   -0.20797E-04 11384   0.112E-01    0.100E-01
DAV:  19     0.123536063285E+03   -0.18515E-04   -0.10021E-04 10032   0.768E-02
   1 F= 0.12353606E+03 E0= 0.12353606E+03  d E =-.658838E-83

band   286 # energy    3.68248728 # occ.  2.00000000
ion      s     py     pz     px    dxy    dyz    dz2    dxz  x2-y2  fy3x2   fxyz   fyz2    fz3   fxz2   fzx2    fx3    tot
    1  0.000  0.000  0.000  0.000  0.000  0.000  0.000  0.000  0.000  0.000  0.000  0.000  0.000  0.000  0.000  0.000  0.001
    2  0.000  0.001  0.000  0.000  0.000  0.000  0.000  0.000  0.000  0.000  0.000  0.000  0.000  0.000  0.000  0.000  0.001
    3  0.000  0.000  0.002  0.000  0.000  0.000  0.000  0.000  0.000  0.000  0.000  0.000  0.000  0.000  0.000  0.000  0.003
    4  0.000  0.000  0.001  0.000  0.000  0.000  0.000  0.000  0.000  0.000  0.000  0.000  0.000  0.000  0.000  0.000  0.001
    5  0.000  0.001  0.000  0.001  0.000  0.000  0.000  0.000  0.000  0.000  0.000  0.000  0.000  0.000  0.000  0.000  0.002
    6  0.000  0.000  0.001  0.000  0.000  0.000  0.000  0.000  0.000  0.000  0.000  0.000  0.000  0.000  0.000  0.000  0.001
    7  0.000  0.001  0.000  0.002  0.000  0.000  0.000  0.000  0.000  0.000  0.000  0.000  0.000  0.000  0.000  0.000  0.003
    8  0.000  0.000  0.000  0.000  0.000  0.000  0.000  0.000  0.000  0.000  0.000  0.000  0.000  0.000  0.000  0.000  0.000
    9  0.000  0.000  0.000  0.000  0.000  0.000  0.000  0.000  0.000  0.000  0.000  0.000  0.000  0.000  0.000  0.000  0.001
   10  0.000  0.000  0.003  0.000  0.000  0.000  0.000  0.000  0.000  0.000  0.000  0.000  0.000  0.000  0.000  0.000  0.003
   11  0.000  0.000  0.000  0.000  0.000  0.000  0.000  0.000  0.000  0.000  0.000  0.000  0.000  0.000  0.000  0.000  0.000
   12  0.000  0.000  0.000  0.000  0.000  0.000  0.000  0.000  0.000  0.000  0.000  0.000  0.000  0.000  0.000  0.000  0.001
   13  0.000  0.000  0.000  0.000  0.000  0.000  0.000  0.000  0.000  0.000  0.000  0.000  0.000  0.000  0.000  0.000  0.000
   14  0.000  0.000  0.000  0.000  0.000  0.000  0.000  0.000  0.000  0.000  0.000  0.000  0.000  0.000  0.000  0.000  0.000
   15  0.000  0.000  0.001  0.008  0.000  0.000  0.000  0.000  0.000  0.000  0.000  0.000  0.000  0.000  0.000  0.000  0.009
   16  0.001  0.007  0.001  0.001  0.000  0.000  0.000  0.000  0.000  0.000  0.000  0.000  0.000  0.000  0.000  0.000  0.010
   17  0.000  0.002  0.002  0.002  0.000  0.000  0.000  0.000  0.000  0.000  0.000  0.000  0.000  0.000  0.000  0.000  0.006
   18  0.002  0.000  0.012  0.014  0.000  0.000  0.000  0.000  0.000  0.000  0.000  0.000  0.000  0.000  0.000  0.000  0.029
   19  0.000  0.002  0.000  0.000  0.000  0.000  0.000  0.000  0.000  0.000  0.000  0.000  0.000  0.000  0.000  0.000  0.003
   20  0.001  0.007  0.006  0.008  0.000  0.000  0.000  0.000  0.000  0.000  0.000  0.000  0.000  0.000  0.000  0.000  0.022
   21  0.000  0.000  0.001  0.000  0.000  0.000  0.000  0.000  0.000  0.000  0.000  0.000  0.000  0.000  0.000  0.000  0.001
   22  0.000  0.001  0.001  0.000  0.000  0.000  0.000  0.000  0.000  0.000  0.000  0.000  0.000  0.000  0.000  0.000  0.002
   23  0.000  0.001  0.000  0.000  0.000  0.000  0.000  0.000  0.000  0.000  0.000  0.000  0.000  0.000  0.000  0.000  0.001
   24  0.000  0.000  0.000  0.000  0.000  0.000  0.000  0.000  0.000  0.000  0.000  0.000  0.000  0.000  0.000  0.000  0.000
   25  0.000  0.001  0.001  0.001  0.000  0.000  0.000  0.000  0.000  0.000  0.000  0.000  0.000  0.000  0.000  0.000  0.003
   26  0.001  0.002  0.006  0.001  0.000  0.000  0.000  0.000  0.000  0.000  0.000  0.000  0.000  0.000  0.000  0.000  0.010
   27  0.000  0.000  0.004  0.003  0.000  0.000  0.000  0.000  0.000  0.000  0.000  0.000  0.000  0.000  0.000  0.000  0.007
   28  0.000  0.001  0.001  0.000  0.000  0.000  0.000  0.000  0.000  0.000  0.000  0.000  0.000  0.000  0.000  0.000  0.001
   29  0.000  0.000  0.001  0.000  0.000  0.000  0.000  0.000  0.000  0.000  0.000  0.000  0.000  0.000  0.000  0.000  0.001
   30  0.001  0.011  0.003  0.004  0.000  0.000  0.000  0.000  0.000  0.000  0.000  0.000  0.000  0.000  0.000  0.000  0.020
   31  0.000  0.002  0.003  0.004  0.000  0.000  0.000  0.000  0.000  0.000  0.000  0.000  0.000  0.000  0.000  0.000  0.009
   32  0.002  0.002  0.026  0.030  0.000  0.000  0.000  0.000  0.000  0.000  0.000  0.000  0.000  0.000  0.000  0.000  0.060
   33  0.000  0.000  0.000  0.001  0.000  0.000  0.000  0.000  0.000  0.000  0.000  0.000  0.000  0.000  0.000  0.000  0.002
   34  0.000  0.000  0.001  0.000  0.000  0.000  0.000  0.000  0.000  0.000  0.000  0.000  0.000  0.000  0.000  0.000  0.002
   35  0.000  0.000  0.000  0.000  0.000  0.000  0.000  0.000  0.000  0.000  0.000  0.000  0.000  0.000  0.000  0.000  0.001
   36  0.000  0.001  0.000  0.002  0.000  0.000  0.000  0.000  0.000  0.000  0.000  0.000  0.000  0.000  0.000  0.000  0.004
   37  0.000  0.000  0.000  0.000  0.000  0.000  0.000  0.000  0.000  0.000  0.000  0.000  0.000  0.000  0.000  0.000  0.000
   38  0.000  0.000  0.000  0.000  0.000  0.000  0.000  0.000  0.000  0.000  0.000  0.000  0.000  0.000  0.000  0.000  0.000
   39  0.000  0.000  0.000  0.000  0.000  0.001  0.000  0.000  0.000  0.000  0.000  0.000  0.000  0.000  0.000  0.000  0.003
   40  0.000  0.000  0.001  0.000  0.000  0.001  0.000  0.000  0.000  0.000  0.000  0.000  0.000  0.000  0.000  0.000  0.003
   41  0.000  0.000  0.000  0.000  0.000  0.000  0.001  0.000  0.000  0.000  0.000  0.000  0.000  0.000  0.000  0.000  0.001
   42  0.000  0.000  0.000  0.000  0.000  0.000  0.000  0.000  0.000  0.000  0.000  0.000  0.000  0.000  0.000  0.000  0.001
   43  0.000  0.001  0.000  0.001  0.007  0.000  0.010  0.003  0.000  0.000  0.001  0.000  0.000  0.000  0.000  0.000  0.025
   44  0.001  0.000  0.002  0.000  0.000  0.001  0.001  0.030  0.000  0.000  0.000  0.000  0.000  0.000  0.001  0.000  0.035
   45  0.000  0.000  0.000  0.000  0.000  0.000  0.000  0.000  0.000  0.000  0.000  0.000  0.000  0.000  0.000  0.000  0.001
   46  0.000  0.001  0.000  0.000  0.001  0.000  0.001  0.000  0.003  0.000  0.000  0.000  0.000  0.000  0.000  0.000  0.008
   47  0.000  0.000  0.002  0.000  0.000  0.003  0.009  0.013  0.003  0.000  0.000  0.000  0.000  0.001  0.000  0.001  0.033
   48  0.000  0.002  0.000  0.002  0.000  0.001  0.002  0.000  0.007  0.000  0.000  0.000  0.000  0.000  0.000  0.000  0.016
   49  0.000  0.000  0.000  0.000  0.004  0.000  0.001  0.001  0.000  0.000  0.000  0.000  0.000  0.000  0.000  0.000  0.008
   50  0.000  0.000  0.000  0.000  0.000  0.000  0.000  0.000  0.000  0.000  0.000  0.000  0.000  0.000  0.000  0.000  0.001
   51  0.000  0.000  0.000  0.000  0.001  0.000  0.000  0.003  0.000  0.000  0.000  0.000  0.000  0.000  0.000  0.000  0.005
   52  0.000  0.000  0.000  0.000  0.002  0.002  0.000  0.002  0.003  0.000  0.000  0.000  0.000  0.000  0.000  0.000  0.010
   53  0.000  0.000  0.000  0.000  0.001  0.001  0.000  0.001  0.003  0.000  0.000  0.000  0.000  0.000  0.000  0.000  0.005
   54  0.000  0.001  0.000  0.000  0.023  0.042  0.001  0.002  0.000  0.000  0.000  0.000  0.000  0.000  0.000  0.000  0.070
   55  0.064  0.000  0.000  0.000  0.027  0.096  0.001  0.182  0.036  0.000  0.000  0.000  0.000  0.000  0.000  0.000  0.407
   56  0.003  0.000  0.000  0.000  0.003  0.001  0.001  0.001  0.000  0.000  0.000  0.000  0.000  0.000  0.000  0.000  0.009
   57  0.001  0.000  0.000  0.000  0.002  0.000  0.000  0.001  0.002  0.000  0.000  0.000  0.000  0.000  0.000  0.000  0.007
   58  0.001  0.000  0.000  0.000  0.002  0.000  0.002  0.000  0.000  0.000  0.000  0.000  0.000  0.000  0.000  0.000  0.006
   59  0.000  0.000  0.000  0.000  0.000  0.000  0.000  0.000  0.000  0.000  0.000  0.000  0.000  0.000  0.000  0.000  0.000
   60  0.002  0.000  0.000  0.000  0.000  0.000  0.000  0.000  0.000  0.000  0.000  0.000  0.000  0.000  0.000  0.000  0.002
tot    0.081  0.051  0.084  0.090  0.075  0.150  0.033  0.241  0.059  0.001  0.002  0.001  0.001  0.002  0.002  0.002  0.874
```

The filled states of r²SCAN, per eV and atom, summed from VASP's projections with a Gaussian of standard deviation 0.15 eV, and the two spectra in barns per eV and atom, are below. Rows with next to no filled states are left out.

| Binding energy (eV) | O s | O p | K s | K p | V s | V p | V d | V f | Ag s | Ag d | Au s | Au d | Tl s | Tl d | At 1.5 keV | At 6 keV |
| --- | --- | --- | --- | --- | --- | --- | --- | --- | --- | --- | --- | --- | --- | --- | --- | --- |
| -0.4 | 0.000 | 0.000 | 0.000 | 0.000 | 0.000 | 0.000 | 0.000 | 0.000 | 0.000 | 0.000 | 0.000 | 0.000 | 0.000 | 0.000 | 16.7 | 0.552 |
| -0.2 | 0.000 | 0.005 | 0.000 | 0.000 | 0.000 | 0.000 | 0.003 | 0.000 | 0.000 | 0.002 | 0.002 | 0.009 | 0.000 | 0.000 | 56.5 | 1.79 |
| 0.0 | 0.001 | 0.019 | 0.000 | 0.000 | 0.000 | 0.001 | 0.011 | 0.001 | 0.000 | 0.010 | 0.006 | 0.032 | 0.000 | 0.000 | 136 | 3.91 |
| 0.2 | 0.001 | 0.035 | 0.000 | 0.000 | 0.001 | 0.001 | 0.012 | 0.002 | 0.000 | 0.035 | 0.009 | 0.039 | 0.001 | 0.000 | 277 | 6.95 |
| 0.4 | 0.002 | 0.099 | 0.000 | 0.000 | 0.002 | 0.003 | 0.025 | 0.005 | 0.001 | 0.132 | 0.013 | 0.064 | 0.004 | 0.000 | 481 | 11 |
| 0.6 | 0.003 | 0.162 | 0.000 | 0.000 | 0.003 | 0.005 | 0.042 | 0.008 | 0.001 | 0.216 | 0.013 | 0.087 | 0.008 | 0.000 | 669 | 14.8 |
| 0.8 | 0.003 | 0.169 | 0.000 | 0.000 | 0.002 | 0.005 | 0.041 | 0.009 | 0.001 | 0.200 | 0.009 | 0.106 | 0.011 | 0.000 | 789 | 17.9 |
| 1.0 | 0.003 | 0.183 | 0.000 | 0.000 | 0.003 | 0.006 | 0.039 | 0.010 | 0.001 | 0.199 | 0.006 | 0.133 | 0.013 | 0.000 | 903 | 20.9 |
| 1.2 | 0.003 | 0.230 | 0.000 | 0.000 | 0.003 | 0.009 | 0.045 | 0.013 | 0.001 | 0.263 | 0.005 | 0.166 | 0.013 | 0.000 | 1040 | 23.9 |
| 1.4 | 0.003 | 0.281 | 0.000 | 0.000 | 0.004 | 0.011 | 0.046 | 0.016 | 0.001 | 0.307 | 0.005 | 0.178 | 0.010 | 0.000 | 1120 | 25.4 |
| 1.6 | 0.002 | 0.319 | 0.000 | 0.000 | 0.004 | 0.012 | 0.042 | 0.020 | 0.001 | 0.283 | 0.004 | 0.162 | 0.009 | 0.000 | 1090 | 24.6 |
| 1.8 | 0.003 | 0.366 | 0.000 | 0.000 | 0.004 | 0.014 | 0.044 | 0.023 | 0.001 | 0.231 | 0.003 | 0.145 | 0.010 | 0.000 | 986 | 22.9 |
| 2.0 | 0.003 | 0.371 | 0.000 | 0.000 | 0.004 | 0.016 | 0.045 | 0.023 | 0.001 | 0.175 | 0.003 | 0.152 | 0.008 | 0.000 | 897 | 22 |
| 2.2 | 0.003 | 0.359 | 0.000 | 0.000 | 0.005 | 0.018 | 0.047 | 0.020 | 0.001 | 0.138 | 0.003 | 0.169 | 0.006 | 0.001 | 849 | 22.1 |
| 2.4 | 0.003 | 0.403 | 0.000 | 0.001 | 0.007 | 0.023 | 0.055 | 0.021 | 0.001 | 0.119 | 0.003 | 0.184 | 0.004 | 0.001 | 817 | 22.1 |
| 2.6 | 0.003 | 0.440 | 0.000 | 0.001 | 0.008 | 0.029 | 0.064 | 0.022 | 0.002 | 0.105 | 0.004 | 0.171 | 0.003 | 0.001 | 757 | 20.8 |
| 2.8 | 0.003 | 0.402 | 0.000 | 0.001 | 0.009 | 0.029 | 0.066 | 0.019 | 0.002 | 0.088 | 0.005 | 0.140 | 0.003 | 0.001 | 661 | 18.2 |
| 3.0 | 0.003 | 0.353 | 0.000 | 0.001 | 0.009 | 0.026 | 0.071 | 0.016 | 0.002 | 0.071 | 0.005 | 0.112 | 0.003 | 0.001 | 554 | 15.1 |
| 3.2 | 0.003 | 0.343 | 0.000 | 0.001 | 0.012 | 0.026 | 0.081 | 0.014 | 0.001 | 0.061 | 0.005 | 0.084 | 0.003 | 0.001 | 460 | 12.3 |
| 3.4 | 0.004 | 0.374 | 0.000 | 0.001 | 0.017 | 0.028 | 0.106 | 0.015 | 0.002 | 0.055 | 0.004 | 0.062 | 0.005 | 0.001 | 386 | 9.93 |
| 3.6 | 0.004 | 0.402 | 0.000 | 0.001 | 0.020 | 0.031 | 0.131 | 0.016 | 0.002 | 0.041 | 0.003 | 0.042 | 0.005 | 0.001 | 332 | 8.17 |
| 3.8 | 0.004 | 0.422 | 0.000 | 0.001 | 0.021 | 0.033 | 0.147 | 0.016 | 0.002 | 0.038 | 0.002 | 0.033 | 0.004 | 0.001 | 312 | 7.36 |
| 4.0 | 0.004 | 0.445 | 0.000 | 0.001 | 0.021 | 0.032 | 0.162 | 0.015 | 0.002 | 0.049 | 0.002 | 0.038 | 0.003 | 0.001 | 326 | 7.52 |
| 4.2 | 0.004 | 0.444 | 0.000 | 0.001 | 0.020 | 0.030 | 0.167 | 0.014 | 0.003 | 0.057 | 0.002 | 0.045 | 0.003 | 0.001 | 346 | 8.03 |
| 4.4 | 0.003 | 0.419 | 0.000 | 0.001 | 0.018 | 0.029 | 0.168 | 0.012 | 0.004 | 0.054 | 0.001 | 0.050 | 0.003 | 0.001 | 346 | 8.16 |
| 4.6 | 0.003 | 0.383 | 0.000 | 0.001 | 0.014 | 0.026 | 0.169 | 0.010 | 0.004 | 0.043 | 0.001 | 0.048 | 0.002 | 0.001 | 318 | 7.69 |
| 4.8 | 0.002 | 0.340 | 0.000 | 0.001 | 0.010 | 0.022 | 0.162 | 0.008 | 0.003 | 0.031 | 0.001 | 0.042 | 0.003 | 0.001 | 279 | 6.93 |
| 5.0 | 0.002 | 0.305 | 0.000 | 0.001 | 0.009 | 0.018 | 0.152 | 0.007 | 0.003 | 0.022 | 0.001 | 0.037 | 0.004 | 0.001 | 248 | 6.41 |
| 5.2 | 0.002 | 0.305 | 0.000 | 0.001 | 0.011 | 0.021 | 0.153 | 0.006 | 0.003 | 0.017 | 0.000 | 0.039 | 0.008 | 0.000 | 232 | 6.29 |
| 5.4 | 0.002 | 0.315 | 0.000 | 0.001 | 0.012 | 0.022 | 0.161 | 0.007 | 0.004 | 0.014 | 0.000 | 0.040 | 0.015 | 0.000 | 216 | 6.07 |
| 5.6 | 0.002 | 0.297 | 0.000 | 0.001 | 0.013 | 0.020 | 0.161 | 0.007 | 0.004 | 0.010 | 0.000 | 0.027 | 0.019 | 0.000 | 184 | 5.22 |
| 5.8 | 0.001 | 0.264 | 0.000 | 0.000 | 0.012 | 0.019 | 0.152 | 0.006 | 0.004 | 0.006 | 0.000 | 0.016 | 0.014 | 0.000 | 144 | 3.99 |
| 6.0 | 0.001 | 0.213 | 0.000 | 0.000 | 0.017 | 0.017 | 0.121 | 0.005 | 0.002 | 0.003 | 0.001 | 0.010 | 0.006 | 0.000 | 116 | 3.19 |
| 6.2 | 0.001 | 0.179 | 0.000 | 0.000 | 0.022 | 0.014 | 0.093 | 0.005 | 0.001 | 0.001 | 0.003 | 0.013 | 0.001 | 0.000 | 116 | 3.43 |
| 6.4 | 0.001 | 0.162 | 0.000 | 0.000 | 0.019 | 0.010 | 0.076 | 0.004 | 0.000 | 0.001 | 0.008 | 0.031 | 0.001 | 0.000 | 136 | 4.45 |
| 6.6 | 0.002 | 0.131 | 0.000 | 0.000 | 0.011 | 0.007 | 0.049 | 0.004 | 0.000 | 0.002 | 0.012 | 0.051 | 0.001 | 0.000 | 140 | 4.82 |
| 6.8 | 0.001 | 0.064 | 0.000 | 0.000 | 0.004 | 0.003 | 0.022 | 0.002 | 0.000 | 0.001 | 0.007 | 0.030 | 0.000 | 0.000 | 99.6 | 3.52 |
| 7.0 | 0.000 | 0.010 | 0.000 | 0.000 | 0.001 | 0.001 | 0.003 | 0.000 | 0.000 | 0.000 | 0.001 | 0.005 | 0.000 | 0.000 | 44.3 | 1.58 |
| 7.2 | 0.000 | 0.000 | 0.000 | 0.000 | 0.000 | 0.000 | 0.000 | 0.000 | 0.000 | 0.000 | 0.000 | 0.000 | 0.000 | 0.000 | 11.7 | 0.419 |
| 9.6 | 0.000 | 0.000 | 0.000 | 0.000 | 0.000 | 0.000 | 0.000 | 0.000 | 0.000 | 0.000 | 0.000 | 0.000 | 0.000 | 0.012 | 365 | 14.1 |
| 9.8 | 0.000 | 0.001 | 0.000 | 0.000 | 0.000 | 0.000 | 0.000 | 0.000 | 0.000 | 0.000 | 0.000 | 0.000 | 0.000 | 0.218 | 1050 | 40.7 |
| 10.0 | 0.001 | 0.002 | 0.000 | 0.000 | 0.000 | 0.000 | 0.001 | 0.000 | 0.000 | 0.000 | 0.000 | 0.000 | 0.000 | 0.770 | 1660 | 64.2 |
| 10.2 | 0.000 | 0.001 | 0.000 | 0.000 | 0.000 | 0.000 | 0.000 | 0.000 | 0.000 | 0.000 | 0.000 | 0.000 | 0.000 | 0.512 | 1430 | 55.4 |
| 10.4 | 0.000 | 0.000 | 0.000 | 0.000 | 0.000 | 0.000 | 0.000 | 0.000 | 0.000 | 0.000 | 0.000 | 0.000 | 0.000 | 0.064 | 675 | 26.2 |
| 10.6 | 0.000 | 0.000 | 0.000 | 0.000 | 0.000 | 0.000 | 0.000 | 0.000 | 0.000 | 0.000 | 0.000 | 0.000 | 0.000 | 0.001 | 174 | 6.76 |
| 11.4 | 0.000 | 0.000 | 0.000 | 0.009 | 0.000 | 0.000 | 0.000 | 0.000 | 0.000 | 0.000 | 0.000 | 0.000 | 0.000 | 0.000 | 51.9 | 0.611 |
| 11.6 | 0.001 | 0.001 | 0.000 | 0.134 | 0.000 | 0.000 | 0.000 | 0.000 | 0.000 | 0.000 | 0.000 | 0.000 | 0.000 | 0.000 | 145 | 1.71 |
| 11.8 | 0.002 | 0.002 | 0.000 | 0.429 | 0.000 | 0.000 | 0.001 | 0.000 | 0.000 | 0.000 | 0.000 | 0.000 | 0.000 | 0.000 | 226 | 2.66 |
| 12.0 | 0.001 | 0.002 | 0.000 | 0.297 | 0.000 | 0.000 | 0.001 | 0.000 | 0.000 | 0.000 | 0.000 | 0.000 | 0.000 | 0.000 | 196 | 2.31 |
| 12.2 | 0.000 | 0.000 | 0.000 | 0.043 | 0.000 | 0.000 | 0.000 | 0.000 | 0.000 | 0.000 | 0.000 | 0.000 | 0.000 | 0.000 | 94.9 | 1.12 |
| 12.4 | 0.000 | 0.000 | 0.000 | 0.001 | 0.000 | 0.000 | 0.000 | 0.000 | 0.000 | 0.000 | 0.000 | 0.000 | 0.000 | 0.000 | 25.5 | 0.301 |
| 17.4 | 0.001 | 0.000 | 0.000 | 0.000 | 0.000 | 0.000 | 0.000 | 0.000 | 0.000 | 0.000 | 0.000 | 0.000 | 0.000 | 0.000 | 22.3 | 0.431 |
| 17.6 | 0.027 | 0.000 | 0.000 | 0.000 | 0.000 | 0.003 | 0.003 | 0.001 | 0.000 | 0.000 | 0.000 | 0.000 | 0.000 | 0.000 | 91.1 | 1.77 |
| 17.8 | 0.158 | 0.001 | 0.000 | 0.000 | 0.003 | 0.017 | 0.020 | 0.005 | 0.000 | 0.000 | 0.000 | 0.000 | 0.000 | 0.000 | 249 | 4.87 |
| 18.0 | 0.393 | 0.002 | 0.000 | 0.001 | 0.010 | 0.040 | 0.047 | 0.014 | 0.000 | 0.001 | 0.000 | 0.000 | 0.000 | 0.000 | 491 | 9.62 |
| 18.2 | 0.690 | 0.003 | 0.000 | 0.001 | 0.020 | 0.068 | 0.080 | 0.025 | 0.000 | 0.001 | 0.000 | 0.000 | 0.000 | 0.000 | 723 | 14.2 |
| 18.4 | 0.782 | 0.002 | 0.000 | 0.000 | 0.022 | 0.070 | 0.085 | 0.027 | 0.001 | 0.001 | 0.000 | 0.000 | 0.000 | 0.000 | 819 | 16.2 |
| 18.6 | 0.661 | 0.001 | 0.000 | 0.000 | 0.019 | 0.047 | 0.066 | 0.021 | 0.001 | 0.001 | 0.000 | 0.001 | 0.000 | 0.000 | 754 | 15.1 |
| 18.8 | 0.498 | 0.001 | 0.000 | 0.000 | 0.017 | 0.031 | 0.042 | 0.015 | 0.000 | 0.000 | 0.001 | 0.002 | 0.000 | 0.000 | 610 | 12.4 |
| 19.0 | 0.366 | 0.001 | 0.000 | 0.000 | 0.015 | 0.023 | 0.024 | 0.010 | 0.000 | 0.000 | 0.003 | 0.005 | 0.000 | 0.000 | 468 | 9.75 |
| 19.2 | 0.276 | 0.001 | 0.000 | 0.000 | 0.016 | 0.016 | 0.015 | 0.007 | 0.000 | 0.000 | 0.003 | 0.005 | 0.000 | 0.000 | 351 | 7.46 |
| 19.4 | 0.195 | 0.001 | 0.000 | 0.000 | 0.018 | 0.009 | 0.008 | 0.005 | 0.000 | 0.000 | 0.002 | 0.003 | 0.000 | 0.000 | 252 | 5.44 |
| 19.6 | 0.125 | 0.000 | 0.000 | 0.000 | 0.015 | 0.005 | 0.004 | 0.003 | 0.000 | 0.000 | 0.001 | 0.001 | 0.000 | 0.000 | 172 | 3.75 |
| 19.8 | 0.082 | 0.000 | 0.000 | 0.000 | 0.012 | 0.003 | 0.002 | 0.002 | 0.000 | 0.000 | 0.000 | 0.000 | 0.000 | 0.000 | 117 | 2.56 |
| 20.0 | 0.071 | 0.000 | 0.000 | 0.000 | 0.012 | 0.002 | 0.002 | 0.002 | 0.000 | 0.000 | 0.000 | 0.000 | 0.000 | 0.000 | 78.3 | 1.72 |
| 20.2 | 0.029 | 0.000 | 0.000 | 0.000 | 0.005 | 0.001 | 0.001 | 0.001 | 0.000 | 0.000 | 0.000 | 0.000 | 0.000 | 0.000 | 42.9 | 0.947 |
| 20.4 | 0.003 | 0.000 | 0.000 | 0.000 | 0.000 | 0.000 | 0.000 | 0.000 | 0.000 | 0.000 | 0.000 | 0.000 | 0.000 | 0.000 | 15.6 | 0.345 |
| 28.6 | 0.000 | 0.000 | 0.001 | 0.000 | 0.000 | 0.000 | 0.000 | 0.000 | 0.000 | 0.000 | 0.000 | 0.000 | 0.000 | 0.000 | 29.6 | 1.18 |
| 28.8 | 0.000 | 0.000 | 0.026 | 0.000 | 0.000 | 0.000 | 0.000 | 0.000 | 0.000 | 0.000 | 0.000 | 0.000 | 0.000 | 0.000 | 98.2 | 3.91 |
| 29.0 | 0.000 | 0.000 | 0.139 | 0.000 | 0.000 | 0.000 | 0.000 | 0.000 | 0.000 | 0.000 | 0.000 | 0.000 | 0.000 | 0.000 | 176 | 7.01 |
| 29.2 | 0.000 | 0.000 | 0.128 | 0.000 | 0.000 | 0.000 | 0.000 | 0.000 | 0.000 | 0.000 | 0.000 | 0.000 | 0.000 | 0.000 | 171 | 6.8 |
| 29.4 | 0.000 | 0.000 | 0.020 | 0.000 | 0.000 | 0.000 | 0.000 | 0.000 | 0.000 | 0.000 | 0.000 | 0.000 | 0.000 | 0.000 | 89.8 | 3.57 |
| 29.6 | 0.000 | 0.000 | 0.001 | 0.000 | 0.000 | 0.000 | 0.000 | 0.000 | 0.000 | 0.000 | 0.000 | 0.000 | 0.000 | 0.000 | 25.5 | 1.01 |

The peaks at 1.5 keV are below. A peak's place in LAK is the energy that has the same share of the electrons above it.

| Phase | Binding energy (eV) | In LAK (eV) | Height (b/eV per atom) | Made of |
| --- | --- | --- | --- | --- |
| F1-3 | 1.4 ± <0.1 | 1.4 | 1120 | Ag d 54%, Au d 41% |
| F1-3 | 10.1 ± 0.1 | 10.2 | 1660 | Tl d 100% |
| F1-3 | 11.9 ± 0.2 | 12.1 | 227 | K p 99% |
| F1-3 | 18.4 ± 0.6 | 19.0 | 819 | O s 92% |
| F1-3 | 29.1 ± 0.5 | 29.6 | 187 | K s 100% |

### KTlV6Ag2Au2O18, polymorph F1, ordering F1-1

In r²SCAN, on a 4×3×3 mesh, the highest filled level is at 3.4546 eV. The settings and the last cycles are below, and then, as a sample of VASP's projections, those of the highest filled band at the first k-point. The atoms are 36 O, 2 K, 12 V, 4 Ag, 4 Au, 2 Tl, in that order.

```
ENCUT = 500
ISMEAR = 0
SIGMA = 0.03
METAGGA = R2SCAN
LORBIT = 1
RWIGS = 0.85 1.45 1.45 1.45 1.36 1.45

       N       E                     dE             d eps       ncg     rms          rms(c)
DAV:  10    -0.927558930316E+03   -0.63332E-04   -0.58101E-04 17680   0.215E-01    0.538E-02
DAV:  11    -0.927558900861E+03    0.29455E-04   -0.12906E-04 10600   0.151E-01
   1 F= -.92755890E+03 E0= -.92755890E+03  d E =-.434113E-11

band   286 # energy    3.45463230 # occ.  2.00000000
ion      s     py     pz     px    dxy    dyz    dz2    dxz  x2-y2  fy3x2   fxyz   fyz2    fz3   fxz2   fzx2    fx3    tot
    1  0.000  0.001  0.000  0.001  0.000  0.000  0.000  0.000  0.000  0.000  0.000  0.000  0.000  0.000  0.000  0.000  0.002
    2  0.000  0.000  0.000  0.000  0.000  0.000  0.000  0.000  0.000  0.000  0.000  0.000  0.000  0.000  0.000  0.000  0.000
    3  0.000  0.000  0.001  0.000  0.000  0.000  0.000  0.000  0.000  0.000  0.000  0.000  0.000  0.000  0.000  0.000  0.001
    4  0.000  0.001  0.000  0.000  0.000  0.000  0.000  0.000  0.000  0.000  0.000  0.000  0.000  0.000  0.000  0.000  0.002
    5  0.000  0.000  0.001  0.000  0.000  0.000  0.000  0.000  0.000  0.000  0.000  0.000  0.000  0.000  0.000  0.000  0.001
    6  0.000  0.001  0.000  0.000  0.000  0.000  0.000  0.000  0.000  0.000  0.000  0.000  0.000  0.000  0.000  0.000  0.001
    7  0.000  0.000  0.000  0.001  0.000  0.000  0.000  0.000  0.000  0.000  0.000  0.000  0.000  0.000  0.000  0.000  0.002
    8  0.000  0.000  0.000  0.000  0.000  0.000  0.000  0.000  0.000  0.000  0.000  0.000  0.000  0.000  0.000  0.000  0.000
    9  0.000  0.001  0.000  0.001  0.000  0.000  0.000  0.000  0.000  0.000  0.000  0.000  0.000  0.000  0.000  0.000  0.002
   10  0.000  0.000  0.001  0.000  0.000  0.000  0.000  0.000  0.000  0.000  0.000  0.000  0.000  0.000  0.000  0.000  0.002
   11  0.000  0.000  0.000  0.000  0.000  0.000  0.000  0.000  0.000  0.000  0.000  0.000  0.000  0.000  0.000  0.000  0.001
   12  0.000  0.000  0.002  0.000  0.000  0.000  0.000  0.000  0.000  0.000  0.000  0.000  0.000  0.000  0.000  0.000  0.003
   13  0.000  0.000  0.000  0.000  0.000  0.000  0.000  0.000  0.000  0.000  0.000  0.000  0.000  0.000  0.000  0.000  0.001
   14  0.001  0.002  0.012  0.015  0.000  0.000  0.000  0.000  0.000  0.000  0.000  0.000  0.000  0.000  0.000  0.000  0.029
   15  0.000  0.001  0.001  0.007  0.000  0.000  0.000  0.000  0.000  0.000  0.000  0.000  0.000  0.000  0.000  0.000  0.009
   16  0.001  0.019  0.003  0.003  0.000  0.000  0.000  0.000  0.000  0.000  0.000  0.000  0.000  0.000  0.000  0.000  0.025
   17  0.000  0.000  0.002  0.000  0.000  0.000  0.000  0.000  0.000  0.000  0.000  0.000  0.000  0.000  0.000  0.000  0.002
   18  0.000  0.000  0.001  0.000  0.000  0.000  0.000  0.000  0.000  0.000  0.000  0.000  0.000  0.000  0.000  0.000  0.001
   19  0.000  0.000  0.001  0.001  0.000  0.000  0.000  0.000  0.000  0.000  0.000  0.000  0.000  0.000  0.000  0.000  0.002
   20  0.002  0.006  0.011  0.007  0.000  0.000  0.000  0.000  0.000  0.000  0.000  0.000  0.000  0.000  0.000  0.000  0.027
   21  0.000  0.002  0.002  0.001  0.000  0.000  0.000  0.000  0.000  0.000  0.000  0.000  0.000  0.000  0.000  0.000  0.005
   22  0.000  0.002  0.001  0.001  0.000  0.000  0.000  0.000  0.000  0.000  0.000  0.000  0.000  0.000  0.000  0.000  0.004
   23  0.000  0.001  0.001  0.000  0.000  0.000  0.000  0.000  0.000  0.000  0.000  0.000  0.000  0.000  0.000  0.000  0.001
   24  0.000  0.001  0.002  0.002  0.000  0.000  0.000  0.000  0.000  0.000  0.000  0.000  0.000  0.000  0.000  0.000  0.005
   25  0.000  0.000  0.001  0.000  0.000  0.000  0.000  0.000  0.000  0.000  0.000  0.000  0.000  0.000  0.000  0.000  0.002
   26  0.001  0.007  0.004  0.005  0.000  0.000  0.000  0.000  0.000  0.000  0.000  0.000  0.000  0.000  0.000  0.000  0.017
   27  0.000  0.000  0.001  0.000  0.000  0.000  0.000  0.000  0.000  0.000  0.000  0.000  0.000  0.000  0.000  0.000  0.002
   28  0.001  0.000  0.002  0.008  0.000  0.000  0.000  0.000  0.000  0.000  0.000  0.000  0.000  0.000  0.000  0.000  0.012
   29  0.000  0.000  0.000  0.000  0.000  0.000  0.000  0.000  0.000  0.000  0.000  0.000  0.000  0.000  0.000  0.000  0.000
   30  0.001  0.011  0.002  0.004  0.000  0.000  0.000  0.000  0.000  0.000  0.000  0.000  0.000  0.000  0.000  0.000  0.020
   31  0.000  0.000  0.001  0.000  0.000  0.000  0.000  0.000  0.000  0.000  0.000  0.000  0.000  0.000  0.000  0.000  0.002
   32  0.000  0.001  0.002  0.001  0.000  0.000  0.000  0.000  0.000  0.000  0.000  0.000  0.000  0.000  0.000  0.000  0.005
   33  0.000  0.001  0.000  0.000  0.000  0.000  0.000  0.000  0.000  0.000  0.000  0.000  0.000  0.000  0.000  0.000  0.001
   34  0.000  0.003  0.001  0.001  0.000  0.000  0.000  0.000  0.000  0.000  0.000  0.000  0.000  0.000  0.000  0.000  0.005
   35  0.000  0.001  0.000  0.000  0.000  0.000  0.000  0.000  0.000  0.000  0.000  0.000  0.000  0.000  0.000  0.000  0.002
   36  0.000  0.001  0.001  0.007  0.000  0.000  0.000  0.000  0.000  0.000  0.000  0.000  0.000  0.000  0.000  0.000  0.008
   37  0.000  0.000  0.000  0.000  0.000  0.000  0.000  0.000  0.000  0.000  0.000  0.000  0.000  0.000  0.000  0.000  0.000
   38  0.000  0.000  0.000  0.000  0.000  0.000  0.000  0.000  0.000  0.000  0.000  0.000  0.000  0.000  0.000  0.000  0.000
   39  0.000  0.000  0.000  0.000  0.000  0.000  0.000  0.000  0.000  0.000  0.000  0.000  0.000  0.000  0.000  0.000  0.002
   40  0.000  0.000  0.001  0.000  0.000  0.000  0.000  0.000  0.000  0.000  0.000  0.000  0.000  0.000  0.000  0.000  0.002
   41  0.000  0.000  0.000  0.000  0.000  0.001  0.000  0.000  0.000  0.000  0.000  0.000  0.000  0.000  0.000  0.000  0.002
   42  0.000  0.000  0.001  0.000  0.000  0.001  0.000  0.000  0.000  0.000  0.000  0.000  0.000  0.000  0.000  0.000  0.002
   43  0.000  0.000  0.000  0.001  0.007  0.000  0.007  0.002  0.000  0.000  0.000  0.000  0.000  0.000  0.000  0.001  0.020
   44  0.000  0.000  0.000  0.000  0.000  0.000  0.000  0.001  0.000  0.000  0.000  0.000  0.000  0.000  0.000  0.000  0.004
   45  0.000  0.000  0.001  0.000  0.000  0.000  0.003  0.005  0.001  0.000  0.000  0.000  0.000  0.000  0.000  0.000  0.013
   46  0.000  0.001  0.000  0.001  0.001  0.000  0.002  0.000  0.006  0.000  0.000  0.000  0.000  0.000  0.000  0.000  0.013
   47  0.000  0.000  0.000  0.000  0.000  0.000  0.000  0.001  0.000  0.000  0.000  0.000  0.000  0.000  0.000  0.000  0.002
   48  0.001  0.002  0.000  0.001  0.003  0.003  0.003  0.001  0.005  0.000  0.000  0.000  0.000  0.000  0.000  0.000  0.021
   49  0.000  0.000  0.000  0.001  0.007  0.000  0.004  0.001  0.001  0.000  0.000  0.000  0.000  0.000  0.000  0.000  0.017
   50  0.001  0.000  0.001  0.000  0.001  0.000  0.001  0.011  0.000  0.000  0.000  0.000  0.000  0.000  0.000  0.000  0.014
   51  0.001  0.001  0.001  0.001  0.049  0.098  0.006  0.020  0.003  0.000  0.000  0.000  0.000  0.000  0.000  0.000  0.181
   52  0.000  0.000  0.000  0.000  0.001  0.003  0.002  0.003  0.003  0.000  0.000  0.000  0.000  0.000  0.000  0.000  0.012
   53  0.000  0.000  0.000  0.000  0.004  0.001  0.000  0.008  0.001  0.000  0.000  0.000  0.000  0.000  0.000  0.000  0.015
   54  0.000  0.000  0.000  0.000  0.001  0.000  0.000  0.002  0.004  0.000  0.000  0.000  0.000  0.000  0.000  0.000  0.007
   55  0.003  0.000  0.000  0.000  0.003  0.002  0.002  0.003  0.001  0.000  0.000  0.000  0.000  0.000  0.000  0.000  0.013
   56  0.006  0.000  0.000  0.000  0.015  0.004  0.000  0.006  0.007  0.000  0.000  0.000  0.000  0.000  0.000  0.000  0.038
   57  0.044  0.000  0.000  0.000  0.035  0.108  0.002  0.081  0.004  0.000  0.000  0.000  0.000  0.000  0.000  0.000  0.273
   58  0.005  0.000  0.000  0.000  0.009  0.000  0.007  0.006  0.001  0.000  0.000  0.000  0.000  0.000  0.000  0.000  0.028
   59  0.000  0.000  0.000  0.000  0.000  0.000  0.000  0.000  0.000  0.000  0.000  0.000  0.000  0.000  0.000  0.000  0.000
   60  0.003  0.000  0.000  0.000  0.000  0.000  0.000  0.000  0.000  0.000  0.000  0.000  0.000  0.000  0.000  0.000  0.003
tot    0.073  0.074  0.064  0.075  0.139  0.224  0.040  0.153  0.037  0.001  0.001  0.000  0.001  0.001  0.001  0.002  0.888
```

In LAK, on a 4×3×3 mesh, the highest filled level is at 3.6416 eV. The settings and the last cycles are below, and then, as a sample of VASP's projections, those of the highest filled band at the first k-point. The atoms are 36 O, 2 K, 12 V, 4 Ag, 4 Au, 2 Tl, in that order.

```
ENCUT = 500
ISMEAR = 0
SIGMA = 0.03
METAGGA = LAK
LORBIT = 1
RWIGS = 0.85 1.45 1.45 1.45 1.36 1.45

       N       E                     dE             d eps       ncg     rms          rms(c)
DAV:  13     0.123612307023E+03    0.26292E-03   -0.99027E-04 19128   0.189E-01    0.757E-02
DAV:  14     0.123612324977E+03    0.17954E-04   -0.30593E-04 14064   0.124E-01
   1 F= 0.12361232E+03 E0= 0.12361232E+03  d E =-.377157-115

band   286 # energy    3.64159788 # occ.  2.00000000
ion      s     py     pz     px    dxy    dyz    dz2    dxz  x2-y2  fy3x2   fxyz   fyz2    fz3   fxz2   fzx2    fx3    tot
    1  0.000  0.001  0.000  0.001  0.000  0.000  0.000  0.000  0.000  0.000  0.000  0.000  0.000  0.000  0.000  0.000  0.002
    2  0.000  0.000  0.000  0.000  0.000  0.000  0.000  0.000  0.000  0.000  0.000  0.000  0.000  0.000  0.000  0.000  0.000
    3  0.000  0.000  0.001  0.000  0.000  0.000  0.000  0.000  0.000  0.000  0.000  0.000  0.000  0.000  0.000  0.000  0.001
    4  0.000  0.001  0.000  0.000  0.000  0.000  0.000  0.000  0.000  0.000  0.000  0.000  0.000  0.000  0.000  0.000  0.002
    5  0.000  0.000  0.001  0.000  0.000  0.000  0.000  0.000  0.000  0.000  0.000  0.000  0.000  0.000  0.000  0.000  0.001
    6  0.000  0.001  0.000  0.000  0.000  0.000  0.000  0.000  0.000  0.000  0.000  0.000  0.000  0.000  0.000  0.000  0.001
    7  0.000  0.000  0.000  0.001  0.000  0.000  0.000  0.000  0.000  0.000  0.000  0.000  0.000  0.000  0.000  0.000  0.001
    8  0.000  0.000  0.000  0.000  0.000  0.000  0.000  0.000  0.000  0.000  0.000  0.000  0.000  0.000  0.000  0.000  0.000
    9  0.000  0.001  0.000  0.001  0.000  0.000  0.000  0.000  0.000  0.000  0.000  0.000  0.000  0.000  0.000  0.000  0.002
   10  0.000  0.001  0.001  0.000  0.000  0.000  0.000  0.000  0.000  0.000  0.000  0.000  0.000  0.000  0.000  0.000  0.002
   11  0.000  0.000  0.000  0.000  0.000  0.000  0.000  0.000  0.000  0.000  0.000  0.000  0.000  0.000  0.000  0.000  0.001
   12  0.000  0.000  0.002  0.000  0.000  0.000  0.000  0.000  0.000  0.000  0.000  0.000  0.000  0.000  0.000  0.000  0.002
   13  0.000  0.000  0.000  0.000  0.000  0.000  0.000  0.000  0.000  0.000  0.000  0.000  0.000  0.000  0.000  0.000  0.001
   14  0.001  0.002  0.012  0.015  0.000  0.000  0.000  0.000  0.000  0.000  0.000  0.000  0.000  0.000  0.000  0.000  0.030
   15  0.000  0.001  0.001  0.006  0.000  0.000  0.000  0.000  0.000  0.000  0.000  0.000  0.000  0.000  0.000  0.000  0.008
   16  0.001  0.019  0.003  0.003  0.000  0.000  0.000  0.000  0.000  0.000  0.000  0.000  0.000  0.000  0.000  0.000  0.026
   17  0.000  0.000  0.001  0.000  0.000  0.000  0.000  0.000  0.000  0.000  0.000  0.000  0.000  0.000  0.000  0.000  0.002
   18  0.000  0.000  0.000  0.000  0.000  0.000  0.000  0.000  0.000  0.000  0.000  0.000  0.000  0.000  0.000  0.000  0.001
   19  0.000  0.000  0.001  0.001  0.000  0.000  0.000  0.000  0.000  0.000  0.000  0.000  0.000  0.000  0.000  0.000  0.002
   20  0.001  0.006  0.011  0.006  0.000  0.000  0.000  0.000  0.000  0.000  0.000  0.000  0.000  0.000  0.000  0.000  0.025
   21  0.000  0.002  0.002  0.001  0.000  0.000  0.000  0.000  0.000  0.000  0.000  0.000  0.000  0.000  0.000  0.000  0.005
   22  0.000  0.002  0.001  0.001  0.000  0.000  0.000  0.000  0.000  0.000  0.000  0.000  0.000  0.000  0.000  0.000  0.004
   23  0.000  0.001  0.001  0.000  0.000  0.000  0.000  0.000  0.000  0.000  0.000  0.000  0.000  0.000  0.000  0.000  0.001
   24  0.000  0.001  0.002  0.002  0.000  0.000  0.000  0.000  0.000  0.000  0.000  0.000  0.000  0.000  0.000  0.000  0.005
   25  0.000  0.000  0.001  0.000  0.000  0.000  0.000  0.000  0.000  0.000  0.000  0.000  0.000  0.000  0.000  0.000  0.002
   26  0.001  0.007  0.004  0.005  0.000  0.000  0.000  0.000  0.000  0.000  0.000  0.000  0.000  0.000  0.000  0.000  0.018
   27  0.000  0.000  0.001  0.000  0.000  0.000  0.000  0.000  0.000  0.000  0.000  0.000  0.000  0.000  0.000  0.000  0.002
   28  0.001  0.000  0.002  0.009  0.000  0.000  0.000  0.000  0.000  0.000  0.000  0.000  0.000  0.000  0.000  0.000  0.013
   29  0.000  0.000  0.000  0.000  0.000  0.000  0.000  0.000  0.000  0.000  0.000  0.000  0.000  0.000  0.000  0.000  0.000
   30  0.001  0.010  0.002  0.004  0.000  0.000  0.000  0.000  0.000  0.000  0.000  0.000  0.000  0.000  0.000  0.000  0.018
   31  0.000  0.000  0.001  0.000  0.000  0.000  0.000  0.000  0.000  0.000  0.000  0.000  0.000  0.000  0.000  0.000  0.001
   32  0.000  0.001  0.002  0.001  0.000  0.000  0.000  0.000  0.000  0.000  0.000  0.000  0.000  0.000  0.000  0.000  0.004
   33  0.000  0.001  0.000  0.000  0.000  0.000  0.000  0.000  0.000  0.000  0.000  0.000  0.000  0.000  0.000  0.000  0.001
   34  0.000  0.003  0.001  0.001  0.000  0.000  0.000  0.000  0.000  0.000  0.000  0.000  0.000  0.000  0.000  0.000  0.004
   35  0.000  0.001  0.000  0.000  0.000  0.000  0.000  0.000  0.000  0.000  0.000  0.000  0.000  0.000  0.000  0.000  0.001
   36  0.000  0.001  0.001  0.006  0.000  0.000  0.000  0.000  0.000  0.000  0.000  0.000  0.000  0.000  0.000  0.000  0.008
   37  0.000  0.000  0.000  0.000  0.000  0.000  0.000  0.000  0.000  0.000  0.000  0.000  0.000  0.000  0.000  0.000  0.000
   38  0.000  0.000  0.000  0.000  0.000  0.000  0.000  0.000  0.000  0.000  0.000  0.000  0.000  0.000  0.000  0.000  0.000
   39  0.000  0.000  0.000  0.000  0.000  0.000  0.000  0.000  0.000  0.000  0.000  0.000  0.000  0.000  0.000  0.000  0.002
   40  0.000  0.000  0.000  0.000  0.000  0.000  0.000  0.000  0.000  0.000  0.000  0.000  0.000  0.000  0.000  0.000  0.002
   41  0.000  0.000  0.000  0.000  0.000  0.001  0.000  0.000  0.000  0.000  0.000  0.000  0.000  0.000  0.000  0.000  0.002
   42  0.000  0.000  0.001  0.000  0.000  0.001  0.000  0.000  0.000  0.000  0.000  0.000  0.000  0.000  0.000  0.000  0.002
   43  0.000  0.000  0.000  0.001  0.007  0.000  0.006  0.002  0.000  0.000  0.000  0.000  0.000  0.000  0.000  0.001  0.019
   44  0.000  0.000  0.000  0.000  0.000  0.000  0.000  0.001  0.000  0.000  0.000  0.000  0.000  0.000  0.000  0.000  0.003
   45  0.000  0.000  0.001  0.000  0.000  0.000  0.003  0.005  0.001  0.000  0.000  0.000  0.000  0.000  0.000  0.000  0.013
   46  0.000  0.001  0.000  0.001  0.001  0.000  0.002  0.000  0.006  0.000  0.000  0.000  0.000  0.000  0.000  0.000  0.013
   47  0.000  0.000  0.000  0.000  0.000  0.000  0.000  0.001  0.000  0.000  0.000  0.000  0.000  0.000  0.000  0.000  0.002
   48  0.001  0.002  0.000  0.000  0.003  0.002  0.003  0.001  0.005  0.000  0.000  0.000  0.000  0.000  0.000  0.000  0.018
   49  0.000  0.001  0.000  0.001  0.008  0.000  0.004  0.001  0.001  0.000  0.000  0.000  0.000  0.000  0.000  0.000  0.018
   50  0.001  0.000  0.001  0.000  0.001  0.000  0.001  0.011  0.000  0.000  0.000  0.000  0.000  0.000  0.000  0.000  0.015
   51  0.001  0.001  0.001  0.001  0.048  0.093  0.005  0.017  0.002  0.000  0.000  0.000  0.000  0.000  0.000  0.000  0.170
   52  0.000  0.000  0.000  0.000  0.001  0.003  0.002  0.003  0.002  0.000  0.000  0.000  0.000  0.000  0.000  0.000  0.011
   53  0.000  0.000  0.000  0.000  0.003  0.001  0.000  0.007  0.001  0.000  0.000  0.000  0.000  0.000  0.000  0.000  0.013
   54  0.000  0.000  0.000  0.000  0.001  0.000  0.000  0.001  0.004  0.000  0.000  0.000  0.000  0.000  0.000  0.000  0.006
   55  0.003  0.000  0.000  0.000  0.003  0.003  0.002  0.003  0.001  0.000  0.000  0.000  0.000  0.000  0.000  0.000  0.014
   56  0.006  0.000  0.000  0.000  0.015  0.004  0.000  0.006  0.006  0.000  0.000  0.000  0.000  0.000  0.000  0.000  0.038
   57  0.048  0.000  0.000  0.000  0.036  0.114  0.001  0.089  0.005  0.000  0.000  0.000  0.000  0.000  0.000  0.000  0.294
   58  0.006  0.000  0.000  0.000  0.010  0.000  0.006  0.007  0.001  0.000  0.000  0.000  0.000  0.000  0.000  0.000  0.030
   59  0.000  0.000  0.000  0.000  0.000  0.000  0.000  0.000  0.000  0.000  0.000  0.000  0.000  0.000  0.000  0.000  0.000
   60  0.003  0.000  0.000  0.000  0.000  0.000  0.000  0.000  0.000  0.000  0.000  0.000  0.000  0.000  0.000  0.000  0.003
tot    0.076  0.072  0.062  0.072  0.138  0.224  0.038  0.158  0.036  0.001  0.001  0.000  0.001  0.001  0.001  0.002  0.885
```

The filled states of r²SCAN, per eV and atom, summed from VASP's projections with a Gaussian of standard deviation 0.15 eV, and the two spectra in barns per eV and atom, are below. Rows with next to no filled states are left out.

| Binding energy (eV) | O s | O p | K s | K p | V s | V p | V d | V f | Ag s | Ag d | Au s | Au p | Au d | Tl s | Tl d | At 1.5 keV | At 6 keV |
| --- | --- | --- | --- | --- | --- | --- | --- | --- | --- | --- | --- | --- | --- | --- | --- | --- | --- |
| -0.4 | 0.000 | 0.000 | 0.000 | 0.000 | 0.000 | 0.000 | 0.000 | 0.000 | 0.000 | 0.000 | 0.000 | 0.000 | 0.000 | 0.000 | 0.000 | 19.1 | 0.554 |
| -0.2 | 0.000 | 0.005 | 0.000 | 0.000 | 0.000 | 0.000 | 0.002 | 0.000 | 0.000 | 0.005 | 0.001 | 0.000 | 0.007 | 0.000 | 0.000 | 69.5 | 1.96 |
| 0.0 | 0.001 | 0.022 | 0.000 | 0.000 | 0.000 | 0.001 | 0.010 | 0.001 | 0.000 | 0.023 | 0.007 | 0.000 | 0.031 | 0.000 | 0.000 | 172 | 4.56 |
| 0.2 | 0.001 | 0.052 | 0.000 | 0.000 | 0.001 | 0.002 | 0.016 | 0.003 | 0.001 | 0.060 | 0.012 | 0.000 | 0.050 | 0.001 | 0.000 | 330 | 8.02 |
| 0.4 | 0.003 | 0.108 | 0.000 | 0.000 | 0.002 | 0.004 | 0.030 | 0.005 | 0.001 | 0.145 | 0.014 | 0.000 | 0.066 | 0.005 | 0.000 | 525 | 11.9 |
| 0.6 | 0.003 | 0.160 | 0.000 | 0.000 | 0.003 | 0.005 | 0.044 | 0.008 | 0.001 | 0.219 | 0.012 | 0.000 | 0.089 | 0.009 | 0.000 | 695 | 15.4 |
| 0.8 | 0.003 | 0.167 | 0.000 | 0.000 | 0.002 | 0.005 | 0.041 | 0.009 | 0.001 | 0.205 | 0.008 | 0.000 | 0.112 | 0.011 | 0.000 | 805 | 18.1 |
| 1.0 | 0.003 | 0.183 | 0.000 | 0.000 | 0.003 | 0.006 | 0.038 | 0.010 | 0.001 | 0.206 | 0.005 | 0.001 | 0.128 | 0.014 | 0.000 | 908 | 20.7 |
| 1.2 | 0.003 | 0.247 | 0.000 | 0.000 | 0.003 | 0.009 | 0.042 | 0.014 | 0.001 | 0.274 | 0.004 | 0.001 | 0.157 | 0.013 | 0.000 | 1030 | 23.2 |
| 1.4 | 0.003 | 0.299 | 0.000 | 0.000 | 0.004 | 0.012 | 0.043 | 0.018 | 0.001 | 0.307 | 0.004 | 0.001 | 0.164 | 0.009 | 0.000 | 1110 | 24.7 |
| 1.6 | 0.003 | 0.330 | 0.000 | 0.000 | 0.004 | 0.013 | 0.043 | 0.021 | 0.001 | 0.296 | 0.004 | 0.001 | 0.156 | 0.008 | 0.000 | 1100 | 24.7 |
| 1.8 | 0.003 | 0.365 | 0.000 | 0.000 | 0.004 | 0.015 | 0.045 | 0.023 | 0.001 | 0.247 | 0.003 | 0.001 | 0.165 | 0.009 | 0.000 | 1020 | 24.1 |
| 2.0 | 0.003 | 0.364 | 0.000 | 0.000 | 0.004 | 0.016 | 0.046 | 0.022 | 0.001 | 0.158 | 0.003 | 0.001 | 0.170 | 0.007 | 0.000 | 926 | 23.5 |
| 2.2 | 0.003 | 0.368 | 0.000 | 0.001 | 0.006 | 0.019 | 0.048 | 0.020 | 0.001 | 0.115 | 0.003 | 0.002 | 0.190 | 0.006 | 0.001 | 854 | 23.2 |
| 2.4 | 0.003 | 0.422 | 0.000 | 0.001 | 0.008 | 0.025 | 0.059 | 0.022 | 0.002 | 0.102 | 0.003 | 0.002 | 0.189 | 0.004 | 0.001 | 799 | 22.3 |
| 2.6 | 0.003 | 0.439 | 0.000 | 0.001 | 0.009 | 0.029 | 0.066 | 0.022 | 0.002 | 0.094 | 0.004 | 0.002 | 0.162 | 0.003 | 0.001 | 723 | 20.2 |
| 2.8 | 0.003 | 0.393 | 0.000 | 0.001 | 0.009 | 0.028 | 0.069 | 0.019 | 0.002 | 0.078 | 0.004 | 0.002 | 0.134 | 0.003 | 0.001 | 622 | 17.3 |
| 3.0 | 0.003 | 0.343 | 0.000 | 0.001 | 0.009 | 0.025 | 0.071 | 0.015 | 0.002 | 0.062 | 0.004 | 0.002 | 0.109 | 0.003 | 0.001 | 515 | 14.3 |
| 3.2 | 0.003 | 0.336 | 0.000 | 0.001 | 0.012 | 0.027 | 0.082 | 0.014 | 0.002 | 0.048 | 0.004 | 0.002 | 0.077 | 0.004 | 0.001 | 422 | 11.4 |
| 3.4 | 0.004 | 0.377 | 0.000 | 0.001 | 0.017 | 0.029 | 0.112 | 0.015 | 0.001 | 0.042 | 0.003 | 0.002 | 0.056 | 0.004 | 0.001 | 357 | 9.27 |
| 3.6 | 0.004 | 0.413 | 0.000 | 0.001 | 0.020 | 0.031 | 0.138 | 0.017 | 0.002 | 0.039 | 0.003 | 0.002 | 0.042 | 0.004 | 0.001 | 325 | 7.98 |
| 3.8 | 0.004 | 0.440 | 0.000 | 0.001 | 0.021 | 0.034 | 0.155 | 0.016 | 0.002 | 0.043 | 0.002 | 0.003 | 0.036 | 0.004 | 0.001 | 319 | 7.46 |
| 4.0 | 0.004 | 0.442 | 0.000 | 0.001 | 0.021 | 0.032 | 0.163 | 0.015 | 0.003 | 0.053 | 0.002 | 0.003 | 0.037 | 0.004 | 0.001 | 329 | 7.53 |
| 4.2 | 0.003 | 0.422 | 0.000 | 0.001 | 0.019 | 0.028 | 0.162 | 0.013 | 0.003 | 0.056 | 0.002 | 0.003 | 0.042 | 0.004 | 0.001 | 342 | 7.85 |
| 4.4 | 0.003 | 0.413 | 0.000 | 0.001 | 0.018 | 0.029 | 0.168 | 0.012 | 0.004 | 0.054 | 0.002 | 0.003 | 0.049 | 0.003 | 0.001 | 340 | 7.98 |
| 4.6 | 0.003 | 0.384 | 0.000 | 0.001 | 0.014 | 0.027 | 0.171 | 0.010 | 0.004 | 0.045 | 0.001 | 0.003 | 0.046 | 0.002 | 0.001 | 316 | 7.58 |
| 4.8 | 0.002 | 0.331 | 0.000 | 0.001 | 0.010 | 0.021 | 0.159 | 0.008 | 0.003 | 0.032 | 0.001 | 0.004 | 0.041 | 0.003 | 0.001 | 279 | 6.93 |
| 5.0 | 0.002 | 0.306 | 0.000 | 0.001 | 0.010 | 0.018 | 0.151 | 0.007 | 0.003 | 0.023 | 0.001 | 0.004 | 0.039 | 0.004 | 0.001 | 250 | 6.52 |
| 5.2 | 0.002 | 0.314 | 0.000 | 0.001 | 0.011 | 0.021 | 0.157 | 0.007 | 0.003 | 0.017 | 0.001 | 0.004 | 0.041 | 0.009 | 0.000 | 231 | 6.32 |
| 5.4 | 0.002 | 0.309 | 0.000 | 0.001 | 0.012 | 0.021 | 0.161 | 0.007 | 0.004 | 0.012 | 0.001 | 0.003 | 0.035 | 0.017 | 0.000 | 205 | 5.79 |
| 5.6 | 0.002 | 0.296 | 0.000 | 0.001 | 0.012 | 0.020 | 0.164 | 0.007 | 0.004 | 0.008 | 0.001 | 0.002 | 0.021 | 0.019 | 0.000 | 166 | 4.66 |
| 5.8 | 0.001 | 0.259 | 0.000 | 0.000 | 0.013 | 0.019 | 0.151 | 0.006 | 0.003 | 0.004 | 0.000 | 0.001 | 0.011 | 0.011 | 0.000 | 125 | 3.36 |
| 6.0 | 0.001 | 0.193 | 0.000 | 0.000 | 0.017 | 0.016 | 0.109 | 0.005 | 0.002 | 0.002 | 0.000 | 0.000 | 0.006 | 0.004 | 0.000 | 98.1 | 2.61 |
| 6.2 | 0.001 | 0.152 | 0.000 | 0.000 | 0.020 | 0.012 | 0.079 | 0.004 | 0.000 | 0.001 | 0.001 | 0.000 | 0.008 | 0.001 | 0.000 | 104 | 3.1 |
| 6.4 | 0.001 | 0.149 | 0.000 | 0.000 | 0.017 | 0.009 | 0.065 | 0.004 | 0.000 | 0.001 | 0.008 | 0.000 | 0.035 | 0.001 | 0.000 | 139 | 4.62 |
| 6.6 | 0.002 | 0.145 | 0.000 | 0.000 | 0.011 | 0.007 | 0.051 | 0.004 | 0.000 | 0.001 | 0.014 | 0.000 | 0.060 | 0.001 | 0.000 | 150 | 5.25 |
| 6.8 | 0.001 | 0.062 | 0.000 | 0.000 | 0.004 | 0.003 | 0.020 | 0.002 | 0.000 | 0.001 | 0.007 | 0.000 | 0.029 | 0.000 | 0.000 | 104 | 3.73 |
| 7.0 | 0.000 | 0.008 | 0.000 | 0.000 | 0.000 | 0.000 | 0.002 | 0.000 | 0.000 | 0.000 | 0.001 | 0.000 | 0.004 | 0.000 | 0.000 | 43.6 | 1.57 |
| 9.6 | 0.000 | 0.000 | 0.000 | 0.000 | 0.000 | 0.000 | 0.000 | 0.000 | 0.000 | 0.000 | 0.000 | 0.000 | 0.000 | 0.000 | 0.022 | 463 | 17.9 |
| 9.8 | 0.000 | 0.001 | 0.000 | 0.000 | 0.000 | 0.000 | 0.000 | 0.000 | 0.000 | 0.000 | 0.000 | 0.000 | 0.000 | 0.000 | 0.311 | 1200 | 46.5 |
| 10.0 | 0.001 | 0.002 | 0.000 | 0.000 | 0.000 | 0.000 | 0.001 | 0.000 | 0.000 | 0.000 | 0.000 | 0.000 | 0.000 | 0.000 | 0.817 | 1690 | 65.6 |
| 10.2 | 0.000 | 0.001 | 0.000 | 0.000 | 0.000 | 0.000 | 0.000 | 0.000 | 0.000 | 0.000 | 0.000 | 0.000 | 0.000 | 0.000 | 0.393 | 1300 | 50.5 |
| 10.4 | 0.000 | 0.000 | 0.000 | 0.000 | 0.000 | 0.000 | 0.000 | 0.000 | 0.000 | 0.000 | 0.000 | 0.000 | 0.000 | 0.000 | 0.034 | 547 | 21.2 |
| 10.6 | 0.000 | 0.000 | 0.000 | 0.000 | 0.000 | 0.000 | 0.000 | 0.000 | 0.000 | 0.000 | 0.000 | 0.000 | 0.000 | 0.000 | 0.001 | 125 | 4.85 |
| 11.4 | 0.000 | 0.000 | 0.000 | 0.023 | 0.000 | 0.000 | 0.000 | 0.000 | 0.000 | 0.000 | 0.000 | 0.000 | 0.000 | 0.000 | 0.000 | 72.5 | 0.854 |
| 11.6 | 0.001 | 0.001 | 0.000 | 0.213 | 0.000 | 0.000 | 0.000 | 0.000 | 0.000 | 0.000 | 0.000 | 0.000 | 0.000 | 0.000 | 0.000 | 172 | 2.03 |
| 11.8 | 0.002 | 0.002 | 0.000 | 0.445 | 0.000 | 0.000 | 0.001 | 0.000 | 0.000 | 0.000 | 0.000 | 0.000 | 0.000 | 0.000 | 0.000 | 229 | 2.7 |
| 12.0 | 0.001 | 0.001 | 0.000 | 0.211 | 0.000 | 0.000 | 0.000 | 0.000 | 0.000 | 0.000 | 0.000 | 0.000 | 0.000 | 0.000 | 0.000 | 171 | 2.02 |
| 12.2 | 0.000 | 0.000 | 0.000 | 0.021 | 0.000 | 0.000 | 0.000 | 0.000 | 0.000 | 0.000 | 0.000 | 0.000 | 0.000 | 0.000 | 0.000 | 71.6 | 0.844 |
| 17.4 | 0.002 | 0.000 | 0.000 | 0.000 | 0.000 | 0.000 | 0.000 | 0.000 | 0.000 | 0.000 | 0.000 | 0.000 | 0.000 | 0.000 | 0.000 | 30.6 | 0.592 |
| 17.6 | 0.041 | 0.000 | 0.000 | 0.000 | 0.001 | 0.004 | 0.005 | 0.001 | 0.000 | 0.000 | 0.000 | 0.000 | 0.000 | 0.000 | 0.000 | 118 | 2.3 |
| 17.8 | 0.205 | 0.001 | 0.000 | 0.000 | 0.004 | 0.022 | 0.025 | 0.007 | 0.000 | 0.000 | 0.000 | 0.000 | 0.000 | 0.000 | 0.000 | 306 | 5.97 |
| 18.0 | 0.490 | 0.002 | 0.000 | 0.001 | 0.012 | 0.050 | 0.058 | 0.017 | 0.000 | 0.001 | 0.000 | 0.000 | 0.000 | 0.000 | 0.000 | 562 | 11 |
| 18.2 | 0.736 | 0.003 | 0.000 | 0.001 | 0.022 | 0.070 | 0.083 | 0.027 | 0.001 | 0.002 | 0.000 | 0.000 | 0.000 | 0.000 | 0.000 | 765 | 15.1 |
| 18.4 | 0.762 | 0.002 | 0.000 | 0.000 | 0.023 | 0.065 | 0.081 | 0.027 | 0.001 | 0.002 | 0.000 | 0.001 | 0.000 | 0.000 | 0.000 | 809 | 16 |
| 18.6 | 0.604 | 0.001 | 0.000 | 0.000 | 0.018 | 0.044 | 0.059 | 0.019 | 0.001 | 0.001 | 0.000 | 0.002 | 0.001 | 0.000 | 0.000 | 704 | 14.1 |
| 18.8 | 0.433 | 0.001 | 0.000 | 0.000 | 0.016 | 0.027 | 0.036 | 0.013 | 0.000 | 0.000 | 0.001 | 0.003 | 0.002 | 0.000 | 0.000 | 550 | 11.2 |
| 19.0 | 0.329 | 0.001 | 0.000 | 0.000 | 0.015 | 0.020 | 0.022 | 0.009 | 0.000 | 0.000 | 0.002 | 0.002 | 0.004 | 0.000 | 0.000 | 416 | 8.67 |
| 19.2 | 0.240 | 0.001 | 0.000 | 0.000 | 0.016 | 0.014 | 0.012 | 0.006 | 0.000 | 0.000 | 0.002 | 0.001 | 0.004 | 0.000 | 0.000 | 313 | 6.65 |
| 19.4 | 0.179 | 0.000 | 0.000 | 0.000 | 0.016 | 0.008 | 0.007 | 0.005 | 0.000 | 0.000 | 0.001 | 0.001 | 0.002 | 0.000 | 0.000 | 235 | 5.07 |
| 19.6 | 0.139 | 0.000 | 0.000 | 0.000 | 0.014 | 0.005 | 0.005 | 0.003 | 0.000 | 0.000 | 0.001 | 0.000 | 0.002 | 0.000 | 0.000 | 176 | 3.85 |
| 19.8 | 0.097 | 0.000 | 0.000 | 0.000 | 0.012 | 0.003 | 0.003 | 0.002 | 0.000 | 0.000 | 0.001 | 0.000 | 0.001 | 0.000 | 0.000 | 128 | 2.82 |
| 20.0 | 0.074 | 0.000 | 0.000 | 0.000 | 0.012 | 0.002 | 0.002 | 0.002 | 0.000 | 0.000 | 0.000 | 0.000 | 0.000 | 0.000 | 0.000 | 84.1 | 1.86 |
| 20.2 | 0.025 | 0.000 | 0.000 | 0.000 | 0.004 | 0.000 | 0.001 | 0.001 | 0.000 | 0.000 | 0.000 | 0.000 | 0.000 | 0.000 | 0.000 | 43.1 | 0.955 |
| 20.4 | 0.002 | 0.000 | 0.000 | 0.000 | 0.000 | 0.000 | 0.000 | 0.000 | 0.000 | 0.000 | 0.000 | 0.000 | 0.000 | 0.000 | 0.000 | 14.6 | 0.325 |
| 28.6 | 0.000 | 0.000 | 0.003 | 0.000 | 0.000 | 0.000 | 0.000 | 0.000 | 0.000 | 0.000 | 0.000 | 0.000 | 0.000 | 0.000 | 0.000 | 43.9 | 1.75 |
| 28.8 | 0.000 | 0.000 | 0.050 | 0.000 | 0.000 | 0.000 | 0.000 | 0.000 | 0.000 | 0.000 | 0.000 | 0.000 | 0.000 | 0.000 | 0.000 | 122 | 4.84 |
| 29.0 | 0.000 | 0.000 | 0.159 | 0.000 | 0.000 | 0.000 | 0.000 | 0.000 | 0.000 | 0.000 | 0.000 | 0.000 | 0.000 | 0.000 | 0.000 | 184 | 7.33 |
| 29.2 | 0.000 | 0.000 | 0.093 | 0.000 | 0.000 | 0.000 | 0.000 | 0.000 | 0.000 | 0.000 | 0.000 | 0.000 | 0.000 | 0.000 | 0.000 | 152 | 6.06 |
| 29.4 | 0.000 | 0.000 | 0.010 | 0.000 | 0.000 | 0.000 | 0.000 | 0.000 | 0.000 | 0.000 | 0.000 | 0.000 | 0.000 | 0.000 | 0.000 | 68.6 | 2.73 |

The peaks at 1.5 keV are below. A peak's place in LAK is the energy that has the same share of the electrons above it.

| Phase | Binding energy (eV) | In LAK (eV) | Height (b/eV per atom) | Made of |
| --- | --- | --- | --- | --- |
| F1-1 | 1.5 ± <0.1 | 1.5 | 1120 | Ag d 55%, Au d 39% |
| F1-1 | 10.0 ± 0.1 | 10.1 | 1690 | Tl d 100% |
| F1-1 | 11.8 ± 0.2 | 12.0 | 229 | K p 99% |
| F1-1 | 18.3 ± 0.6 | 18.9 | 809 | O s 92% |
| F1-1 | 29.0 ± 0.5 | 29.5 | 184 | K s 100% |

### KV3O8, a competing phase

In r²SCAN, on a 6×4×4 mesh, the highest filled level is at 1.9884 eV. The settings and the last cycles are below, and then, as a sample of VASP's projections, those of the highest filled band at the first k-point. The atoms are 16 O, 2 K, 6 V, in that order.

```
ENCUT = 500
ISMEAR = 0
SIGMA = 0.03
METAGGA = R2SCAN
LORBIT = 1
RWIGS = 0.85 1.45 1.45

       N       E                     dE             d eps       ncg     rms          rms(c)
DAV:   9    -0.270488284732E+03   -0.13792E-04   -0.44364E-04 13912   0.282E-01    0.515E-02
DAV:  10    -0.270488291554E+03   -0.68220E-05   -0.99609E-05 10696   0.141E-01
   1 F= -.27048829E+03 E0= -.27048829E+03  d E =-.140237E-54

band    96 # energy    1.98835805 # occ.  2.00000000
ion      s     py     pz     px    dxy    dyz    dz2    dxz  x2-y2  fy3x2   fxyz   fyz2    fz3   fxz2   fzx2    fx3    tot
    1  0.000  0.059  0.013  0.044  0.000  0.000  0.000  0.000  0.000  0.000  0.000  0.000  0.000  0.000  0.000  0.000  0.116
    2  0.000  0.059  0.013  0.044  0.000  0.000  0.000  0.000  0.000  0.000  0.000  0.000  0.000  0.000  0.000  0.000  0.116
    3  0.000  0.002  0.000  0.000  0.000  0.000  0.000  0.000  0.000  0.000  0.000  0.000  0.000  0.000  0.000  0.000  0.002
    4  0.000  0.017  0.021  0.004  0.000  0.000  0.000  0.000  0.000  0.000  0.000  0.000  0.000  0.000  0.000  0.000  0.043
    5  0.000  0.003  0.003  0.009  0.000  0.000  0.000  0.000  0.000  0.000  0.000  0.000  0.000  0.000  0.000  0.000  0.016
    6  0.000  0.059  0.013  0.044  0.000  0.000  0.000  0.000  0.000  0.000  0.000  0.000  0.000  0.000  0.000  0.000  0.116
    7  0.000  0.002  0.000  0.000  0.000  0.000  0.000  0.000  0.000  0.000  0.000  0.000  0.000  0.000  0.000  0.000  0.002
    8  0.000  0.003  0.003  0.009  0.000  0.000  0.000  0.000  0.000  0.000  0.000  0.000  0.000  0.000  0.000  0.000  0.016
    9  0.000  0.017  0.021  0.004  0.000  0.000  0.000  0.000  0.000  0.000  0.000  0.000  0.000  0.000  0.000  0.000  0.043
   10  0.000  0.003  0.000  0.000  0.000  0.000  0.000  0.000  0.000  0.000  0.000  0.000  0.000  0.000  0.000  0.000  0.003
   11  0.000  0.003  0.003  0.009  0.000  0.000  0.000  0.000  0.000  0.000  0.000  0.000  0.000  0.000  0.000  0.000  0.016
   12  0.000  0.017  0.021  0.004  0.000  0.000  0.000  0.000  0.000  0.000  0.000  0.000  0.000  0.000  0.000  0.000  0.043
   13  0.000  0.017  0.021  0.004  0.000  0.000  0.000  0.000  0.000  0.000  0.000  0.000  0.000  0.000  0.000  0.000  0.043
   14  0.000  0.003  0.000  0.000  0.000  0.000  0.000  0.000  0.000  0.000  0.000  0.000  0.000  0.000  0.000  0.000  0.003
   15  0.000  0.003  0.003  0.009  0.000  0.000  0.000  0.000  0.000  0.000  0.000  0.000  0.000  0.000  0.000  0.000  0.016
   16  0.000  0.059  0.013  0.044  0.000  0.000  0.000  0.000  0.000  0.000  0.000  0.000  0.000  0.000  0.000  0.000  0.116
   17  0.000  0.000  0.000  0.000  0.000  0.000  0.000  0.000  0.000  0.000  0.000  0.000  0.000  0.000  0.000  0.000  0.000
   18  0.000  0.000  0.000  0.000  0.000  0.000  0.000  0.000  0.000  0.000  0.000  0.000  0.000  0.000  0.000  0.000  0.000
   19  0.000  0.000  0.001  0.000  0.006  0.002  0.000  0.001  0.003  0.000  0.000  0.000  0.001  0.002  0.002  0.000  0.019
   20  0.000  0.000  0.001  0.000  0.006  0.002  0.000  0.001  0.003  0.000  0.000  0.000  0.001  0.002  0.002  0.000  0.019
   21  0.000  0.000  0.000  0.000  0.002  0.000  0.000  0.000  0.000  0.002  0.000  0.000  0.000  0.000  0.000  0.000  0.005
   22  0.000  0.000  0.001  0.000  0.006  0.002  0.000  0.001  0.003  0.000  0.000  0.000  0.001  0.002  0.002  0.000  0.019
   23  0.000  0.000  0.000  0.000  0.002  0.000  0.000  0.000  0.000  0.002  0.000  0.000  0.000  0.000  0.000  0.000  0.005
   24  0.000  0.000  0.001  0.000  0.006  0.002  0.000  0.001  0.003  0.000  0.000  0.000  0.001  0.002  0.002  0.000  0.019
tot    0.001  0.328  0.152  0.229  0.029  0.009  0.000  0.004  0.012  0.005  0.001  0.002  0.003  0.010  0.007  0.001  0.791
```

In LAK, on a 6×4×4 mesh, the highest filled level is at 2.0930 eV. The settings and the last cycles are below, and then, as a sample of VASP's projections, those of the highest filled band at the first k-point. The atoms are 16 O, 2 K, 6 V, in that order.

```
ENCUT = 500
ISMEAR = 0
SIGMA = 0.03
METAGGA = LAK
LORBIT = 1
RWIGS = 0.85 1.45 1.45

       N       E                     dE             d eps       ncg     rms          rms(c)
DAV:   9    -0.156049713388E+03    0.14573E-03   -0.53248E-04 14424   0.268E-01    0.356E-02
DAV:  10    -0.156049696590E+03    0.16798E-04   -0.14122E-04 12064   0.154E-01
   1 F= -.15604970E+03 E0= -.15604970E+03  d E =-.292090E-54

band    96 # energy    2.09295226 # occ.  2.00000000
ion      s     py     pz     px    dxy    dyz    dz2    dxz  x2-y2  fy3x2   fxyz   fyz2    fz3   fxz2   fzx2    fx3    tot
    1  0.000  0.058  0.013  0.044  0.000  0.000  0.000  0.000  0.000  0.000  0.000  0.000  0.000  0.000  0.000  0.000  0.114
    2  0.000  0.058  0.013  0.044  0.000  0.000  0.000  0.000  0.000  0.000  0.000  0.000  0.000  0.000  0.000  0.000  0.114
    3  0.000  0.002  0.000  0.000  0.000  0.000  0.000  0.000  0.000  0.000  0.000  0.000  0.000  0.000  0.000  0.000  0.002
    4  0.000  0.019  0.022  0.004  0.000  0.000  0.000  0.000  0.000  0.000  0.000  0.000  0.000  0.000  0.000  0.000  0.045
    5  0.000  0.003  0.003  0.008  0.000  0.000  0.000  0.000  0.000  0.000  0.000  0.000  0.000  0.000  0.000  0.000  0.015
    6  0.000  0.058  0.013  0.044  0.000  0.000  0.000  0.000  0.000  0.000  0.000  0.000  0.000  0.000  0.000  0.000  0.114
    7  0.000  0.002  0.000  0.000  0.000  0.000  0.000  0.000  0.000  0.000  0.000  0.000  0.000  0.000  0.000  0.000  0.002
    8  0.000  0.003  0.003  0.008  0.000  0.000  0.000  0.000  0.000  0.000  0.000  0.000  0.000  0.000  0.000  0.000  0.015
    9  0.000  0.019  0.022  0.004  0.000  0.000  0.000  0.000  0.000  0.000  0.000  0.000  0.000  0.000  0.000  0.000  0.045
   10  0.000  0.002  0.000  0.000  0.000  0.000  0.000  0.000  0.000  0.000  0.000  0.000  0.000  0.000  0.000  0.000  0.003
   11  0.000  0.003  0.003  0.008  0.000  0.000  0.000  0.000  0.000  0.000  0.000  0.000  0.000  0.000  0.000  0.000  0.015
   12  0.000  0.019  0.022  0.004  0.000  0.000  0.000  0.000  0.000  0.000  0.000  0.000  0.000  0.000  0.000  0.000  0.045
   13  0.000  0.019  0.022  0.004  0.000  0.000  0.000  0.000  0.000  0.000  0.000  0.000  0.000  0.000  0.000  0.000  0.045
   14  0.000  0.002  0.000  0.000  0.000  0.000  0.000  0.000  0.000  0.000  0.000  0.000  0.000  0.000  0.000  0.000  0.003
   15  0.000  0.003  0.003  0.008  0.000  0.000  0.000  0.000  0.000  0.000  0.000  0.000  0.000  0.000  0.000  0.000  0.015
   16  0.000  0.058  0.013  0.044  0.000  0.000  0.000  0.000  0.000  0.000  0.000  0.000  0.000  0.000  0.000  0.000  0.114
   17  0.000  0.000  0.000  0.000  0.000  0.000  0.000  0.000  0.000  0.000  0.000  0.000  0.000  0.000  0.000  0.000  0.000
   18  0.000  0.000  0.000  0.000  0.000  0.000  0.000  0.000  0.000  0.000  0.000  0.000  0.000  0.000  0.000  0.000  0.000
   19  0.000  0.000  0.001  0.000  0.006  0.002  0.000  0.001  0.003  0.000  0.000  0.000  0.001  0.003  0.002  0.000  0.019
   20  0.000  0.000  0.001  0.000  0.006  0.002  0.000  0.001  0.003  0.000  0.000  0.000  0.001  0.003  0.002  0.000  0.019
   21  0.000  0.000  0.000  0.000  0.002  0.000  0.000  0.000  0.000  0.002  0.000  0.000  0.000  0.000  0.000  0.000  0.004
   22  0.000  0.000  0.001  0.000  0.006  0.002  0.000  0.001  0.003  0.000  0.000  0.000  0.001  0.003  0.002  0.000  0.019
   23  0.000  0.000  0.000  0.000  0.002  0.000  0.000  0.000  0.000  0.002  0.000  0.000  0.000  0.000  0.000  0.000  0.004
   24  0.000  0.000  0.001  0.000  0.006  0.002  0.000  0.001  0.003  0.000  0.000  0.000  0.001  0.003  0.002  0.000  0.019
tot    0.001  0.328  0.154  0.225  0.029  0.009  0.000  0.004  0.012  0.005  0.001  0.002  0.003  0.010  0.006  0.001  0.789
```

The filled states of r²SCAN, per eV and atom, summed from VASP's projections with a Gaussian of standard deviation 0.15 eV, and the two spectra in barns per eV and atom, are below. Rows with next to no filled states are left out.

| Binding energy (eV) | O s | O p | K s | K p | V s | V p | V d | V f | At 1.5 keV | At 6 keV |
| --- | --- | --- | --- | --- | --- | --- | --- | --- | --- | --- |
| -0.4 | 0.000 | 0.001 | 0.000 | 0.000 | 0.000 | 0.000 | 0.000 | 0.000 | 2.09 | 0.0138 |
| -0.2 | 0.000 | 0.027 | 0.000 | 0.000 | 0.000 | 0.000 | 0.002 | 0.001 | 8.82 | 0.0601 |
| 0.0 | 0.000 | 0.193 | 0.000 | 0.000 | 0.000 | 0.003 | 0.010 | 0.011 | 23.3 | 0.167 |
| 0.2 | 0.001 | 0.420 | 0.000 | 0.000 | 0.001 | 0.010 | 0.022 | 0.027 | 43.1 | 0.331 |
| 0.4 | 0.002 | 0.506 | 0.000 | 0.001 | 0.002 | 0.022 | 0.032 | 0.033 | 63.6 | 0.535 |
| 0.6 | 0.003 | 0.647 | 0.000 | 0.001 | 0.004 | 0.040 | 0.054 | 0.041 | 80.8 | 0.737 |
| 0.8 | 0.003 | 0.673 | 0.000 | 0.001 | 0.006 | 0.044 | 0.066 | 0.041 | 86.5 | 0.846 |
| 1.0 | 0.004 | 0.526 | 0.000 | 0.001 | 0.008 | 0.031 | 0.062 | 0.032 | 79.8 | 0.84 |
| 1.2 | 0.003 | 0.388 | 0.000 | 0.001 | 0.008 | 0.022 | 0.060 | 0.023 | 73.3 | 0.852 |
| 1.4 | 0.003 | 0.380 | 0.000 | 0.001 | 0.012 | 0.027 | 0.081 | 0.023 | 80.5 | 1.05 |
| 1.6 | 0.004 | 0.505 | 0.000 | 0.001 | 0.023 | 0.042 | 0.120 | 0.030 | 100 | 1.42 |
| 1.8 | 0.006 | 0.573 | 0.000 | 0.001 | 0.032 | 0.050 | 0.151 | 0.031 | 119 | 1.76 |
| 2.0 | 0.007 | 0.572 | 0.000 | 0.001 | 0.033 | 0.049 | 0.173 | 0.028 | 128 | 1.91 |
| 2.2 | 0.008 | 0.550 | 0.000 | 0.002 | 0.032 | 0.047 | 0.190 | 0.025 | 128 | 1.87 |
| 2.4 | 0.008 | 0.507 | 0.000 | 0.002 | 0.027 | 0.043 | 0.201 | 0.022 | 124 | 1.73 |
| 2.6 | 0.008 | 0.481 | 0.000 | 0.002 | 0.021 | 0.039 | 0.217 | 0.019 | 117 | 1.53 |
| 2.8 | 0.007 | 0.438 | 0.000 | 0.002 | 0.017 | 0.032 | 0.220 | 0.016 | 109 | 1.35 |
| 3.0 | 0.006 | 0.415 | 0.000 | 0.002 | 0.016 | 0.027 | 0.222 | 0.014 | 105 | 1.26 |
| 3.2 | 0.006 | 0.438 | 0.000 | 0.002 | 0.016 | 0.034 | 0.238 | 0.014 | 104 | 1.23 |
| 3.4 | 0.005 | 0.396 | 0.000 | 0.002 | 0.015 | 0.035 | 0.221 | 0.012 | 101 | 1.19 |
| 3.6 | 0.004 | 0.368 | 0.000 | 0.002 | 0.015 | 0.033 | 0.216 | 0.010 | 94.7 | 1.1 |
| 3.8 | 0.003 | 0.338 | 0.000 | 0.002 | 0.014 | 0.028 | 0.216 | 0.008 | 86.2 | 0.98 |
| 4.0 | 0.002 | 0.279 | 0.000 | 0.001 | 0.010 | 0.019 | 0.190 | 0.006 | 78.6 | 0.86 |
| 4.2 | 0.002 | 0.299 | 0.000 | 0.001 | 0.010 | 0.019 | 0.205 | 0.005 | 76.3 | 0.829 |
| 4.4 | 0.002 | 0.313 | 0.000 | 0.001 | 0.012 | 0.018 | 0.214 | 0.006 | 77 | 0.907 |
| 4.6 | 0.002 | 0.294 | 0.000 | 0.001 | 0.020 | 0.017 | 0.191 | 0.005 | 76 | 1.05 |
| 4.8 | 0.002 | 0.238 | 0.000 | 0.000 | 0.025 | 0.017 | 0.150 | 0.005 | 71 | 1.15 |
| 5.0 | 0.001 | 0.223 | 0.000 | 0.000 | 0.031 | 0.020 | 0.129 | 0.006 | 58.7 | 1.06 |
| 5.2 | 0.001 | 0.105 | 0.000 | 0.000 | 0.017 | 0.010 | 0.056 | 0.003 | 36.6 | 0.712 |
| 5.4 | 0.000 | 0.012 | 0.000 | 0.000 | 0.002 | 0.001 | 0.006 | 0.000 | 14.7 | 0.3 |
| 10.2 | 0.000 | 0.000 | 0.000 | 0.008 | 0.000 | 0.000 | 0.000 | 0.000 | 92.9 | 1.09 |
| 10.4 | 0.001 | 0.001 | 0.000 | 0.196 | 0.000 | 0.000 | 0.000 | 0.000 | 303 | 3.56 |
| 10.6 | 0.003 | 0.003 | 0.000 | 0.968 | 0.000 | 0.001 | 0.002 | 0.000 | 545 | 6.4 |
| 10.8 | 0.002 | 0.003 | 0.000 | 0.946 | 0.000 | 0.000 | 0.001 | 0.000 | 540 | 6.33 |
| 11.0 | 0.000 | 0.000 | 0.000 | 0.179 | 0.000 | 0.000 | 0.000 | 0.000 | 294 | 3.45 |
| 11.2 | 0.000 | 0.000 | 0.000 | 0.006 | 0.000 | 0.000 | 0.000 | 0.000 | 87.8 | 1.03 |
| 16.2 | 0.003 | 0.000 | 0.000 | 0.000 | 0.000 | 0.000 | 0.001 | 0.000 | 59.4 | 1.16 |
| 16.4 | 0.081 | 0.001 | 0.000 | 0.000 | 0.003 | 0.010 | 0.013 | 0.004 | 206 | 4.03 |
| 16.6 | 0.417 | 0.003 | 0.000 | 0.001 | 0.016 | 0.051 | 0.066 | 0.018 | 427 | 8.34 |
| 16.8 | 0.562 | 0.004 | 0.000 | 0.001 | 0.019 | 0.068 | 0.087 | 0.023 | 603 | 11.8 |
| 17.0 | 0.495 | 0.003 | 0.000 | 0.001 | 0.013 | 0.053 | 0.057 | 0.020 | 745 | 14.5 |
| 17.2 | 0.876 | 0.004 | 0.000 | 0.001 | 0.021 | 0.084 | 0.091 | 0.035 | 895 | 17.5 |
| 17.4 | 0.935 | 0.005 | 0.000 | 0.001 | 0.026 | 0.082 | 0.111 | 0.035 | 889 | 17.4 |
| 17.6 | 0.524 | 0.003 | 0.000 | 0.000 | 0.024 | 0.040 | 0.058 | 0.019 | 659 | 13.1 |
| 17.8 | 0.244 | 0.001 | 0.000 | 0.000 | 0.020 | 0.017 | 0.018 | 0.009 | 395 | 7.98 |
| 18.0 | 0.158 | 0.001 | 0.000 | 0.000 | 0.016 | 0.010 | 0.009 | 0.005 | 249 | 5.15 |
| 18.2 | 0.156 | 0.001 | 0.000 | 0.000 | 0.018 | 0.008 | 0.008 | 0.004 | 204 | 4.32 |
| 18.4 | 0.173 | 0.001 | 0.000 | 0.000 | 0.025 | 0.008 | 0.006 | 0.005 | 190 | 4.09 |
| 18.6 | 0.143 | 0.001 | 0.000 | 0.000 | 0.024 | 0.005 | 0.004 | 0.004 | 154 | 3.36 |
| 18.8 | 0.068 | 0.000 | 0.000 | 0.000 | 0.013 | 0.002 | 0.001 | 0.002 | 92.9 | 2.04 |
| 19.0 | 0.011 | 0.000 | 0.000 | 0.000 | 0.002 | 0.000 | 0.000 | 0.000 | 37.7 | 0.836 |
| 19.2 | 0.000 | 0.000 | 0.000 | 0.000 | 0.000 | 0.000 | 0.000 | 0.000 | 9.62 | 0.214 |
| 27.6 | 0.000 | 0.000 | 0.021 | 0.000 | 0.000 | 0.000 | 0.000 | 0.000 | 166 | 6.62 |
| 27.8 | 0.000 | 0.000 | 0.225 | 0.000 | 0.000 | 0.000 | 0.000 | 0.000 | 379 | 15.1 |
| 28.0 | 0.000 | 0.000 | 0.409 | 0.000 | 0.000 | 0.000 | 0.000 | 0.000 | 466 | 18.5 |
| 28.2 | 0.000 | 0.000 | 0.126 | 0.000 | 0.000 | 0.000 | 0.000 | 0.000 | 309 | 12.3 |
| 28.4 | 0.000 | 0.000 | 0.007 | 0.000 | 0.000 | 0.000 | 0.000 | 0.000 | 111 | 4.41 |

The peaks at 1.5 keV are below. A peak's place in LAK is the energy that has the same share of the electrons above it.

| Phase | Binding energy (eV) | In LAK (eV) | Height (b/eV per atom) | Made of |
| --- | --- | --- | --- | --- |
| KV3O8 | 0.8 ± <0.1 | 0.8 | 86.5 | O p 57%, V p 23% |
| KV3O8 | 2.1 ± <0.1 | 2.1 | 129 | O p 35%, V p 20%, V d 20%, V s 18% |
| KV3O8 | 10.7 ± 0.1 | 10.8 | 585 | K p 100% |
| KV3O8 | 17.3 ± 0.6 | 17.9 | 923 | O s 93% |
| KV3O8 | 28.0 ± 0.4 | 28.4 | 466 | K s 100% |

### VAgO3, a competing phase

In r²SCAN, on a 8×4×3 mesh, the highest filled level is at 4.2347 eV. The settings and the last cycles are below, and then, as a sample of VASP's projections, those of the highest filled band at the first k-point. The atoms are 12 O, 4 V, 4 Ag, in that order.

```
ENCUT = 500
ISMEAR = 0
SIGMA = 0.03
METAGGA = R2SCAN
LORBIT = 1
RWIGS = 0.85 1.45 1.45

       N       E                     dE             d eps       ncg     rms          rms(c)
DAV:   8    -0.250808808225E+03   -0.14119E-04   -0.42323E-04 18456   0.261E-01    0.378E-02
DAV:   9    -0.250808792518E+03    0.15706E-04   -0.89743E-05 10600   0.165E-01
   1 F= -.25080879E+03 E0= -.25080879E+03  d E =-.109005E-18

band   100 # energy    4.01277884 # occ.  2.00000000
ion      s     py     pz     px    dxy    dyz    dz2    dxz  x2-y2  fy3x2   fxyz   fyz2    fz3   fxz2   fzx2    fx3    tot
    1  0.000  0.012  0.000  0.000  0.000  0.000  0.000  0.000  0.000  0.000  0.000  0.000  0.000  0.000  0.000  0.000  0.012
    2  0.000  0.000  0.000  0.000  0.000  0.000  0.000  0.000  0.000  0.000  0.000  0.000  0.000  0.000  0.000  0.000  0.000
    3  0.000  0.000  0.000  0.000  0.000  0.000  0.000  0.000  0.000  0.000  0.000  0.000  0.000  0.000  0.000  0.000  0.000
    4  0.000  0.062  0.000  0.000  0.000  0.001  0.000  0.000  0.000  0.000  0.000  0.000  0.000  0.000  0.000  0.000  0.062
    5  0.000  0.013  0.000  0.000  0.000  0.000  0.000  0.000  0.000  0.000  0.000  0.000  0.000  0.000  0.000  0.000  0.013
    6  0.000  0.055  0.000  0.000  0.000  0.001  0.000  0.000  0.000  0.000  0.000  0.000  0.000  0.000  0.000  0.000  0.056
    7  0.000  0.000  0.000  0.000  0.000  0.000  0.000  0.000  0.000  0.000  0.000  0.000  0.000  0.000  0.000  0.000  0.000
    8  0.000  0.000  0.000  0.000  0.000  0.000  0.000  0.000  0.000  0.000  0.000  0.000  0.000  0.000  0.000  0.000  0.000
    9  0.000  0.001  0.000  0.000  0.000  0.000  0.000  0.000  0.000  0.000  0.000  0.000  0.000  0.000  0.000  0.000  0.001
   10  0.000  0.048  0.000  0.000  0.001  0.000  0.000  0.000  0.000  0.000  0.000  0.000  0.000  0.000  0.000  0.000  0.049
   11  0.000  0.041  0.000  0.000  0.001  0.000  0.000  0.000  0.000  0.000  0.000  0.000  0.000  0.000  0.000  0.000  0.041
   12  0.000  0.001  0.000  0.000  0.000  0.000  0.000  0.000  0.000  0.000  0.000  0.000  0.000  0.000  0.000  0.000  0.001
   13  0.000  0.000  0.000  0.000  0.000  0.000  0.000  0.000  0.000  0.000  0.000  0.000  0.000  0.000  0.000  0.000  0.000
   14  0.000  0.020  0.000  0.000  0.030  0.018  0.000  0.000  0.000  0.000  0.000  0.000  0.000  0.000  0.000  0.000  0.069
   15  0.000  0.000  0.000  0.000  0.000  0.001  0.000  0.000  0.000  0.000  0.000  0.000  0.000  0.000  0.000  0.000  0.002
   16  0.000  0.019  0.000  0.000  0.024  0.022  0.000  0.000  0.000  0.000  0.000  0.001  0.000  0.000  0.000  0.000  0.066
   17  0.000  0.000  0.000  0.000  0.002  0.001  0.000  0.000  0.000  0.000  0.000  0.000  0.000  0.000  0.000  0.000  0.003
   18  0.000  0.000  0.000  0.000  0.001  0.001  0.000  0.000  0.000  0.000  0.000  0.000  0.000  0.000  0.000  0.000  0.002
   19  0.000  0.000  0.000  0.000  0.143  0.106  0.000  0.000  0.000  0.000  0.000  0.000  0.000  0.000  0.000  0.000  0.250
   20  0.000  0.000  0.000  0.000  0.172  0.128  0.000  0.000  0.000  0.000  0.000  0.000  0.000  0.000  0.000  0.000  0.300
tot    0.000  0.272  0.000  0.000  0.374  0.279  0.000  0.000  0.000  0.001  0.001  0.002  0.000  0.000  0.000  0.000  0.928
```

In LAK, on a 8×4×3 mesh, the highest filled level is at 4.4152 eV. The settings and the last cycles are below, and then, as a sample of VASP's projections, those of the highest filled band at the first k-point. The atoms are 12 O, 4 V, 4 Ag, in that order.

```
ENCUT = 500
ISMEAR = 0
SIGMA = 0.03
METAGGA = LAK
LORBIT = 1
RWIGS = 0.85 1.45 1.45

       N       E                     dE             d eps       ncg     rms          rms(c)
DAV:   9     0.875804107027E+01   -0.81650E-05   -0.42226E-04 19560   0.247E-01    0.354E-02
DAV:  10     0.875805654187E+01    0.15472E-04   -0.46612E-05  9872   0.107E-01
   1 F= 0.87580565E+01 E0= 0.87580565E+01  d E =-.778318E-32

band   100 # energy    4.21143053 # occ.  2.00000000
ion      s     py     pz     px    dxy    dyz    dz2    dxz  x2-y2  fy3x2   fxyz   fyz2    fz3   fxz2   fzx2    fx3    tot
    1  0.000  0.011  0.000  0.000  0.000  0.000  0.000  0.000  0.000  0.000  0.000  0.000  0.000  0.000  0.000  0.000  0.012
    2  0.000  0.000  0.000  0.000  0.000  0.000  0.000  0.000  0.000  0.000  0.000  0.000  0.000  0.000  0.000  0.000  0.000
    3  0.000  0.000  0.000  0.000  0.000  0.000  0.000  0.000  0.000  0.000  0.000  0.000  0.000  0.000  0.000  0.000  0.000
    4  0.000  0.061  0.000  0.000  0.000  0.001  0.000  0.000  0.000  0.000  0.000  0.000  0.000  0.000  0.000  0.000  0.062
    5  0.000  0.012  0.000  0.000  0.000  0.000  0.000  0.000  0.000  0.000  0.000  0.000  0.000  0.000  0.000  0.000  0.012
    6  0.000  0.055  0.000  0.000  0.000  0.001  0.000  0.000  0.000  0.000  0.000  0.000  0.000  0.000  0.000  0.000  0.055
    7  0.000  0.000  0.000  0.000  0.000  0.000  0.000  0.000  0.000  0.000  0.000  0.000  0.000  0.000  0.000  0.000  0.000
    8  0.000  0.000  0.000  0.000  0.000  0.000  0.000  0.000  0.000  0.000  0.000  0.000  0.000  0.000  0.000  0.000  0.000
    9  0.000  0.000  0.000  0.000  0.000  0.000  0.000  0.000  0.000  0.000  0.000  0.000  0.000  0.000  0.000  0.000  0.001
   10  0.000  0.049  0.000  0.000  0.001  0.000  0.000  0.000  0.000  0.000  0.000  0.000  0.000  0.000  0.000  0.000  0.050
   11  0.000  0.041  0.000  0.000  0.001  0.000  0.000  0.000  0.000  0.000  0.000  0.000  0.000  0.000  0.000  0.000  0.042
   12  0.000  0.000  0.000  0.000  0.000  0.000  0.000  0.000  0.000  0.000  0.000  0.000  0.000  0.000  0.000  0.000  0.000
   13  0.000  0.000  0.000  0.000  0.000  0.000  0.000  0.000  0.000  0.000  0.000  0.000  0.000  0.000  0.000  0.000  0.000
   14  0.000  0.019  0.000  0.000  0.029  0.018  0.000  0.000  0.000  0.000  0.000  0.000  0.000  0.000  0.000  0.000  0.067
   15  0.000  0.000  0.000  0.000  0.000  0.001  0.000  0.000  0.000  0.000  0.000  0.000  0.000  0.000  0.000  0.000  0.002
   16  0.000  0.018  0.000  0.000  0.023  0.022  0.000  0.000  0.000  0.000  0.000  0.001  0.000  0.000  0.000  0.000  0.065
   17  0.000  0.000  0.000  0.000  0.001  0.001  0.000  0.000  0.000  0.000  0.000  0.000  0.000  0.000  0.000  0.000  0.003
   18  0.000  0.000  0.000  0.000  0.001  0.001  0.000  0.000  0.000  0.000  0.000  0.000  0.000  0.000  0.000  0.000  0.002
   19  0.000  0.000  0.000  0.000  0.146  0.106  0.000  0.000  0.000  0.000  0.000  0.000  0.000  0.000  0.000  0.000  0.252
   20  0.000  0.000  0.000  0.000  0.175  0.128  0.000  0.000  0.000  0.000  0.000  0.000  0.000  0.000  0.000  0.000  0.303
tot    0.000  0.269  0.000  0.000  0.377  0.279  0.000  0.000  0.000  0.001  0.001  0.002  0.000  0.000  0.000  0.000  0.928
```

The filled states of r²SCAN, per eV and atom, summed from VASP's projections with a Gaussian of standard deviation 0.15 eV, and the two spectra in barns per eV and atom, are below. Rows with next to no filled states are left out.

| Binding energy (eV) | O s | O p | V s | V p | V d | V f | Ag s | Ag p | Ag d | At 1.5 keV | At 6 keV |
| --- | --- | --- | --- | --- | --- | --- | --- | --- | --- | --- | --- |
| -0.4 | 0.000 | 0.001 | 0.000 | 0.000 | 0.000 | 0.000 | 0.000 | 0.000 | 0.001 | 35.5 | 0.413 |
| -0.2 | 0.000 | 0.016 | 0.000 | 0.001 | 0.002 | 0.001 | 0.000 | 0.000 | 0.025 | 135 | 1.57 |
| 0.0 | 0.002 | 0.077 | 0.001 | 0.003 | 0.015 | 0.003 | 0.001 | 0.000 | 0.130 | 340 | 3.96 |
| 0.2 | 0.004 | 0.133 | 0.002 | 0.006 | 0.038 | 0.006 | 0.001 | 0.001 | 0.268 | 629 | 7.34 |
| 0.4 | 0.007 | 0.176 | 0.003 | 0.008 | 0.072 | 0.008 | 0.002 | 0.002 | 0.437 | 918 | 10.7 |
| 0.6 | 0.008 | 0.193 | 0.003 | 0.008 | 0.094 | 0.008 | 0.003 | 0.002 | 0.556 | 1070 | 12.5 |
| 0.8 | 0.006 | 0.143 | 0.002 | 0.005 | 0.076 | 0.006 | 0.002 | 0.002 | 0.466 | 1060 | 12.4 |
| 1.0 | 0.004 | 0.128 | 0.002 | 0.004 | 0.042 | 0.007 | 0.002 | 0.003 | 0.392 | 1060 | 12.4 |
| 1.2 | 0.003 | 0.171 | 0.003 | 0.006 | 0.031 | 0.010 | 0.003 | 0.004 | 0.502 | 1290 | 15.1 |
| 1.4 | 0.003 | 0.218 | 0.004 | 0.008 | 0.038 | 0.012 | 0.004 | 0.004 | 0.800 | 1710 | 20 |
| 1.6 | 0.003 | 0.255 | 0.004 | 0.011 | 0.045 | 0.015 | 0.005 | 0.004 | 1.041 | 2050 | 23.9 |
| 1.8 | 0.003 | 0.309 | 0.005 | 0.014 | 0.044 | 0.019 | 0.004 | 0.003 | 1.018 | 2040 | 23.8 |
| 2.0 | 0.003 | 0.340 | 0.005 | 0.014 | 0.040 | 0.021 | 0.004 | 0.004 | 0.788 | 1710 | 20 |
| 2.2 | 0.003 | 0.340 | 0.004 | 0.013 | 0.038 | 0.021 | 0.004 | 0.004 | 0.529 | 1240 | 14.5 |
| 2.4 | 0.003 | 0.342 | 0.004 | 0.014 | 0.039 | 0.021 | 0.004 | 0.004 | 0.308 | 825 | 9.72 |
| 2.6 | 0.003 | 0.344 | 0.005 | 0.017 | 0.041 | 0.019 | 0.004 | 0.005 | 0.189 | 558 | 6.66 |
| 2.8 | 0.002 | 0.353 | 0.005 | 0.022 | 0.046 | 0.019 | 0.004 | 0.005 | 0.159 | 434 | 5.28 |
| 3.0 | 0.002 | 0.361 | 0.007 | 0.028 | 0.049 | 0.018 | 0.005 | 0.005 | 0.144 | 387 | 4.81 |
| 3.2 | 0.002 | 0.370 | 0.011 | 0.031 | 0.055 | 0.017 | 0.005 | 0.006 | 0.138 | 360 | 4.56 |
| 3.4 | 0.002 | 0.339 | 0.011 | 0.028 | 0.061 | 0.014 | 0.005 | 0.006 | 0.119 | 332 | 4.27 |
| 3.6 | 0.002 | 0.321 | 0.012 | 0.025 | 0.073 | 0.014 | 0.004 | 0.007 | 0.101 | 315 | 4.14 |
| 3.8 | 0.003 | 0.371 | 0.020 | 0.029 | 0.093 | 0.016 | 0.005 | 0.008 | 0.106 | 328 | 4.39 |
| 4.0 | 0.003 | 0.418 | 0.024 | 0.034 | 0.114 | 0.016 | 0.005 | 0.008 | 0.122 | 367 | 4.93 |
| 4.2 | 0.003 | 0.451 | 0.023 | 0.034 | 0.138 | 0.015 | 0.006 | 0.009 | 0.140 | 418 | 5.56 |
| 4.4 | 0.003 | 0.496 | 0.023 | 0.033 | 0.168 | 0.015 | 0.007 | 0.011 | 0.170 | 467 | 6.13 |
| 4.6 | 0.003 | 0.544 | 0.023 | 0.038 | 0.202 | 0.016 | 0.009 | 0.012 | 0.185 | 477 | 6.25 |
| 4.8 | 0.003 | 0.506 | 0.020 | 0.039 | 0.217 | 0.013 | 0.010 | 0.011 | 0.144 | 424 | 5.62 |
| 5.0 | 0.002 | 0.424 | 0.016 | 0.031 | 0.209 | 0.011 | 0.011 | 0.008 | 0.099 | 335 | 4.55 |
| 5.2 | 0.002 | 0.352 | 0.011 | 0.022 | 0.188 | 0.008 | 0.013 | 0.007 | 0.067 | 252 | 3.56 |
| 5.4 | 0.001 | 0.321 | 0.011 | 0.018 | 0.177 | 0.007 | 0.014 | 0.006 | 0.042 | 192 | 2.86 |
| 5.6 | 0.002 | 0.340 | 0.014 | 0.018 | 0.190 | 0.008 | 0.014 | 0.004 | 0.028 | 154 | 2.4 |
| 5.8 | 0.002 | 0.349 | 0.016 | 0.021 | 0.204 | 0.008 | 0.012 | 0.003 | 0.017 | 122 | 1.98 |
| 6.0 | 0.001 | 0.228 | 0.016 | 0.016 | 0.132 | 0.005 | 0.007 | 0.001 | 0.007 | 88.2 | 1.51 |
| 6.2 | 0.001 | 0.156 | 0.021 | 0.012 | 0.084 | 0.004 | 0.002 | 0.000 | 0.003 | 59.7 | 1.12 |
| 6.4 | 0.000 | 0.117 | 0.020 | 0.008 | 0.063 | 0.003 | 0.001 | 0.000 | 0.001 | 37.2 | 0.752 |
| 6.6 | 0.000 | 0.028 | 0.005 | 0.002 | 0.015 | 0.001 | 0.000 | 0.000 | 0.000 | 17.7 | 0.372 |
| 6.8 | 0.000 | 0.001 | 0.000 | 0.000 | 0.001 | 0.000 | 0.000 | 0.000 | 0.000 | 5.32 | 0.114 |
| 17.8 | 0.007 | 0.000 | 0.000 | 0.001 | 0.001 | 0.000 | 0.000 | 0.000 | 0.000 | 90.5 | 1.75 |
| 18.0 | 0.127 | 0.000 | 0.002 | 0.013 | 0.013 | 0.004 | 0.000 | 0.001 | 0.001 | 324 | 6.28 |
| 18.2 | 0.601 | 0.002 | 0.008 | 0.057 | 0.063 | 0.019 | 0.001 | 0.003 | 0.004 | 731 | 14.2 |
| 18.4 | 1.148 | 0.003 | 0.018 | 0.101 | 0.120 | 0.035 | 0.003 | 0.006 | 0.007 | 1080 | 21.2 |
| 18.6 | 1.125 | 0.003 | 0.032 | 0.085 | 0.112 | 0.036 | 0.004 | 0.005 | 0.006 | 1080 | 21.4 |
| 18.8 | 0.591 | 0.002 | 0.032 | 0.036 | 0.048 | 0.021 | 0.003 | 0.002 | 0.002 | 758 | 15.2 |
| 19.0 | 0.222 | 0.001 | 0.017 | 0.013 | 0.013 | 0.008 | 0.001 | 0.001 | 0.001 | 408 | 8.28 |
| 19.2 | 0.124 | 0.001 | 0.012 | 0.008 | 0.005 | 0.004 | 0.000 | 0.000 | 0.000 | 218 | 4.51 |
| 19.4 | 0.123 | 0.000 | 0.014 | 0.006 | 0.004 | 0.004 | 0.000 | 0.000 | 0.000 | 156 | 3.29 |
| 19.6 | 0.117 | 0.000 | 0.016 | 0.004 | 0.004 | 0.003 | 0.000 | 0.000 | 0.000 | 132 | 2.83 |
| 19.8 | 0.082 | 0.000 | 0.012 | 0.003 | 0.002 | 0.002 | 0.000 | 0.000 | 0.000 | 106 | 2.31 |
| 20.0 | 0.069 | 0.000 | 0.012 | 0.001 | 0.002 | 0.002 | 0.000 | 0.000 | 0.000 | 74.5 | 1.63 |
| 20.2 | 0.025 | 0.000 | 0.004 | 0.000 | 0.001 | 0.001 | 0.000 | 0.000 | 0.000 | 40.1 | 0.883 |
| 20.4 | 0.002 | 0.000 | 0.000 | 0.000 | 0.000 | 0.000 | 0.000 | 0.000 | 0.000 | 14.1 | 0.311 |

The peaks at 1.5 keV are below. A peak's place in LAK is the energy that has the same share of the electrons above it.

| Phase | Binding energy (eV) | In LAK (eV) | Height (b/eV per atom) | Made of |
| --- | --- | --- | --- | --- |
| VAgO3 | 1.7 ± <0.1 | 1.7 | 2090 | Ag d 98% |
| VAgO3 | 4.5 ± <0.1 | 4.5 | 479 | Ag d 75% |
| VAgO3 | 18.5 ± 0.5 | 19.0 | 1140 | O s 92% |

### V3AgO8, a competing phase

In r²SCAN, on a 8×4×3 mesh, the highest filled level is at 3.5102 eV. The settings and the last cycles are below, and then, as a sample of VASP's projections, those of the highest filled band at the first k-point. The atoms are 16 O, 6 V, 2 Ag, in that order.

```
ENCUT = 500
ISMEAR = 0
SIGMA = 0.03
METAGGA = R2SCAN
LORBIT = 1
RWIGS = 0.85 1.45 1.45

       N       E                     dE             d eps       ncg     rms          rms(c)
DAV:  12    -0.285030676445E+03   -0.21809E-04   -0.25866E-04 14920   0.208E-01    0.228E-02
DAV:  13    -0.285030673611E+03    0.28339E-05   -0.10808E-04 10736   0.157E-01
   1 F= -.28503067E+03 E0= -.28503067E+03  d E =-.420395E-22

band   106 # energy    3.26058131 # occ.  2.00000000
ion      s     py     pz     px    dxy    dyz    dz2    dxz  x2-y2  fy3x2   fxyz   fyz2    fz3   fxz2   fzx2    fx3    tot
    1  0.003  0.011  0.002  0.000  0.000  0.000  0.000  0.000  0.000  0.000  0.000  0.000  0.000  0.000  0.000  0.000  0.016
    2  0.002  0.000  0.021  0.000  0.000  0.000  0.000  0.000  0.000  0.000  0.000  0.000  0.000  0.000  0.000  0.000  0.024
    3  0.000  0.000  0.004  0.000  0.000  0.000  0.000  0.000  0.000  0.000  0.000  0.000  0.000  0.000  0.000  0.000  0.004
    4  0.002  0.012  0.002  0.000  0.000  0.000  0.000  0.000  0.000  0.000  0.000  0.000  0.000  0.000  0.000  0.000  0.017
    5  0.000  0.001  0.000  0.000  0.000  0.000  0.000  0.000  0.000  0.000  0.000  0.000  0.000  0.000  0.000  0.000  0.001
    6  0.000  0.000  0.002  0.000  0.000  0.000  0.000  0.000  0.000  0.000  0.000  0.000  0.000  0.000  0.000  0.000  0.002
    7  0.002  0.026  0.002  0.000  0.000  0.000  0.000  0.000  0.000  0.000  0.000  0.000  0.000  0.000  0.000  0.000  0.030
    8  0.000  0.012  0.000  0.000  0.000  0.000  0.000  0.000  0.000  0.000  0.000  0.000  0.000  0.000  0.000  0.000  0.012
    9  0.000  0.012  0.000  0.000  0.000  0.000  0.000  0.000  0.000  0.000  0.000  0.000  0.000  0.000  0.000  0.000  0.012
   10  0.000  0.001  0.000  0.000  0.000  0.000  0.000  0.000  0.000  0.000  0.000  0.000  0.000  0.000  0.000  0.000  0.001
   11  0.002  0.026  0.002  0.000  0.000  0.000  0.000  0.000  0.000  0.000  0.000  0.000  0.000  0.000  0.000  0.000  0.030
   12  0.000  0.000  0.002  0.000  0.000  0.000  0.000  0.000  0.000  0.000  0.000  0.000  0.000  0.000  0.000  0.000  0.002
   13  0.002  0.012  0.002  0.000  0.000  0.000  0.000  0.000  0.000  0.000  0.000  0.000  0.000  0.000  0.000  0.000  0.017
   14  0.000  0.000  0.004  0.000  0.000  0.000  0.000  0.000  0.000  0.000  0.000  0.000  0.000  0.000  0.000  0.000  0.004
   15  0.002  0.000  0.021  0.000  0.000  0.000  0.000  0.000  0.000  0.000  0.000  0.000  0.000  0.000  0.000  0.000  0.024
   16  0.003  0.011  0.002  0.000  0.000  0.000  0.000  0.000  0.000  0.000  0.000  0.000  0.000  0.000  0.000  0.000  0.016
   17  0.001  0.001  0.000  0.000  0.000  0.002  0.000  0.000  0.004  0.000  0.000  0.000  0.002  0.000  0.000  0.000  0.010
   18  0.001  0.000  0.004  0.000  0.000  0.005  0.011  0.001  0.000  0.000  0.000  0.000  0.001  0.000  0.000  0.000  0.024
   19  0.000  0.002  0.000  0.000  0.000  0.004  0.006  0.000  0.007  0.000  0.000  0.000  0.001  0.000  0.000  0.000  0.022
   20  0.000  0.002  0.000  0.000  0.000  0.004  0.006  0.000  0.007  0.000  0.000  0.000  0.001  0.000  0.000  0.000  0.022
   21  0.001  0.001  0.000  0.000  0.000  0.002  0.000  0.000  0.004  0.000  0.000  0.000  0.002  0.000  0.000  0.000  0.010
   22  0.001  0.000  0.004  0.000  0.000  0.005  0.011  0.001  0.000  0.000  0.000  0.000  0.001  0.000  0.000  0.000  0.024
   23  0.001  0.000  0.000  0.000  0.000  0.010  0.044  0.000  0.257  0.000  0.000  0.000  0.000  0.000  0.000  0.000  0.313
   24  0.001  0.000  0.000  0.000  0.000  0.010  0.044  0.000  0.257  0.000  0.000  0.000  0.000  0.000  0.000  0.000  0.313
tot    0.025  0.131  0.078  0.001  0.001  0.043  0.124  0.002  0.538  0.000  0.000  0.001  0.007  0.000  0.001  0.000  0.953
```

In LAK, on a 8×4×3 mesh, the highest filled level is at 3.6657 eV. The settings and the last cycles are below, and then, as a sample of VASP's projections, those of the highest filled band at the first k-point. The atoms are 16 O, 6 V, 2 Ag, in that order.

```
ENCUT = 500
ISMEAR = 0
SIGMA = 0.03
METAGGA = LAK
LORBIT = 1
RWIGS = 0.85 1.45 1.45

       N       E                     dE             d eps       ncg     rms          rms(c)
DAV:  13    -0.908425034964E+02    0.48282E-04   -0.10722E-04 11240   0.126E-01    0.192E-02
DAV:  14    -0.908424960977E+02    0.73987E-05   -0.40154E-05 10336   0.901E-02
   1 F= -.90842496E+02 E0= -.90842496E+02  d E =-.141688E-39

band   106 # energy    3.41960173 # occ.  2.00000000
ion      s     py     pz     px    dxy    dyz    dz2    dxz  x2-y2  fy3x2   fxyz   fyz2    fz3   fxz2   fzx2    fx3    tot
    1  0.002  0.010  0.002  0.000  0.000  0.000  0.000  0.000  0.000  0.000  0.000  0.000  0.000  0.000  0.000  0.000  0.016
    2  0.002  0.000  0.020  0.000  0.000  0.000  0.000  0.000  0.000  0.000  0.000  0.000  0.000  0.000  0.000  0.000  0.023
    3  0.000  0.000  0.004  0.000  0.000  0.000  0.000  0.000  0.000  0.000  0.000  0.000  0.000  0.000  0.000  0.000  0.004
    4  0.002  0.011  0.002  0.000  0.000  0.000  0.000  0.000  0.000  0.000  0.000  0.000  0.000  0.000  0.000  0.000  0.016
    5  0.000  0.001  0.000  0.000  0.000  0.000  0.000  0.000  0.000  0.000  0.000  0.000  0.000  0.000  0.000  0.000  0.001
    6  0.000  0.000  0.002  0.000  0.000  0.000  0.000  0.000  0.000  0.000  0.000  0.000  0.000  0.000  0.000  0.000  0.002
    7  0.002  0.025  0.002  0.000  0.000  0.000  0.000  0.000  0.000  0.000  0.000  0.000  0.000  0.000  0.000  0.000  0.029
    8  0.000  0.012  0.000  0.000  0.000  0.000  0.000  0.000  0.000  0.000  0.000  0.000  0.000  0.000  0.000  0.000  0.012
    9  0.000  0.012  0.000  0.000  0.000  0.000  0.000  0.000  0.000  0.000  0.000  0.000  0.000  0.000  0.000  0.000  0.012
   10  0.000  0.001  0.000  0.000  0.000  0.000  0.000  0.000  0.000  0.000  0.000  0.000  0.000  0.000  0.000  0.000  0.001
   11  0.002  0.025  0.002  0.000  0.000  0.000  0.000  0.000  0.000  0.000  0.000  0.000  0.000  0.000  0.000  0.000  0.029
   12  0.000  0.000  0.002  0.000  0.000  0.000  0.000  0.000  0.000  0.000  0.000  0.000  0.000  0.000  0.000  0.000  0.002
   13  0.002  0.011  0.002  0.000  0.000  0.000  0.000  0.000  0.000  0.000  0.000  0.000  0.000  0.000  0.000  0.000  0.016
   14  0.000  0.000  0.004  0.000  0.000  0.000  0.000  0.000  0.000  0.000  0.000  0.000  0.000  0.000  0.000  0.000  0.004
   15  0.002  0.000  0.020  0.000  0.000  0.000  0.000  0.000  0.000  0.000  0.000  0.000  0.000  0.000  0.000  0.000  0.023
   16  0.002  0.010  0.002  0.000  0.000  0.000  0.000  0.000  0.000  0.000  0.000  0.000  0.000  0.000  0.000  0.000  0.016
   17  0.001  0.001  0.000  0.000  0.000  0.002  0.000  0.000  0.004  0.000  0.000  0.000  0.002  0.000  0.000  0.000  0.010
   18  0.001  0.000  0.004  0.000  0.000  0.005  0.010  0.001  0.000  0.000  0.000  0.000  0.001  0.000  0.000  0.000  0.023
   19  0.000  0.002  0.000  0.000  0.000  0.004  0.006  0.000  0.007  0.000  0.000  0.000  0.001  0.000  0.000  0.000  0.021
   20  0.000  0.002  0.000  0.000  0.000  0.004  0.006  0.000  0.007  0.000  0.000  0.000  0.001  0.000  0.000  0.000  0.021
   21  0.001  0.001  0.000  0.000  0.000  0.002  0.000  0.000  0.004  0.000  0.000  0.000  0.002  0.000  0.000  0.000  0.010
   22  0.001  0.000  0.004  0.000  0.000  0.005  0.010  0.001  0.000  0.000  0.000  0.000  0.001  0.000  0.000  0.000  0.023
   23  0.001  0.000  0.000  0.000  0.000  0.012  0.046  0.000  0.261  0.000  0.000  0.000  0.000  0.000  0.000  0.000  0.319
   24  0.001  0.000  0.000  0.000  0.000  0.012  0.046  0.000  0.261  0.000  0.000  0.000  0.000  0.000  0.000  0.000  0.319
tot    0.024  0.126  0.074  0.001  0.001  0.045  0.125  0.002  0.546  0.000  0.000  0.001  0.007  0.000  0.001  0.000  0.953
```

The filled states of r²SCAN, per eV and atom, summed from VASP's projections with a Gaussian of standard deviation 0.15 eV, and the two spectra in barns per eV and atom, are below. Rows with next to no filled states are left out.

| Binding energy (eV) | O s | O p | V s | V p | V d | V f | Ag s | Ag p | Ag d | At 1.5 keV | At 6 keV |
| --- | --- | --- | --- | --- | --- | --- | --- | --- | --- | --- | --- |
| -0.4 | 0.000 | 0.000 | 0.000 | 0.000 | 0.000 | 0.000 | 0.000 | 0.000 | 0.001 | 36.7 | 0.428 |
| -0.2 | 0.001 | 0.009 | 0.000 | 0.000 | 0.005 | 0.001 | 0.000 | 0.000 | 0.024 | 139 | 1.62 |
| 0.0 | 0.003 | 0.052 | 0.001 | 0.002 | 0.027 | 0.003 | 0.000 | 0.000 | 0.146 | 317 | 3.7 |
| 0.2 | 0.006 | 0.082 | 0.002 | 0.004 | 0.045 | 0.005 | 0.001 | 0.000 | 0.251 | 483 | 5.61 |
| 0.4 | 0.005 | 0.073 | 0.002 | 0.005 | 0.048 | 0.003 | 0.000 | 0.000 | 0.264 | 543 | 6.3 |
| 0.6 | 0.004 | 0.064 | 0.001 | 0.005 | 0.051 | 0.002 | 0.000 | 0.000 | 0.260 | 483 | 5.58 |
| 0.8 | 0.001 | 0.028 | 0.000 | 0.002 | 0.018 | 0.001 | 0.000 | 0.000 | 0.095 | 413 | 4.76 |
| 1.0 | 0.001 | 0.079 | 0.001 | 0.003 | 0.015 | 0.004 | 0.000 | 0.000 | 0.157 | 553 | 6.38 |
| 1.2 | 0.001 | 0.176 | 0.002 | 0.006 | 0.033 | 0.010 | 0.001 | 0.000 | 0.447 | 885 | 10.2 |
| 1.4 | 0.001 | 0.228 | 0.002 | 0.008 | 0.038 | 0.014 | 0.001 | 0.000 | 0.629 | 1070 | 12.4 |
| 1.6 | 0.001 | 0.265 | 0.002 | 0.008 | 0.032 | 0.017 | 0.001 | 0.001 | 0.445 | 918 | 10.6 |
| 1.8 | 0.002 | 0.397 | 0.003 | 0.013 | 0.035 | 0.027 | 0.001 | 0.001 | 0.193 | 602 | 6.89 |
| 2.0 | 0.003 | 0.531 | 0.004 | 0.020 | 0.046 | 0.036 | 0.001 | 0.002 | 0.114 | 374 | 4.26 |
| 2.2 | 0.004 | 0.513 | 0.006 | 0.024 | 0.051 | 0.034 | 0.002 | 0.002 | 0.078 | 267 | 3.06 |
| 2.4 | 0.003 | 0.490 | 0.006 | 0.028 | 0.060 | 0.032 | 0.002 | 0.002 | 0.061 | 221 | 2.58 |
| 2.6 | 0.003 | 0.485 | 0.007 | 0.033 | 0.074 | 0.029 | 0.002 | 0.002 | 0.057 | 201 | 2.39 |
| 2.8 | 0.003 | 0.441 | 0.009 | 0.034 | 0.078 | 0.025 | 0.002 | 0.003 | 0.049 | 186 | 2.26 |
| 3.0 | 0.003 | 0.419 | 0.011 | 0.036 | 0.085 | 0.023 | 0.001 | 0.003 | 0.041 | 171 | 2.14 |
| 3.2 | 0.003 | 0.411 | 0.015 | 0.034 | 0.102 | 0.021 | 0.001 | 0.003 | 0.031 | 163 | 2.13 |
| 3.4 | 0.003 | 0.456 | 0.022 | 0.036 | 0.131 | 0.023 | 0.001 | 0.003 | 0.033 | 167 | 2.25 |
| 3.6 | 0.003 | 0.442 | 0.022 | 0.038 | 0.135 | 0.021 | 0.001 | 0.003 | 0.033 | 177 | 2.43 |
| 3.8 | 0.004 | 0.463 | 0.024 | 0.044 | 0.149 | 0.021 | 0.002 | 0.004 | 0.036 | 192 | 2.66 |
| 4.0 | 0.004 | 0.495 | 0.026 | 0.045 | 0.180 | 0.021 | 0.002 | 0.004 | 0.043 | 216 | 2.97 |
| 4.2 | 0.004 | 0.486 | 0.026 | 0.039 | 0.194 | 0.019 | 0.003 | 0.005 | 0.058 | 242 | 3.29 |
| 4.4 | 0.004 | 0.479 | 0.024 | 0.039 | 0.205 | 0.018 | 0.004 | 0.005 | 0.075 | 257 | 3.45 |
| 4.6 | 0.004 | 0.452 | 0.020 | 0.039 | 0.211 | 0.015 | 0.006 | 0.005 | 0.065 | 245 | 3.29 |
| 4.8 | 0.004 | 0.416 | 0.018 | 0.037 | 0.209 | 0.013 | 0.006 | 0.004 | 0.047 | 214 | 2.88 |
| 5.0 | 0.003 | 0.376 | 0.018 | 0.033 | 0.197 | 0.010 | 0.005 | 0.004 | 0.033 | 181 | 2.46 |
| 5.2 | 0.003 | 0.378 | 0.019 | 0.028 | 0.216 | 0.010 | 0.004 | 0.003 | 0.026 | 158 | 2.11 |
| 5.4 | 0.003 | 0.367 | 0.014 | 0.024 | 0.235 | 0.008 | 0.004 | 0.003 | 0.021 | 142 | 1.86 |
| 5.6 | 0.002 | 0.365 | 0.013 | 0.022 | 0.246 | 0.008 | 0.005 | 0.002 | 0.015 | 128 | 1.7 |
| 5.8 | 0.003 | 0.360 | 0.017 | 0.023 | 0.239 | 0.008 | 0.005 | 0.001 | 0.009 | 115 | 1.61 |
| 6.0 | 0.003 | 0.340 | 0.023 | 0.025 | 0.213 | 0.008 | 0.004 | 0.001 | 0.005 | 99.4 | 1.52 |
| 6.2 | 0.001 | 0.239 | 0.025 | 0.020 | 0.141 | 0.006 | 0.002 | 0.000 | 0.002 | 79.4 | 1.36 |
| 6.4 | 0.001 | 0.191 | 0.031 | 0.015 | 0.103 | 0.005 | 0.000 | 0.000 | 0.001 | 56.5 | 1.08 |
| 6.6 | 0.000 | 0.081 | 0.014 | 0.006 | 0.043 | 0.002 | 0.000 | 0.000 | 0.000 | 31.7 | 0.653 |
| 6.8 | 0.000 | 0.008 | 0.001 | 0.001 | 0.004 | 0.000 | 0.000 | 0.000 | 0.000 | 11.9 | 0.253 |
| 17.8 | 0.003 | 0.000 | 0.000 | 0.000 | 0.000 | 0.000 | 0.000 | 0.000 | 0.000 | 72.3 | 1.4 |
| 18.0 | 0.087 | 0.000 | 0.002 | 0.010 | 0.012 | 0.003 | 0.000 | 0.000 | 0.000 | 281 | 5.46 |
| 18.2 | 0.531 | 0.002 | 0.011 | 0.059 | 0.069 | 0.019 | 0.001 | 0.002 | 0.002 | 678 | 13.2 |
| 18.4 | 1.083 | 0.004 | 0.025 | 0.114 | 0.128 | 0.042 | 0.001 | 0.003 | 0.003 | 1070 | 20.9 |
| 18.6 | 1.194 | 0.004 | 0.033 | 0.108 | 0.137 | 0.046 | 0.002 | 0.002 | 0.002 | 1160 | 22.8 |
| 18.8 | 0.799 | 0.003 | 0.031 | 0.061 | 0.088 | 0.029 | 0.001 | 0.001 | 0.001 | 914 | 18.1 |
| 19.0 | 0.368 | 0.001 | 0.024 | 0.024 | 0.031 | 0.013 | 0.000 | 0.000 | 0.000 | 558 | 11.2 |
| 19.2 | 0.183 | 0.001 | 0.016 | 0.012 | 0.011 | 0.006 | 0.000 | 0.000 | 0.000 | 314 | 6.41 |
| 19.4 | 0.152 | 0.001 | 0.017 | 0.009 | 0.007 | 0.005 | 0.000 | 0.000 | 0.000 | 213 | 4.46 |
| 19.6 | 0.154 | 0.001 | 0.020 | 0.008 | 0.006 | 0.004 | 0.000 | 0.000 | 0.000 | 181 | 3.85 |
| 19.8 | 0.132 | 0.001 | 0.020 | 0.005 | 0.004 | 0.004 | 0.000 | 0.000 | 0.000 | 155 | 3.35 |
| 20.0 | 0.098 | 0.000 | 0.017 | 0.003 | 0.002 | 0.003 | 0.000 | 0.000 | 0.000 | 117 | 2.57 |
| 20.2 | 0.058 | 0.000 | 0.011 | 0.001 | 0.001 | 0.001 | 0.000 | 0.000 | 0.000 | 72.2 | 1.59 |
| 20.4 | 0.014 | 0.000 | 0.003 | 0.000 | 0.000 | 0.000 | 0.000 | 0.000 | 0.000 | 32.5 | 0.722 |
| 20.6 | 0.001 | 0.000 | 0.000 | 0.000 | 0.000 | 0.000 | 0.000 | 0.000 | 0.000 | 9.55 | 0.213 |

The peaks at 1.5 keV are below. A peak's place in LAK is the energy that has the same share of the electrons above it.

| Phase | Binding energy (eV) | In LAK (eV) | Height (b/eV per atom) | Made of |
| --- | --- | --- | --- | --- |
| V3AgO8 | 0.4 ± <0.1 | 0.4 | 543 | Ag d 96% |
| V3AgO8 | 1.4 ± <0.1 | 1.4 | 1070 | Ag d 97% |
| V3AgO8 | 4.4 ± <0.1 | 4.4 | 257 | Ag d 54%, O p 15%, V d 11% |
| V3AgO8 | 18.5 ± 0.6 | 19.1 | 1160 | O s 92% |

### Tl2O3, a competing phase

In r²SCAN, on a 5×5×5 mesh, the Fermi level is at 2.0708 eV. The settings and the last cycles are below, and then, as a sample of VASP's projections, those of the highest filled band at the first k-point. The atoms are 24 O, 16 Tl, in that order.

```
ENCUT = 500
ISMEAR = 0
SIGMA = 0.1
METAGGA = R2SCAN
LORBIT = 1
RWIGS = 0.85 1.45

       N       E                     dE             d eps       ncg     rms          rms(c)
DAV:   5    -0.102507217883E+04   -0.13843E-04   -0.53700E-04  7008   0.201E-01    0.371E-02
DAV:   6    -0.102507217887E+04   -0.46850E-07   -0.16063E-04  4192   0.899E-02
   1 F= -.10250722E+04 E0= -.10250701E+04  d E =-.407093E-02

band   193 # energy    1.96088855 # occ.  1.87989558
ion      s     py     pz     px    dxy    dyz    dz2    dxz  x2-y2  fy3x2   fxyz   fyz2    fz3   fxz2   fzx2    fx3    tot
    1  0.000  0.013  0.002  0.000  0.000  0.000  0.000  0.000  0.000  0.000  0.000  0.000  0.000  0.000  0.000  0.000  0.015
    2  0.000  0.006  0.035  0.004  0.000  0.000  0.000  0.000  0.000  0.000  0.000  0.000  0.000  0.000  0.000  0.000  0.045
    3  0.000  0.001  0.012  0.011  0.000  0.000  0.000  0.000  0.000  0.000  0.000  0.000  0.000  0.000  0.000  0.000  0.024
    4  0.000  0.011  0.001  0.012  0.000  0.000  0.000  0.000  0.000  0.000  0.000  0.000  0.000  0.000  0.000  0.000  0.025
    5  0.000  0.024  0.003  0.000  0.000  0.000  0.000  0.000  0.000  0.000  0.000  0.000  0.000  0.000  0.000  0.000  0.027
    6  0.000  0.002  0.000  0.014  0.000  0.000  0.000  0.000  0.000  0.000  0.000  0.000  0.000  0.000  0.000  0.000  0.016
    7  0.000  0.000  0.014  0.002  0.000  0.000  0.000  0.000  0.000  0.000  0.000  0.000  0.000  0.000  0.000  0.000  0.016
    8  0.000  0.034  0.004  0.006  0.000  0.000  0.000  0.000  0.000  0.000  0.000  0.000  0.000  0.000  0.000  0.000  0.045
    9  0.000  0.000  0.024  0.003  0.000  0.000  0.000  0.000  0.000  0.000  0.000  0.000  0.000  0.000  0.000  0.000  0.028
   10  0.000  0.012  0.011  0.001  0.000  0.000  0.000  0.000  0.000  0.000  0.000  0.000  0.000  0.000  0.000  0.000  0.024
   11  0.000  0.003  0.000  0.024  0.000  0.000  0.000  0.000  0.000  0.000  0.000  0.000  0.000  0.000  0.000  0.000  0.028
   12  0.000  0.004  0.007  0.034  0.000  0.000  0.000  0.000  0.000  0.000  0.000  0.000  0.000  0.000  0.000  0.000  0.045
   13  0.000  0.013  0.002  0.000  0.000  0.000  0.000  0.000  0.000  0.000  0.000  0.000  0.000  0.000  0.000  0.000  0.015
   14  0.000  0.006  0.035  0.004  0.000  0.000  0.000  0.000  0.000  0.000  0.000  0.000  0.000  0.000  0.000  0.000  0.045
   15  0.000  0.001  0.012  0.011  0.000  0.000  0.000  0.000  0.000  0.000  0.000  0.000  0.000  0.000  0.000  0.000  0.024
   16  0.000  0.011  0.001  0.012  0.000  0.000  0.000  0.000  0.000  0.000  0.000  0.000  0.000  0.000  0.000  0.000  0.025
   17  0.000  0.024  0.003  0.000  0.000  0.000  0.000  0.000  0.000  0.000  0.000  0.000  0.000  0.000  0.000  0.000  0.027
   18  0.000  0.002  0.000  0.014  0.000  0.000  0.000  0.000  0.000  0.000  0.000  0.000  0.000  0.000  0.000  0.000  0.016
   19  0.000  0.000  0.014  0.002  0.000  0.000  0.000  0.000  0.000  0.000  0.000  0.000  0.000  0.000  0.000  0.000  0.016
   20  0.000  0.034  0.004  0.006  0.000  0.000  0.000  0.000  0.000  0.000  0.000  0.000  0.000  0.000  0.000  0.000  0.045
   21  0.000  0.000  0.024  0.003  0.000  0.000  0.000  0.000  0.000  0.000  0.000  0.000  0.000  0.000  0.000  0.000  0.028
   22  0.000  0.012  0.011  0.001  0.000  0.000  0.000  0.000  0.000  0.000  0.000  0.000  0.000  0.000  0.000  0.000  0.024
   23  0.000  0.003  0.000  0.024  0.000  0.000  0.000  0.000  0.000  0.000  0.000  0.000  0.000  0.000  0.000  0.000  0.028
   24  0.000  0.004  0.007  0.034  0.000  0.000  0.000  0.000  0.000  0.000  0.000  0.000  0.000  0.000  0.000  0.000  0.045
   25  0.000  0.000  0.000  0.000  0.000  0.008  0.001  0.004  0.001  0.000  0.000  0.000  0.000  0.000  0.000  0.000  0.013
   26  0.000  0.000  0.000  0.000  0.004  0.000  0.000  0.008  0.001  0.000  0.000  0.000  0.000  0.000  0.000  0.000  0.013
   27  0.000  0.000  0.000  0.000  0.001  0.001  0.000  0.001  0.000  0.000  0.000  0.000  0.000  0.000  0.000  0.000  0.002
   28  0.000  0.000  0.000  0.000  0.008  0.004  0.001  0.000  0.000  0.000  0.000  0.000  0.000  0.000  0.000  0.000  0.013
   29  0.000  0.000  0.000  0.000  0.004  0.004  0.000  0.000  0.000  0.000  0.000  0.000  0.000  0.000  0.000  0.000  0.008
   30  0.000  0.000  0.000  0.000  0.004  0.000  0.000  0.004  0.000  0.000  0.000  0.000  0.000  0.000  0.000  0.000  0.008
   31  0.000  0.000  0.000  0.000  0.000  0.002  0.000  0.000  0.000  0.000  0.000  0.000  0.000  0.000  0.000  0.000  0.003
   32  0.000  0.000  0.000  0.000  0.000  0.000  0.000  0.002  0.000  0.000  0.000  0.000  0.000  0.000  0.000  0.000  0.003
   33  0.000  0.000  0.000  0.000  0.000  0.004  0.000  0.004  0.000  0.000  0.000  0.000  0.000  0.000  0.000  0.000  0.008
   34  0.000  0.000  0.000  0.000  0.002  0.000  0.000  0.000  0.000  0.000  0.000  0.000  0.000  0.000  0.000  0.000  0.003
   35  0.000  0.000  0.000  0.000  0.004  0.004  0.000  0.000  0.000  0.000  0.000  0.000  0.000  0.000  0.000  0.000  0.008
   36  0.000  0.000  0.000  0.000  0.004  0.000  0.000  0.004  0.000  0.000  0.000  0.000  0.000  0.000  0.000  0.000  0.008
   37  0.000  0.000  0.000  0.000  0.000  0.002  0.000  0.000  0.000  0.000  0.000  0.000  0.000  0.000  0.000  0.000  0.003
   38  0.000  0.000  0.000  0.000  0.000  0.000  0.000  0.002  0.000  0.000  0.000  0.000  0.000  0.000  0.000  0.000  0.003
   39  0.000  0.000  0.000  0.000  0.000  0.004  0.000  0.004  0.000  0.000  0.000  0.000  0.000  0.000  0.000  0.000  0.008
   40  0.000  0.000  0.000  0.000  0.002  0.000  0.000  0.000  0.000  0.000  0.000  0.000  0.000  0.000  0.000  0.000  0.003
tot    0.000  0.223  0.228  0.226  0.034  0.034  0.002  0.034  0.002  0.000  0.000  0.001  0.000  0.001  0.001  0.001  0.788
```

In LAK, on a 5×5×5 mesh, the Fermi level is at 2.2831 eV. The settings and the last cycles are below, and then, as a sample of VASP's projections, those of the highest filled band at the first k-point. The atoms are 24 O, 16 Tl, in that order.

```
ENCUT = 500
ISMEAR = 0
SIGMA = 0.1
METAGGA = LAK
LORBIT = 1
RWIGS = 0.85 1.45

       N       E                     dE             d eps       ncg     rms          rms(c)
DAV:   7     0.748488178826E+03   -0.87987E-04   -0.54760E-04  6992   0.133E-01    0.219E-02
DAV:   8     0.748488149767E+03   -0.29059E-04   -0.21852E-05  2984   0.397E-02
   1 F= 0.74848815E+03 E0= 0.74848966E+03  d E =-.302686E-02

band   193 # energy    2.16780272 # occ.  1.89710503
ion      s     py     pz     px    dxy    dyz    dz2    dxz  x2-y2  fy3x2   fxyz   fyz2    fz3   fxz2   fzx2    fx3    tot
    1  0.000  0.011  0.002  0.001  0.000  0.000  0.000  0.000  0.000  0.000  0.000  0.000  0.000  0.000  0.000  0.000  0.014
    2  0.000  0.006  0.038  0.005  0.000  0.000  0.000  0.000  0.000  0.000  0.000  0.000  0.000  0.000  0.000  0.000  0.049
    3  0.000  0.000  0.012  0.009  0.000  0.000  0.000  0.000  0.000  0.000  0.000  0.000  0.000  0.000  0.000  0.000  0.022
    4  0.000  0.011  0.001  0.015  0.000  0.000  0.000  0.000  0.000  0.000  0.000  0.000  0.000  0.000  0.000  0.000  0.027
    5  0.000  0.020  0.005  0.000  0.000  0.000  0.000  0.000  0.000  0.000  0.000  0.000  0.000  0.000  0.000  0.000  0.024
    6  0.000  0.003  0.000  0.016  0.000  0.000  0.000  0.000  0.000  0.000  0.000  0.000  0.000  0.000  0.000  0.000  0.019
    7  0.000  0.000  0.014  0.001  0.000  0.000  0.000  0.000  0.000  0.000  0.000  0.000  0.000  0.000  0.000  0.000  0.015
    8  0.000  0.030  0.006  0.005  0.000  0.000  0.000  0.000  0.000  0.000  0.000  0.000  0.000  0.000  0.000  0.000  0.041
    9  0.000  0.001  0.029  0.004  0.000  0.000  0.000  0.000  0.000  0.000  0.000  0.000  0.000  0.000  0.000  0.000  0.035
   10  0.000  0.009  0.012  0.004  0.000  0.000  0.000  0.000  0.000  0.000  0.000  0.000  0.000  0.000  0.000  0.000  0.025
   11  0.000  0.001  0.001  0.022  0.000  0.000  0.000  0.000  0.000  0.000  0.000  0.000  0.000  0.000  0.000  0.000  0.024
   12  0.000  0.002  0.008  0.033  0.000  0.000  0.000  0.000  0.000  0.000  0.000  0.000  0.000  0.000  0.000  0.000  0.043
   13  0.000  0.011  0.002  0.001  0.000  0.000  0.000  0.000  0.000  0.000  0.000  0.000  0.000  0.000  0.000  0.000  0.014
   14  0.000  0.006  0.038  0.005  0.000  0.000  0.000  0.000  0.000  0.000  0.000  0.000  0.000  0.000  0.000  0.000  0.049
   15  0.000  0.000  0.012  0.009  0.000  0.000  0.000  0.000  0.000  0.000  0.000  0.000  0.000  0.000  0.000  0.000  0.022
   16  0.000  0.011  0.001  0.015  0.000  0.000  0.000  0.000  0.000  0.000  0.000  0.000  0.000  0.000  0.000  0.000  0.027
   17  0.000  0.020  0.005  0.000  0.000  0.000  0.000  0.000  0.000  0.000  0.000  0.000  0.000  0.000  0.000  0.000  0.024
   18  0.000  0.003  0.000  0.016  0.000  0.000  0.000  0.000  0.000  0.000  0.000  0.000  0.000  0.000  0.000  0.000  0.019
   19  0.000  0.000  0.014  0.001  0.000  0.000  0.000  0.000  0.000  0.000  0.000  0.000  0.000  0.000  0.000  0.000  0.015
   20  0.000  0.030  0.006  0.005  0.000  0.000  0.000  0.000  0.000  0.000  0.000  0.000  0.000  0.000  0.000  0.000  0.041
   21  0.000  0.001  0.029  0.004  0.000  0.000  0.000  0.000  0.000  0.000  0.000  0.000  0.000  0.000  0.000  0.000  0.035
   22  0.000  0.009  0.012  0.004  0.000  0.000  0.000  0.000  0.000  0.000  0.000  0.000  0.000  0.000  0.000  0.000  0.025
   23  0.000  0.001  0.001  0.022  0.000  0.000  0.000  0.000  0.000  0.000  0.000  0.000  0.000  0.000  0.000  0.000  0.024
   24  0.000  0.002  0.008  0.033  0.000  0.000  0.000  0.000  0.000  0.000  0.000  0.000  0.000  0.000  0.000  0.000  0.043
   25  0.000  0.000  0.000  0.000  0.000  0.007  0.000  0.005  0.001  0.000  0.000  0.000  0.000  0.000  0.000  0.000  0.013
   26  0.000  0.000  0.000  0.000  0.003  0.000  0.000  0.009  0.001  0.000  0.000  0.000  0.000  0.000  0.000  0.000  0.013
   27  0.000  0.000  0.000  0.000  0.001  0.000  0.000  0.000  0.000  0.000  0.000  0.000  0.000  0.000  0.000  0.000  0.002
   28  0.000  0.000  0.000  0.000  0.008  0.003  0.001  0.000  0.000  0.000  0.000  0.000  0.000  0.000  0.000  0.000  0.012
   29  0.000  0.000  0.000  0.000  0.004  0.004  0.000  0.000  0.000  0.000  0.000  0.000  0.000  0.000  0.000  0.000  0.008
   30  0.000  0.000  0.000  0.000  0.003  0.000  0.000  0.002  0.000  0.000  0.000  0.000  0.000  0.000  0.000  0.000  0.006
   31  0.000  0.000  0.000  0.000  0.000  0.003  0.000  0.001  0.000  0.000  0.000  0.000  0.000  0.000  0.000  0.000  0.004
   32  0.000  0.000  0.000  0.000  0.000  0.000  0.000  0.001  0.000  0.000  0.000  0.000  0.000  0.000  0.000  0.000  0.002
   33  0.000  0.000  0.000  0.000  0.000  0.004  0.000  0.005  0.000  0.000  0.000  0.000  0.000  0.000  0.000  0.000  0.009
   34  0.000  0.000  0.000  0.000  0.003  0.001  0.000  0.000  0.000  0.000  0.000  0.000  0.000  0.000  0.000  0.000  0.004
   35  0.000  0.000  0.000  0.000  0.004  0.004  0.000  0.000  0.000  0.000  0.000  0.000  0.000  0.000  0.000  0.000  0.008
   36  0.000  0.000  0.000  0.000  0.003  0.000  0.000  0.002  0.000  0.000  0.000  0.000  0.000  0.000  0.000  0.000  0.006
   37  0.000  0.000  0.000  0.000  0.000  0.003  0.000  0.001  0.000  0.000  0.000  0.000  0.000  0.000  0.000  0.000  0.004
   38  0.000  0.000  0.000  0.000  0.000  0.000  0.000  0.001  0.000  0.000  0.000  0.000  0.000  0.000  0.000  0.000  0.002
   39  0.000  0.000  0.000  0.000  0.000  0.004  0.000  0.005  0.000  0.000  0.000  0.000  0.000  0.000  0.000  0.000  0.009
   40  0.000  0.000  0.000  0.000  0.003  0.001  0.000  0.000  0.000  0.000  0.000  0.000  0.000  0.000  0.000  0.000  0.004
tot    0.000  0.190  0.259  0.228  0.032  0.035  0.002  0.033  0.003  0.000  0.000  0.001  0.000  0.001  0.001  0.001  0.784
```

The filled states of r²SCAN, per eV and atom, summed from VASP's projections with a Gaussian of standard deviation 0.15 eV, and the two spectra in barns per eV and atom, are below. Rows with next to no filled states are left out.

| Binding energy (eV) | O s | O p | Tl s | Tl p | Tl d | Tl f | At 1.5 keV | At 6 keV |
| --- | --- | --- | --- | --- | --- | --- | --- | --- |
| -0.2 | 0.000 | 0.007 | 0.000 | 0.000 | 0.001 | 0.000 | 42.7 | 1.47 |
| 0.0 | 0.000 | 0.126 | 0.000 | 0.000 | 0.019 | 0.001 | 141 | 4.86 |
| 0.2 | 0.000 | 0.544 | 0.001 | 0.002 | 0.082 | 0.006 | 285 | 9.82 |
| 0.4 | 0.001 | 0.787 | 0.002 | 0.005 | 0.114 | 0.010 | 378 | 13.1 |
| 0.6 | 0.003 | 0.686 | 0.003 | 0.011 | 0.094 | 0.009 | 368 | 12.8 |
| 0.8 | 0.004 | 0.495 | 0.003 | 0.015 | 0.063 | 0.007 | 303 | 10.7 |
| 1.0 | 0.005 | 0.437 | 0.003 | 0.022 | 0.049 | 0.007 | 251 | 9.05 |
| 1.2 | 0.005 | 0.467 | 0.003 | 0.029 | 0.044 | 0.009 | 225 | 8.29 |
| 1.4 | 0.004 | 0.468 | 0.003 | 0.036 | 0.037 | 0.010 | 214 | 8.05 |
| 1.6 | 0.004 | 0.501 | 0.003 | 0.046 | 0.037 | 0.011 | 211 | 8.15 |
| 1.8 | 0.004 | 0.473 | 0.003 | 0.050 | 0.034 | 0.010 | 215 | 8.5 |
| 2.0 | 0.005 | 0.511 | 0.005 | 0.062 | 0.036 | 0.010 | 221 | 8.96 |
| 2.2 | 0.005 | 0.495 | 0.006 | 0.066 | 0.037 | 0.009 | 216 | 8.93 |
| 2.4 | 0.004 | 0.373 | 0.006 | 0.055 | 0.028 | 0.006 | 197 | 8.32 |
| 2.6 | 0.004 | 0.328 | 0.007 | 0.053 | 0.025 | 0.005 | 187 | 8.08 |
| 2.8 | 0.006 | 0.339 | 0.009 | 0.060 | 0.030 | 0.005 | 197 | 8.63 |
| 3.0 | 0.007 | 0.362 | 0.013 | 0.068 | 0.035 | 0.005 | 207 | 9.18 |
| 3.2 | 0.007 | 0.321 | 0.014 | 0.065 | 0.030 | 0.004 | 198 | 8.89 |
| 3.4 | 0.006 | 0.254 | 0.013 | 0.055 | 0.024 | 0.003 | 172 | 7.88 |
| 3.6 | 0.006 | 0.214 | 0.017 | 0.049 | 0.020 | 0.002 | 137 | 6.45 |
| 3.8 | 0.006 | 0.116 | 0.022 | 0.024 | 0.010 | 0.002 | 98.6 | 4.81 |
| 4.0 | 0.006 | 0.046 | 0.027 | 0.005 | 0.004 | 0.001 | 71.9 | 3.71 |
| 4.2 | 0.007 | 0.044 | 0.036 | 0.003 | 0.005 | 0.001 | 69.6 | 3.77 |
| 4.4 | 0.008 | 0.057 | 0.052 | 0.002 | 0.008 | 0.001 | 85.1 | 4.69 |
| 4.6 | 0.009 | 0.068 | 0.065 | 0.002 | 0.010 | 0.002 | 109 | 6.04 |
| 4.8 | 0.009 | 0.079 | 0.078 | 0.003 | 0.013 | 0.001 | 144 | 8.01 |
| 5.0 | 0.012 | 0.114 | 0.116 | 0.005 | 0.021 | 0.002 | 195 | 10.8 |
| 5.2 | 0.014 | 0.148 | 0.154 | 0.006 | 0.028 | 0.002 | 249 | 14 |
| 5.4 | 0.012 | 0.172 | 0.186 | 0.006 | 0.034 | 0.002 | 289 | 16.4 |
| 5.6 | 0.009 | 0.193 | 0.215 | 0.006 | 0.039 | 0.002 | 287 | 16.4 |
| 5.8 | 0.004 | 0.147 | 0.166 | 0.005 | 0.029 | 0.002 | 220 | 12.7 |
| 6.0 | 0.001 | 0.047 | 0.053 | 0.002 | 0.008 | 0.001 | 116 | 6.75 |
| 6.2 | 0.000 | 0.005 | 0.006 | 0.000 | 0.001 | 0.000 | 39.3 | 2.31 |
| 8.4 | 0.000 | 0.000 | 0.000 | 0.000 | 0.001 | 0.000 | 103 | 3.96 |
| 8.6 | 0.003 | 0.001 | 0.000 | 0.000 | 0.038 | 0.000 | 438 | 16.8 |
| 8.8 | 0.019 | 0.004 | 0.001 | 0.001 | 0.264 | 0.000 | 1190 | 45.7 |
| 9.0 | 0.043 | 0.013 | 0.004 | 0.002 | 0.674 | 0.000 | 2300 | 88.7 |
| 9.2 | 0.043 | 0.016 | 0.005 | 0.002 | 0.896 | 0.000 | 3880 | 150 |
| 9.4 | 0.026 | 0.015 | 0.003 | 0.002 | 1.556 | 0.000 | 6470 | 250 |
| 9.6 | 0.017 | 0.023 | 0.003 | 0.001 | 3.199 | 0.000 | 9490 | 367 |
| 9.8 | 0.010 | 0.044 | 0.004 | 0.002 | 3.520 | 0.000 | 11200 | 433 |
| 10.0 | 0.007 | 0.090 | 0.007 | 0.004 | 3.335 | 0.000 | 10900 | 423 |
| 10.2 | 0.005 | 0.121 | 0.010 | 0.003 | 2.994 | 0.000 | 8870 | 344 |
| 10.4 | 0.002 | 0.072 | 0.005 | 0.001 | 1.468 | 0.000 | 5430 | 210 |
| 10.6 | 0.000 | 0.013 | 0.001 | 0.000 | 0.236 | 0.000 | 2230 | 86.4 |
| 10.8 | 0.000 | 0.001 | 0.000 | 0.000 | 0.009 | 0.000 | 570 | 22.1 |
| 17.2 | 0.002 | 0.000 | 0.000 | 0.000 | 0.000 | 0.000 | 73.3 | 1.73 |
| 17.4 | 0.068 | 0.000 | 0.000 | 0.001 | 0.004 | 0.001 | 308 | 7.31 |
| 17.6 | 0.514 | 0.000 | 0.001 | 0.012 | 0.035 | 0.005 | 776 | 18.5 |
| 17.8 | 1.179 | 0.000 | 0.006 | 0.029 | 0.082 | 0.008 | 1220 | 29.3 |
| 18.0 | 1.111 | 0.000 | 0.017 | 0.027 | 0.074 | 0.005 | 1270 | 30.5 |
| 18.2 | 0.683 | 0.000 | 0.025 | 0.015 | 0.036 | 0.002 | 942 | 22.8 |
| 18.4 | 0.364 | 0.000 | 0.024 | 0.007 | 0.011 | 0.001 | 552 | 13.4 |
| 18.6 | 0.169 | 0.000 | 0.015 | 0.002 | 0.003 | 0.000 | 271 | 6.57 |
| 18.8 | 0.050 | 0.000 | 0.005 | 0.000 | 0.000 | 0.000 | 109 | 2.65 |
| 19.0 | 0.006 | 0.000 | 0.001 | 0.000 | 0.000 | 0.000 | 32.7 | 0.798 |

The peaks at 1.5 keV are below. A peak's place in LAK is the energy that has the same share of the electrons above it.

| Phase | Binding energy (eV) | In LAK (eV) | Height (b/eV per atom) | Made of |
| --- | --- | --- | --- | --- |
| Tl2O3 | 0.5 ± <0.1 | 0.5 | 385 | Tl d 83%, O p 14% |
| Tl2O3 | 5.5 ± 0.1 | 5.4 | 295 | Tl s 51%, Tl d 39% |
| Tl2O3 | 9.9 ± 0.1 | 10.0 | 11300 | Tl d 100% |
| Tl2O3 | 17.9 ± 0.5 | 18.4 | 1300 | O s 81%, Tl d 17% |

### Au, a competing phase

In r²SCAN, on a 16×16×16 mesh, the Fermi level is at 8.4047 eV. The settings and the last cycles are below, and then, as a sample of VASP's projections, those of the highest filled band at the first k-point. The atoms are 1 Au, in that order.

```
ENCUT = 500
ISMEAR = 0
SIGMA = 0.1
METAGGA = R2SCAN
LORBIT = 1
RWIGS = 1.36

       N       E                     dE             d eps       ncg     rms          rms(c)
DAV:   6    -0.498871970980E+02   -0.29542E-05   -0.63013E-07  5930   0.192E-02    0.152E-03
DAV:   7    -0.498871971951E+02   -0.97067E-07   -0.12618E-07  3438   0.574E-03
   1 F= -.49887197E+02 E0= -.49886600E+02  d E =-.119536E-02

band    10 # energy    5.03746413 # occ.  2.00000000
ion      s     py     pz     px    dxy    dyz    dz2    dxz  x2-y2  fy3x2   fxyz   fyz2    fz3   fxz2   fzx2    fx3    tot
    1  0.000  0.000  0.000  0.000  0.000  0.000  0.922  0.000  0.011  0.000  0.000  0.000  0.000  0.000  0.000  0.000  0.933
```

In LAK, on a 16×16×16 mesh, the Fermi level is at 8.8358 eV. The settings and the last cycles are below, and then, as a sample of VASP's projections, those of the highest filled band at the first k-point. The atoms are 1 Au, in that order.

```
ENCUT = 500
ISMEAR = 0
SIGMA = 0.1
METAGGA = LAK
LORBIT = 1
RWIGS = 1.36

       N       E                     dE             d eps       ncg     rms          rms(c)
DAV:   6     0.565319766975E+02   -0.15720E-04   -0.30006E-05  7826   0.779E-02    0.438E-03
DAV:   7     0.565319768091E+02    0.11156E-06   -0.20762E-07  3802   0.164E-02
   1 F= 0.56531977E+02 E0= 0.56532601E+02  d E =-.124794E-02

band    10 # energy    5.32888820 # occ.  2.00000000
ion      s     py     pz     px    dxy    dyz    dz2    dxz  x2-y2  fy3x2   fxyz   fyz2    fz3   fxz2   fzx2    fx3    tot
    1  0.000  0.000  0.000  0.000  0.000  0.000  0.934  0.000  0.000  0.000  0.000  0.000  0.000  0.000  0.000  0.000  0.934
```

The filled states of r²SCAN, per eV and atom, summed from VASP's projections with a Gaussian of standard deviation 0.15 eV, and the two spectra in barns per eV and atom, are below. Rows with next to no filled states are left out.

| Binding energy (eV) | Au s | Au p | Au d | Au f | At 1.5 keV | At 6 keV |
| --- | --- | --- | --- | --- | --- | --- |
| -0.4 | 0.000 | 0.000 | 0.001 | 0.000 | 30.7 | 1.31 |
| -0.2 | 0.004 | 0.003 | 0.014 | 0.000 | 118 | 5.04 |
| 0.0 | 0.022 | 0.018 | 0.077 | 0.000 | 286 | 12.2 |
| 0.2 | 0.049 | 0.044 | 0.183 | 0.001 | 437 | 18.7 |
| 0.4 | 0.044 | 0.042 | 0.156 | 0.001 | 435 | 18.6 |
| 0.6 | 0.021 | 0.024 | 0.072 | 0.001 | 339 | 14.5 |
| 0.8 | 0.014 | 0.013 | 0.058 | 0.000 | 346 | 14.4 |
| 1.0 | 0.032 | 0.022 | 0.167 | 0.001 | 511 | 20.7 |
| 1.2 | 0.046 | 0.028 | 0.290 | 0.001 | 647 | 25.9 |
| 1.4 | 0.027 | 0.021 | 0.193 | 0.000 | 672 | 26.4 |
| 1.6 | 0.009 | 0.010 | 0.121 | 0.000 | 1010 | 38.3 |
| 1.8 | 0.011 | 0.009 | 0.552 | 0.001 | 2240 | 83.3 |
| 2.0 | 0.028 | 0.019 | 1.650 | 0.003 | 4070 | 151 |
| 2.2 | 0.022 | 0.017 | 2.299 | 0.004 | 5300 | 195 |
| 2.4 | 0.009 | 0.013 | 1.968 | 0.005 | 5320 | 196 |
| 2.6 | 0.008 | 0.017 | 1.671 | 0.005 | 4750 | 175 |
| 2.8 | 0.011 | 0.020 | 1.398 | 0.005 | 4360 | 161 |
| 3.0 | 0.017 | 0.028 | 1.611 | 0.007 | 4360 | 161 |
| 3.2 | 0.017 | 0.032 | 1.552 | 0.006 | 4540 | 168 |
| 3.4 | 0.021 | 0.039 | 1.767 | 0.008 | 4740 | 176 |
| 3.6 | 0.019 | 0.038 | 1.814 | 0.008 | 4700 | 174 |
| 3.8 | 0.014 | 0.038 | 1.477 | 0.006 | 4400 | 164 |
| 4.0 | 0.023 | 0.050 | 1.419 | 0.006 | 4310 | 161 |
| 4.2 | 0.036 | 0.058 | 1.544 | 0.006 | 4730 | 177 |
| 4.4 | 0.033 | 0.064 | 2.048 | 0.007 | 5460 | 203 |
| 4.6 | 0.031 | 0.062 | 2.290 | 0.007 | 5820 | 217 |
| 4.8 | 0.038 | 0.060 | 1.992 | 0.006 | 5520 | 206 |
| 5.0 | 0.033 | 0.050 | 1.682 | 0.006 | 4950 | 184 |
| 5.2 | 0.022 | 0.045 | 1.590 | 0.006 | 4490 | 167 |
| 5.4 | 0.016 | 0.048 | 1.501 | 0.005 | 4070 | 152 |
| 5.6 | 0.015 | 0.046 | 1.261 | 0.004 | 3600 | 134 |
| 5.8 | 0.022 | 0.039 | 1.060 | 0.003 | 3230 | 121 |
| 6.0 | 0.039 | 0.034 | 1.058 | 0.003 | 3160 | 119 |
| 6.2 | 0.070 | 0.033 | 1.172 | 0.003 | 3310 | 125 |
| 6.4 | 0.112 | 0.035 | 1.261 | 0.003 | 3420 | 131 |
| 6.6 | 0.145 | 0.033 | 1.204 | 0.003 | 3220 | 124 |
| 6.8 | 0.166 | 0.031 | 0.939 | 0.002 | 2640 | 103 |
| 7.0 | 0.162 | 0.025 | 0.560 | 0.001 | 1860 | 74.8 |
| 7.2 | 0.150 | 0.020 | 0.331 | 0.001 | 1170 | 48.9 |
| 7.4 | 0.112 | 0.013 | 0.168 | 0.000 | 677 | 29.7 |
| 7.6 | 0.096 | 0.012 | 0.063 | 0.000 | 363 | 17.3 |
| 7.8 | 0.080 | 0.010 | 0.026 | 0.000 | 193 | 10.3 |
| 8.0 | 0.052 | 0.006 | 0.010 | 0.000 | 114 | 6.82 |
| 8.2 | 0.060 | 0.006 | 0.008 | 0.000 | 83.1 | 5.41 |
| 8.4 | 0.058 | 0.005 | 0.005 | 0.000 | 67.5 | 4.6 |
| 8.6 | 0.040 | 0.003 | 0.002 | 0.000 | 53.8 | 3.8 |
| 8.8 | 0.042 | 0.003 | 0.001 | 0.000 | 44.6 | 3.25 |
| 9.0 | 0.040 | 0.002 | 0.001 | 0.000 | 37.7 | 2.8 |
| 9.2 | 0.028 | 0.001 | 0.000 | 0.000 | 30.3 | 2.29 |
| 9.4 | 0.027 | 0.001 | 0.000 | 0.000 | 23.4 | 1.78 |
| 9.6 | 0.017 | 0.000 | 0.000 | 0.000 | 16.1 | 1.24 |

The peaks at 1.5 keV are below. A peak's place in LAK is the energy that has the same share of the electrons above it.

| Phase | Binding energy (eV) | In LAK (eV) | Height (b/eV per atom) | Made of |
| --- | --- | --- | --- | --- |
| Au | 2.3 ± 0.1 | 2.4 | 5440 | Au d 99% |
| Au | 3.5 ± 0.1 | 3.6 | 4770 | Au d 99% |
| Au | 4.6 ± 0.1 | 4.7 | 5820 | Au d 98% |

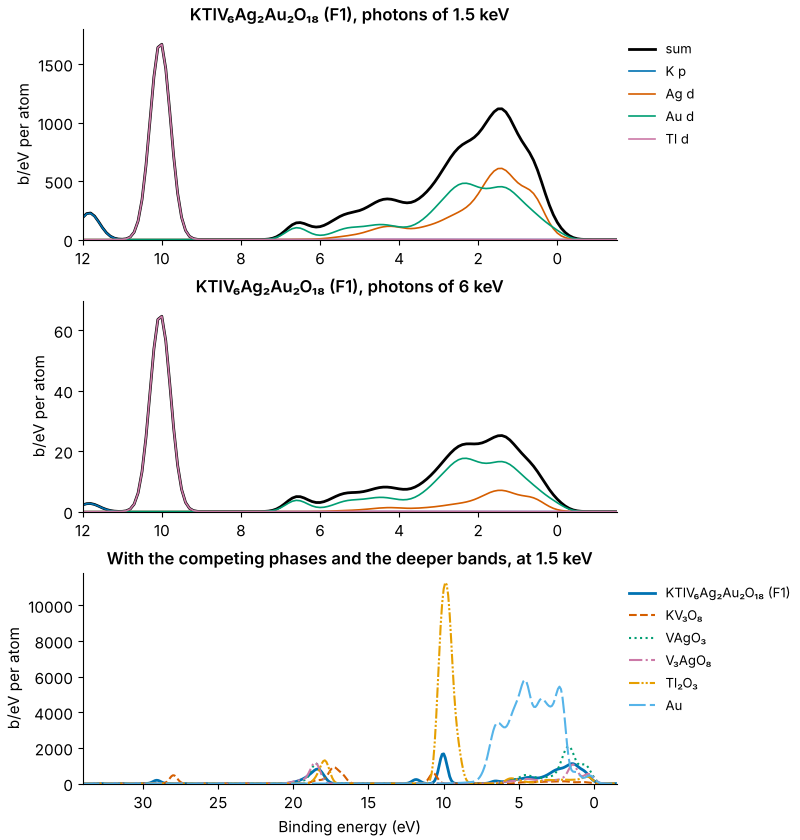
The valence photoemission of KTlV6Ag2Au2O18 (F1) in r²SCAN without spin–orbit coupling, by orbital at two photon energies, and beside its competing phases. Each crystal's energies are counted from its own valence top, or Fermi level if it has no gap, and lines are drawn 0.6 eV wide. The first two panels are scaled to the upper band, so a deeper peak may run off them.

### Wall times

Each is the whole time from the start to the converged result. Like runs can differ several times over from one machine to another.

```
VASP, r²SCAN, valence states, KTlV6Ag2Au2O18 (F1-3), 60 atoms, 500 eV, 4×3×3 k-points: 85.6 min on 16 virtual CPU cores (Intel(R) Xeon(R) Processor)
VASP, LAK, valence states, KTlV6Ag2Au2O18 (F1-3), 60 atoms, 500 eV, 4×3×3 k-points: 95.5 min on 16 virtual CPU cores (AMD EPYC)
VASP, r²SCAN, valence states, KTlV6Ag2Au2O18 (F1-1), 60 atoms, 500 eV, 4×3×3 k-points: 69.3 min on 16 virtual CPU cores (AMD EPYC)
VASP, LAK, valence states, KTlV6Ag2Au2O18 (F1-1), 60 atoms, 500 eV, 4×3×3 k-points: 61.9 min on 16 virtual CPU cores (AMD EPYC)
VASP, r²SCAN, valence states, KV3O8, 24 atoms, 500 eV, 6×4×4 k-points: 9.1 min on 16 virtual CPU cores (Intel(R) Xeon(R) Processor)
VASP, LAK, valence states, KV3O8, 24 atoms, 500 eV, 6×4×4 k-points: 8.3 min on 16 virtual CPU cores (AMD EPYC)
VASP, r²SCAN, valence states, VAgO3, 20 atoms, 500 eV, 8×4×3 k-points: 6.0 min on 16 virtual CPU cores (AMD EPYC)
VASP, LAK, valence states, VAgO3, 20 atoms, 500 eV, 8×4×3 k-points: 10.4 min on 16 virtual CPU cores (AMD EPYC)
VASP, r²SCAN, valence states, V3AgO8, 24 atoms, 500 eV, 8×4×3 k-points: 8.3 min on 16 virtual CPU cores (Intel(R) Xeon(R) Processor)
VASP, LAK, valence states, V3AgO8, 24 atoms, 500 eV, 8×4×3 k-points: 14.8 min on 16 virtual CPU cores (AMD EPYC)
VASP, r²SCAN, valence states, Tl2O3, 40 atoms, 500 eV, 5×5×5 k-points: 9.4 min on 16 virtual CPU cores (Intel(R) Xeon(R) Processor @ 2.80GHz)
VASP, LAK, valence states, Tl2O3, 40 atoms, 500 eV, 5×5×5 k-points: 6.6 min on 16 virtual CPU cores (AMD EPYC)
VASP, r²SCAN, valence states, Au, 1 atoms, 500 eV, 16×16×16 k-points: 0.32 min on 16 virtual CPU cores (Intel(R) Xeon(R) Processor @ 2.80GHz)
VASP, LAK, valence states, Au, 1 atoms, 500 eV, 16×16×16 k-points: 0.23 min on 16 virtual CPU cores (AMD EPYC)
```

